# Simulated properties of K4TaNbVSbO12, polymorph F2

The nominal charges in K4TaNbVSbO12 are K +1, Ta +5, Nb +5, V +5, Sb +5 and O -2. A structure search gave the polymorphs and their orderings their names. “The learned potential” is the interatomic potential of that search. Our DFT code, like VASP, is a plane-wave DFT code. These logs supplement a report on the compound, whose other calculations supply the inputs that aren't derived here.

F2-1, one ordering of polymorph F2, as relaxed in r²SCAN+rVV10 with no U, in fractional coordinates:
P1; a 5.616, b 5.631, c 16.835, α 89.7, β 87.2, γ 89.8
K 0.024 0.007 0.878
K 0.994 0.006 0.116
K 0.952 0.000 0.357
K 0.407 0.039 0.503
K 0.526 0.507 0.880
K 0.495 0.506 0.117
K 0.472 0.515 0.353
K 0.500 0.581 0.617
Ta 0.532 0.005 0.763
Ta 0.010 0.506 0.996
Nb 0.478 0.016 0.241
Nb 0.981 0.511 0.230
V 0.892 0.175 0.626
V 0.963 0.519 0.465
Sb 0.510 0.006 0.999
Sb 0.041 0.511 0.760
O 0.259 0.257 0.996
O 0.222 0.251 0.233
O 0.090 0.971 0.622
O 0.312 0.271 0.764
O 0.533 0.012 0.879
O 0.493 0.998 0.114
O 0.454 0.011 0.349
O 0.605 0.043 0.645
O 0.260 0.754 0.994
O 0.223 0.744 0.237
O 0.243 0.574 0.487
O 0.288 0.765 0.758
O 0.763 0.755 0.995
O 0.728 0.744 0.237
O 0.786 0.746 0.486
O 0.775 0.740 0.762
O 0.023 0.502 0.877
O 0.995 0.508 0.115
O 0.963 0.476 0.362
O 0.039 0.459 0.645
O 0.762 0.257 0.997
O 0.731 0.251 0.234
O 0.852 0.263 0.522
O 0.821 0.230 0.750
K has 6 to 12 O at 2.56–3.18 Å (uncounted ones from 3.16); Ta has 6 O at 1.94–2.07 Å; Nb has 6 O at 1.81–2.22 Å; V has 4 or 5 O at 1.59–2.13 Å, not counting any longer bonds; Sb has 6 O at 1.94–2.03 Å.
By those neighbours, the K polyhedra share corners, edges and faces with one another and form a three-dimensional network; no two Ta share an anion; the Nb polyhedra share corners with one another and form sheets; the V polyhedra share corners with one another and form isolated groups; no two Sb share an anion. All the bonds between cations and anions together form a three-dimensional network.

F2-8, an ordering of polymorph F2, as relaxed in r²SCAN+rVV10 with no U, in fractional coordinates:
P1; a 5.623, b 5.638, c 16.756, α 90.4, β 92.7, γ 90.3
K 0.975 0.986 0.879
K 0.007 0.997 0.117
K 0.049 0.006 0.358
K 0.591 0.963 0.503
K 0.476 0.487 0.881
K 0.506 0.496 0.117
K 0.529 0.491 0.354
K 0.498 0.422 0.618
Ta 0.472 0.974 0.762
Ta 0.991 0.494 0.999
Nb 0.526 0.996 0.241
Nb 0.966 0.466 0.761
V 0.101 0.827 0.629
V 0.040 0.489 0.465
Sb 0.490 0.994 0.999
Sb 0.023 0.500 0.235
O 0.741 0.743 0.995
O 0.776 0.747 0.233
O 0.906 0.032 0.623
O 0.679 0.721 0.763
O 0.464 0.988 0.878
O 0.508 0.002 0.114
O 0.544 0.988 0.349
O 0.396 0.956 0.643
O 0.741 0.245 0.993
O 0.776 0.254 0.239
O 0.763 0.425 0.487
O 0.713 0.230 0.757
O 0.237 0.245 0.995
O 0.269 0.253 0.239
O 0.221 0.267 0.486
O 0.226 0.267 0.759
O 0.980 0.499 0.876
O 0.005 0.492 0.115
O 0.038 0.530 0.359
O 0.959 0.548 0.645
O 0.239 0.742 0.997
O 0.269 0.747 0.234
O 0.145 0.745 0.521
O 0.169 0.781 0.751
K has 6 to 12 O at 2.57–3.19 Å (uncounted ones from 3.14); Ta has 6 O at 1.85–2.16 Å; Nb has 6 O at 1.81–2.16 Å; V has 4 or 5 O at 1.59–2.07 Å, not counting any longer bonds; Sb has 6 O at 1.93–2.10 Å.
By those neighbours, the K polyhedra share corners, edges and faces with one another and form a three-dimensional network; no two Ta share an anion; no two Nb share an anion; the V polyhedra share corners with one another and form isolated groups; no two Sb share an anion. All the bonds between cations and anions together form a three-dimensional network.

F2-26, an ordering of polymorph F2, as relaxed in r²SCAN+rVV10 with no U, in fractional coordinates:
P1; a 5.613, b 5.629, c 16.859, α 89.6, β 87.2, γ 89.7
K 0.028 0.011 0.878
K 0.992 0.003 0.116
K 0.950 0.997 0.356
K 0.410 0.033 0.502
K 0.528 0.509 0.880
K 0.493 0.504 0.116
K 0.470 0.509 0.352
K 0.502 0.582 0.617
Ta 0.049 0.523 0.762
Ta 0.009 0.505 0.996
Nb 0.477 0.011 0.240
Nb 0.980 0.507 0.230
V 0.897 0.182 0.626
V 0.963 0.514 0.465
Sb 0.541 0.014 0.762
Sb 0.509 0.004 0.999
O 0.258 0.256 0.996
O 0.218 0.247 0.233
O 0.098 0.981 0.621
O 0.314 0.280 0.764
O 0.534 0.011 0.879
O 0.490 0.996 0.114
O 0.451 0.006 0.348
O 0.604 0.042 0.645
O 0.258 0.753 0.994
O 0.221 0.741 0.237
O 0.246 0.556 0.487
O 0.288 0.769 0.758
O 0.761 0.754 0.996
O 0.726 0.742 0.237
O 0.796 0.748 0.487
O 0.779 0.742 0.762
O 0.019 0.500 0.877
O 0.993 0.506 0.115
O 0.960 0.474 0.362
O 0.036 0.458 0.646
O 0.760 0.256 0.997
O 0.727 0.249 0.234
O 0.841 0.263 0.522
O 0.824 0.232 0.750
K has 7 to 12 O at 2.55–3.21 Å (uncounted ones from 3.28); Ta has 6 O at 1.93–2.09 Å; Nb has 6 O at 1.81–2.22 Å; V has 4 or 5 O at 1.59–2.13 Å, not counting any longer bonds; Sb has 6 O at 1.94–2.03 Å.
By those neighbours, the K polyhedra share corners, edges and faces with one another and form a three-dimensional network; the Ta polyhedra share corners with one another and form isolated groups; the Nb polyhedra share corners with one another and form sheets; the V polyhedra share corners with one another and form isolated groups; the Sb polyhedra share corners with one another and form isolated groups. All the bonds between cations and anions together form a three-dimensional network.

A calculation below may use another cell or other axes, or relax the structure again.

## Charges and bonding of K4TaNbVSbO12 in polymorph F2

Values are weighted means over 3 orderings of this polymorph, ordering F2-1 (P1) (55%), ordering F2-8 (P1) (30%) and ordering F2-26 (P1) (12%), which together stand for 97% of its weight at 300 K. Each one's share includes the orderings that it stands for, which have no DFT of their own.

Bader's analysis divides space at the surfaces across which the electron density has no gradient, so that each nucleus has a basin. The basins were found in the density of all electrons, rebuilt from the projector-augmented waves, with the weights of Yu and Trinkle in critic2. The smooth valence density was then added up in them, since a grid can't resolve the cusps at the nuclei.

### Ordering F2-1 (P1)

The cell has 40 atoms, and these vectors in Å, which fix the axes x, y and z and all fractional coordinates: a₁ = (5.6162, 0.0026, 0.0036); a₂ = (0.0212, 5.6313, -0.0036); a₃ = (0.7999, 0.0855, 16.8159). The density is that of r²SCAN+rVV10 in VASP at 600 eV, on a 3×3×1 mesh of k-points, and is tabulated on a grid of 90×90×250 points.

```
       N       E                     dE             d eps       ncg     rms          rms(c)
DAV:   1    -0.540558199929E+03   -0.54056E+03   -0.10316E+01  3704   0.266E+01    0.620E+01
DAV:   2    -0.541065374819E+03   -0.50717E+00   -0.30733E+00  3944   0.311E+01    0.410E+01
DAV:   3    -0.554048343782E+03   -0.12983E+02   -0.12201E+01  3888   0.530E+01    0.416E+01
DAV:   4    -0.541511367672E+03    0.12537E+02   -0.24530E+01  3640   0.105E+02    0.103E+01
DAV:   5    -0.540579673866E+03    0.93169E+00   -0.56225E+00  3896   0.184E+01    0.747E+00
DAV:   6    -0.540144401261E+03    0.43527E+00   -0.71813E-01  3968   0.964E+00    0.449E+00
DAV:   7    -0.540080334193E+03    0.64067E-01   -0.36864E-01  3816   0.782E+00    0.154E+00
DAV:   8    -0.540060542144E+03    0.19792E-01   -0.12074E-01  3936   0.393E+00    0.624E-01
DAV:   9    -0.540060651887E+03   -0.10974E-03   -0.24431E-02  3960   0.131E+00    0.271E-01
DAV:  10    -0.540060708735E+03   -0.56848E-04   -0.70496E-03  3920   0.620E-01    0.184E-01
DAV:  11    -0.540060718698E+03   -0.99638E-05   -0.16531E-03  3736   0.275E-01    0.144E-01
DAV:  12    -0.540060567329E+03    0.15137E-03   -0.52082E-04  3304   0.255E-01    0.521E-02
DAV:  13    -0.540060584702E+03   -0.17372E-04   -0.21139E-04  2952   0.109E-01    0.221E-02
DAV:  14    -0.540060586714E+03   -0.20119E-05   -0.33227E-05  1896   0.687E-02
   1 F= -.54006059E+03 E0= -.54006059E+03  d E =-.210802E-21
```

This is critic2's table, with the atoms in order of atomic number. Volumes are in bohr³, each of 0.14818 Å³. The last column has the valence electrons in each basin, and the columns cp, ncp and mult, which label the sites, aren't used. Nor are Pop and Lap, the sums of the whole density and its Laplacian, which the cusps spoil.

```
* Integrated atomic properties
# Integrable properties 1 to 4
# Id   cp   ncp   Name  Z   mult     Volume            Pop             Lap          electrons
  1    1    1      O    8   --   8.73598441E+01  9.32830202E+00 -2.39180226E-02  7.28979568E+00
  2    2    2      O    8   --   8.75139809E+01  9.22886226E+00  5.92631493E-03  7.23629243E+00
  3    3    3      O    8   --   1.02252831E+02  8.76052553E+00 -1.84153499E-02  6.79626416E+00
  4    4    4      O    8   --   9.19613023E+01  9.28997263E+00 -6.17905369E-02  7.25898223E+00
  5    5    5      O    8   --   8.64452163E+01  9.37038183E+00 -1.53655844E+00  7.27467575E+00
  6    6    6      O    8   --   9.02591355E+01  9.28732479E+00  1.66530889E+00  7.30859843E+00
  7    7    7      O    8   --   1.06016173E+02  9.25647027E+00  5.26086472E-01  7.15083064E+00
  8    8    8      O    8   --   9.22216869E+01  9.14904572E+00  2.36930153E-01  7.14634398E+00
  9    9    9      O    8   --   8.77366703E+01  9.26512187E+00 -1.13202681E-02  7.29262943E+00
  10   10   10     O    8   --   8.85276035E+01  9.24057844E+00 -2.44860386E-02  7.22814953E+00
  11   11   11     O    8   --   1.11910101E+02  9.03008654E+00  2.09252803E-01  7.03684352E+00
  12   12   12     O    8   --   8.99295606E+01  9.25744634E+00 -1.19203161E-02  7.25391955E+00
  13   13   13     O    8   --   8.67996558E+01  9.31233523E+00 -1.20003060E-01  7.28843716E+00
  14   14   14     O    8   --   8.78507530E+01  9.21660256E+00 -2.81497716E-02  7.24181461E+00
  15   15   15     O    8   --   1.09612695E+02  8.96503799E+00 -1.54337916E-02  6.99360429E+00
  16   16   16     O    8   --   9.29400887E+01  9.25272410E+00  1.20079041E-01  7.28554859E+00
  17   17   17     O    8   --   8.63616203E+01  9.31979060E+00 -9.34391522E-01  7.29341863E+00
  18   18   18     O    8   --   8.57934270E+01  9.20373388E+00 -1.80305785E+00  7.23371454E+00
  19   19   19     O    8   --   9.78447649E+01  9.16244034E+00 -1.41365626E-01  7.19708131E+00
  20   20   20     O    8   --   9.38029172E+01  9.11934119E+00  1.43401503E-02  7.15523474E+00
  21   21   21     O    8   --   8.72470935E+01  9.27618673E+00 -2.78475669E-03  7.29115407E+00
  22   22   22     O    8   --   8.75290276E+01  9.20117137E+00 -1.54936543E-02  7.24255787E+00
  23   23   23     O    8   --   1.05685934E+02  9.10530132E+00  7.50359986E-04  7.14725039E+00
  24   24   24     O    8   --   8.55825789E+01  9.27551085E+00 -1.69939689E-01  7.28627298E+00
  25   25   25     K    19  --   1.03700601E+02  1.75903338E+01  2.36978399E-01  8.16980623E+00
  26   26   26     K    19  --   1.04611324E+02  1.76912389E+01 -8.10965614E-02  8.16904271E+00
  27   27   27     K    19  --   1.17257094E+02  1.82359803E+01  2.07275630E-01  8.15922743E+00
  28   28   28     K    19  --   1.25338544E+02  1.74607260E+01  4.15018607E-01  8.13536138E+00
  29   29   29     K    19  --   1.03121768E+02  1.78563645E+01 -1.23397200E-01  8.17205465E+00
  30   30   30     K    19  --   1.04678715E+02  1.76844289E+01  2.54087790E-01  8.16929837E+00
  31   31   31     K    19  --   1.13974002E+02  1.74968665E+01  6.14681560E-02  8.16527217E+00
  32   32   32     K    19  --   1.19556530E+02  1.82564565E+01  1.64675409E-01  8.13810628E+00
  33   33   33     V    23  --   4.82492405E+01  1.99663370E+01  8.33414224E-02  1.07706954E+01
  34   34   34     V    23  --   5.24557111E+01  1.99904697E+01 -1.84183894E-03  1.08226311E+01
  35   35   35     Nb   41  --   6.15696542E+01  3.68989040E+01 -1.06874245E+00  1.01753238E+01
  36   36   36     Nb   41  --   6.15626816E+01  3.67133907E+01 -2.65898524E-01  1.01575660E+01
  37   37   37     Sb   51  --   5.96601385E+01  4.64349308E+01 -2.87877362E-01  1.19083394E+01
  38   38   38     Sb   51  --   6.04477164E+01  4.94128936E+01 -8.44101786E-02  1.19065000E+01
  39   39   39     Ta   73  --   6.22557969E+01  6.84381793E+01 -2.83291542E-01  1.00288488E+01
  40   40   40     Ta   73  --   6.12561946E+01  6.95684568E+01  2.91406476E+00  1.00225096E+01
------------------------------------------------------------------------------------------------
  Sum                            3.58888037E+03  7.10570252E+02 -1.75338855E-10  3.23999998E+02
```

critic2 took 8.3 s, reading the grids included, with 16 threads (AMD EPYC).

The basins hold 324.000 of the cell's 324 valence electrons, and fill 531.82 of its 531.82 Å³. An atom's charge is the valence count that the calculation gives it, less the electrons N in its basin. Its radius is that of a sphere of the basin's volume.

| Site | Atoms | Fractional position | Valence | N | Charge (e) | Volume (Å³) | Radius (Å) |
| --- | --- | --- | --- | --- | --- | --- | --- |
| K1 | 1 | 0.024 0.007 0.878 | 9 | 8.170 | +0.830 | 15.37 | 1.54 |
| K2 | 1 | 0.994 0.006 0.116 | 9 | 8.169 | +0.831 | 15.50 | 1.55 |
| K3 | 1 | 0.952 0.000 0.357 | 9 | 8.159 | +0.841 | 17.38 | 1.61 |
| K4 | 1 | 0.407 0.039 0.503 | 9 | 8.135 | +0.865 | 18.57 | 1.64 |
| K5 | 1 | 0.526 0.507 0.880 | 9 | 8.172 | +0.828 | 15.28 | 1.54 |
| K6 | 1 | 0.495 0.506 0.117 | 9 | 8.169 | +0.831 | 15.51 | 1.55 |
| K7 | 1 | 0.472 0.515 0.353 | 9 | 8.165 | +0.835 | 16.89 | 1.59 |
| K8 | 1 | 0.500 0.581 0.617 | 9 | 8.138 | +0.862 | 17.72 | 1.62 |
| Ta1 | 1 | 0.532 0.005 0.763 | 13 | 10.029 | +2.971 | 9.23 | 1.30 |
| Ta2 | 1 | 0.010 0.506 0.996 | 13 | 10.023 | +2.977 | 9.08 | 1.29 |
| Nb1 | 1 | 0.478 0.016 0.241 | 13 | 10.175 | +2.825 | 9.12 | 1.30 |
| Nb2 | 1 | 0.981 0.511 0.230 | 13 | 10.158 | +2.842 | 9.12 | 1.30 |
| V1 | 1 | 0.892 0.175 0.626 | 13 | 10.771 | +2.229 | 7.15 | 1.20 |
| V2 | 1 | 0.963 0.519 0.465 | 13 | 10.823 | +2.177 | 7.77 | 1.23 |
| Sb1 | 1 | 0.510 0.006 0.999 | 15 | 11.908 | +3.092 | 8.84 | 1.28 |
| Sb2 | 1 | 0.041 0.511 0.760 | 15 | 11.906 | +3.094 | 8.96 | 1.29 |
| O1 | 1 | 0.259 0.257 0.996 | 6 | 7.290 | -1.290 | 12.95 | 1.46 |
| O2 | 1 | 0.222 0.251 0.233 | 6 | 7.236 | -1.236 | 12.97 | 1.46 |
| O3 | 1 | 0.090 0.971 0.622 | 6 | 6.796 | -0.796 | 15.15 | 1.54 |
| O4 | 1 | 0.312 0.271 0.764 | 6 | 7.259 | -1.259 | 13.63 | 1.48 |
| O5 | 1 | 0.533 0.012 0.879 | 6 | 7.275 | -1.275 | 12.81 | 1.45 |
| O6 | 1 | 0.493 0.998 0.114 | 6 | 7.309 | -1.309 | 13.38 | 1.47 |
| O7 | 1 | 0.454 0.011 0.349 | 6 | 7.151 | -1.151 | 15.71 | 1.55 |
| O8 | 1 | 0.605 0.043 0.645 | 6 | 7.146 | -1.146 | 13.67 | 1.48 |
| O9 | 1 | 0.260 0.754 0.994 | 6 | 7.293 | -1.293 | 13.00 | 1.46 |
| O10 | 1 | 0.223 0.744 0.237 | 6 | 7.228 | -1.228 | 13.12 | 1.46 |
| O11 | 1 | 0.243 0.574 0.487 | 6 | 7.037 | -1.037 | 16.58 | 1.58 |
| O12 | 1 | 0.288 0.765 0.758 | 6 | 7.254 | -1.254 | 13.33 | 1.47 |
| O13 | 1 | 0.763 0.755 0.996 | 6 | 7.288 | -1.288 | 12.86 | 1.45 |
| O14 | 1 | 0.728 0.744 0.237 | 6 | 7.242 | -1.242 | 13.02 | 1.46 |
| O15 | 1 | 0.786 0.746 0.486 | 6 | 6.994 | -0.994 | 16.24 | 1.57 |
| O16 | 1 | 0.775 0.740 0.762 | 6 | 7.285 | -1.285 | 13.77 | 1.49 |
| O17 | 1 | 0.023 0.502 0.877 | 6 | 7.293 | -1.293 | 12.80 | 1.45 |
| O18 | 1 | 0.995 0.508 0.115 | 6 | 7.234 | -1.234 | 12.71 | 1.45 |
| O19 | 1 | 0.963 0.476 0.362 | 6 | 7.197 | -1.197 | 14.50 | 1.51 |
| O20 | 1 | 0.039 0.459 0.645 | 6 | 7.155 | -1.155 | 13.90 | 1.49 |
| O21 | 1 | 0.762 0.257 0.997 | 6 | 7.291 | -1.291 | 12.93 | 1.46 |
| O22 | 1 | 0.731 0.251 0.234 | 6 | 7.243 | -1.243 | 12.97 | 1.46 |
| O23 | 1 | 0.852 0.263 0.522 | 6 | 7.147 | -1.147 | 15.66 | 1.55 |
| O24 | 1 | 0.821 0.230 0.750 | 6 | 7.286 | -1.286 | 12.68 | 1.45 |

For an error bar the charges were found again in r²SCAN with lighter settings: 500 eV, a 2×2×1 mesh, a grid of 72×72×200 points and no rVV10.

```
* Integrated atomic properties
# Integrable properties 1 to 4
# Id   cp   ncp   Name  Z   mult     Volume            Pop             Lap          electrons
  1    1    1      O    8   --   8.73119459E+01  9.23459742E+00  2.39017177E-01  7.29266066E+00
  2    2    2      O    8   --   8.74765516E+01  9.23996815E+00  3.36659919E-02  7.23781621E+00
  3    3    3      O    8   --   1.02204691E+02  8.72419804E+00 -5.81021591E-02  6.79089174E+00
  4    4    4      O    8   --   9.18982759E+01  9.19099842E+00  2.21641162E-01  7.25954595E+00
  5    5    5      O    8   --   8.63135728E+01  9.29855122E+00  1.09681871E+00  7.27182322E+00
  6    6    6      O    8   --   9.01886089E+01  9.32065500E+00 -1.51535116E+00  7.30708496E+00
  7    7    7      O    8   --   1.05891967E+02  9.13100680E+00 -7.09674333E-01  7.14768555E+00
  8    8    8      O    8   --   9.20854617E+01  9.17007676E+00  1.38972286E-01  7.14267073E+00
  9    9    9      O    8   --   8.76848917E+01  9.27162495E+00 -2.61402572E-02  7.29533772E+00
  10   10   10     O    8   --   8.84552295E+01  9.15387510E+00 -2.15505057E-03  7.22942023E+00
  11   11   11     O    8   --   1.11742115E+02  8.93578186E+00  2.13371788E-01  7.03222717E+00
  12   12   12     O    8   --   8.98678114E+01  9.21536780E+00  4.65307068E-02  7.25515971E+00
  13   13   13     O    8   --   8.67356986E+01  9.35124770E+00  2.34702237E-01  7.29108695E+00
  14   14   14     O    8   --   8.77586460E+01  9.12967102E+00 -4.01230905E-02  7.24287219E+00
  15   15   15     O    8   --   1.09477220E+02  8.94060258E+00  3.44145306E-02  6.98856273E+00
  16   16   16     O    8   --   9.29158985E+01  9.23064127E+00 -5.14188260E-01  7.28813583E+00
  17   17   17     O    8   --   8.62307797E+01  9.24071952E+00  1.38040399E+00  7.29037964E+00
  18   18   18     O    8   --   8.56776816E+01  9.20224136E+00  1.48610151E+00  7.23093138E+00
  19   19   19     O    8   --   9.77439354E+01  9.12313771E+00 -4.02629468E-01  7.19354420E+00
  20   20   20     O    8   --   9.36827299E+01  9.36259648E+00  2.20753083E-01  7.15083012E+00
  21   21   21     O    8   --   8.71886164E+01  9.21989746E+00  1.61416897E-02  7.29384502E+00
  22   22   22     O    8   --   8.74765667E+01  9.27206010E+00 -5.72605663E-02  7.24431487E+00
  23   23   23     O    8   --   1.05560504E+02  9.10710152E+00 -1.60544877E-01  7.14239583E+00
  24   24   24     O    8   --   8.55187384E+01  9.30597526E+00  3.86740230E-01  7.28820416E+00
  25   25   25     K    19  --   1.03756087E+02  1.72391090E+01 -2.84476568E-01  8.16900579E+00
  26   26   26     K    19  --   1.04659163E+02  1.71621178E+01 -9.11920305E-02  8.16795741E+00
  27   27   27     K    19  --   1.17322479E+02  1.73579068E+01  8.60605384E-02  8.15815977E+00
  28   28   28     K    19  --   1.25419042E+02  1.72819692E+01 -6.69783907E-02  8.13468519E+00
  29   29   29     K    19  --   1.03196349E+02  1.81264394E+01 -3.04005894E-01  8.17164854E+00
  30   30   30     K    19  --   1.04719869E+02  1.71967241E+01  4.51862253E-03  8.16811369E+00
  31   31   31     K    19  --   1.14007560E+02  1.87739102E+01 -8.76284609E-01  8.16407024E+00
  32   32   32     K    19  --   1.19537983E+02  1.78707794E+01 -4.76623383E-01  8.13677895E+00
  33   33   33     V    23  --   4.85199983E+01  1.97746690E+01 -3.30154370E-03  1.07843900E+01
  34   34   34     V    23  --   5.28146553E+01  2.02155993E+01 -1.28419726E-01  1.08401766E+01
  35   35   35     Nb   41  --   6.17237543E+01  3.67807221E+01  1.43120113E+00  1.01750648E+01
  36   36   36     Nb   41  --   6.17568270E+01  3.71322644E+01  5.20345743E-01  1.01595408E+01
  37   37   37     Sb   51  --   5.98231081E+01  4.62755657E+01  1.87950751E-01  1.19058911E+01
  38   38   38     Sb   51  --   6.06569181E+01  5.86640920E+01 -1.03148319E-01  1.19073584E+01
  39   39   39     Ta   73  --   6.24488890E+01  6.41088448E+01  2.67438919E-01  1.00289200E+01
  40   40   40     Ta   73  --   6.14295535E+01  6.67160594E+01 -2.42619110E+00  1.00208170E+01
------------------------------------------------------------------------------------------------
  Sum                            3.58888037E+03  7.11049366E+02 -4.14850376E-11  3.24000005E+02
```

critic2 took 3.9 s, reading the grids included, with 16 threads (AMD EPYC).

Then they were found with those settings in the hybrid HSE06.

```
       N       E                     dE             d eps       ncg     rms          rms(c)
DAV:   1    -0.382346977375E+03   -0.38235E+03   -0.68040E+00  2536   0.195E+01    0.784E+01
DAV:   2    -0.382356714158E+03   -0.97368E-02   -0.97442E-01  2852   0.899E+00    0.971E+01
DAV:   3    -0.382363434038E+03   -0.67199E-02   -0.28278E-01  2752   0.504E+00    0.965E+01
DAV:   4    -0.382361611930E+03    0.18221E-02   -0.90774E-02  2580   0.304E+00    0.875E+01
DAV:   5    -0.382362249944E+03   -0.63801E-03   -0.47183E-02  2332   0.183E+00    0.782E+01
DAV:   6    -0.382364536783E+03   -0.22868E-02   -0.20828E-02  2116   0.147E+00    0.675E+01
DAV:   7    -0.382365686951E+03   -0.11502E-02   -0.10011E-02  1432   0.106E+00    0.570E+01
DAV:   8    -0.382366692125E+03   -0.10052E-02   -0.62928E-03  1252   0.845E-01    0.476E+01
DAV:   9    -0.382367447254E+03   -0.75513E-03   -0.44688E-03  1148   0.805E-01    0.391E+01
DAV:  10    -0.382368030775E+03   -0.58352E-03   -0.33398E-03  1080   0.720E-01    0.318E+01
DAV:  11    -0.382368479449E+03   -0.44867E-03   -0.26612E-03  1032   0.713E-01    0.254E+01
DAV:  12    -0.382368817567E+03   -0.33812E-03   -0.20966E-03   984   0.640E-01    0.203E+01
DAV:  13    -0.382369079859E+03   -0.26229E-03   -0.17710E-03   984   0.652E-01    0.165E+01
DAV:  14    -0.382369289470E+03   -0.20961E-03   -0.15030E-03   960   0.581E-01
   1 F= -.38236929E+03 E0= -.38236929E+03  d E =-.160836E-13
```

```
* Integrated atomic properties
# Integrable properties 1 to 4
# Id   cp   ncp   Name  Z   mult     Volume            Pop             Lap          electrons
  1    1    1      O    8   --   8.74233639E+01  9.24641521E+00  2.41862982E-01  7.30390577E+00
  2    2    2      O    8   --   8.77321382E+01  9.26388048E+00  3.74014785E-02  7.26133761E+00
  3    3    3      O    8   --   1.02183921E+02  8.73000525E+00 -6.00816371E-02  6.79824582E+00
  4    4    4      O    8   --   9.20325638E+01  9.20502948E+00  2.06577883E-01  7.27331547E+00
  5    5    5      O    8   --   8.64458986E+01  9.31171533E+00  1.04805097E+00  7.28462270E+00
  6    6    6      O    8   --   9.03204901E+01  9.33438047E+00 -1.51149982E+00  7.32035130E+00
  7    7    7      O    8   --   1.06106983E+02  9.15048665E+00 -7.92720633E-01  7.16710346E+00
  8    8    8      O    8   --   9.22808564E+01  9.19417580E+00  1.42022317E-01  7.16692842E+00
  9    9    9      O    8   --   8.78008768E+01  9.28376494E+00 -2.65455745E-02  7.30691447E+00
  10   10   10     O    8   --   8.86958499E+01  9.17611370E+00  2.02051738E-03  7.25127167E+00
  11   11   11     O    8   --   1.11832060E+02  8.95174186E+00  1.84917104E-01  7.04891450E+00
  12   12   12     O    8   --   9.00256567E+01  9.22850822E+00  1.48782857E-03  7.26808775E+00
  13   13   13     O    8   --   8.68480669E+01  9.36303615E+00  2.24140088E-01  7.30236180E+00
  14   14   14     O    8   --   8.80086254E+01  9.15245096E+00 -3.63196375E-02  7.26522138E+00
  15   15   15     O    8   --   1.09582298E+02  8.95538586E+00  3.80500980E-02  7.00418026E+00
  16   16   16     O    8   --   9.29909016E+01  9.24273972E+00 -5.10018805E-01  7.29995764E+00
  17   17   17     O    8   --   8.63204837E+01  9.25211668E+00  1.27277498E+00  7.30128502E+00
  18   18   18     O    8   --   8.58980180E+01  9.22346962E+00  1.44385869E+00  7.25167621E+00
  19   19   19     O    8   --   9.79467505E+01  9.14686847E+00 -4.34934005E-01  7.21750397E+00
  20   20   20     O    8   --   9.37935084E+01  9.38100994E+00  1.15437819E-01  7.16952551E+00
  21   21   21     O    8   --   8.73044093E+01  9.23207688E+00  7.97749832E-03  7.30543351E+00
  22   22   22     O    8   --   8.77338672E+01  9.29570953E+00 -5.95829609E-02  7.26758225E+00
  23   23   23     O    8   --   1.05770950E+02  9.13534944E+00 -1.62293284E-01  7.17102600E+00
  24   24   24     O    8   --   8.55945908E+01  9.32141239E+00  4.27178603E-01  7.30348364E+00
  25   25   25     K    19  --   1.03609108E+02  1.72341607E+01 -2.60253973E-01  8.16397218E+00
  26   26   26     K    19  --   1.04478093E+02  1.71579167E+01 -8.64878566E-02  8.16352435E+00
  27   27   27     K    19  --   1.17184459E+02  1.73545690E+01  8.87526191E-02  8.15508360E+00
  28   28   28     K    19  --   1.25468257E+02  1.72781434E+01 -7.46054818E-02  8.13213318E+00
  29   29   29     K    19  --   1.03049838E+02  1.81215087E+01 -2.71288008E-01  8.16658976E+00
  30   30   30     K    19  --   1.04535275E+02  1.71925258E+01  2.70278660E-03  8.16367829E+00
  31   31   31     K    19  --   1.13848279E+02  1.87703060E+01 -8.68635906E-01  8.16066709E+00
  32   32   32     K    19  --   1.19542795E+02  1.78670200E+01 -4.63327369E-01  8.13384783E+00
  33   33   33     V    23  --   4.81977724E+01  1.97122402E+01 -1.98973524E-02  1.07207923E+01
  34   34   34     V    23  --   5.24469628E+01  2.01550608E+01 -1.37889123E-01  1.07791195E+01
  35   35   35     Nb   41  --   6.12367230E+01  3.67195088E+01  1.46629177E+00  1.01140779E+01
  36   36   36     Nb   41  --   6.12258560E+01  3.70661751E+01  6.28596966E-01  1.00935356E+01
  37   37   37     Sb   51  --   5.96428195E+01  4.62628900E+01  2.48599063E-01  1.18936895E+01
  38   38   38     Sb   51  --   6.04294700E+01  5.86509890E+01  1.26879795E-01  1.18947884E+01
  39   39   39     Ta   73  --   6.21464184E+01  6.40607251E+01  2.68903687E-01  9.98124174E+00
  40   40   40     Ta   73  --   6.11651200E+01  6.66682902E+01 -2.44810414E+00  9.97302770E+00
------------------------------------------------------------------------------------------------
  Sum                            3.58888037E+03  7.11049872E+02 -4.74251749E-11  3.24000005E+02
```

The error bar is the root of the sum of the squares of the two changes in each element's mean. It covers the settings and the choice between these two functionals, and not the choice of how to divide space.

| Element | First run (e) | Lighter settings (e) | HSE06 (e) | ± |
| --- | --- | --- | --- | --- |
| K | +0.840 | +0.841 | +0.845 | 0.004 |
| Ta | +2.974 | +2.975 | +3.023 | 0.048 |
| Nb | +2.834 | +2.833 | +2.896 | 0.064 |
| V | +2.203 | +2.188 | +2.250 | 0.064 |
| Sb | +3.093 | +3.093 | +3.106 | 0.012 |
| O | -1.205 | -1.204 | -1.221 | 0.017 |

Hirshfeld's rule divides space otherwise. It shares the density at each point among the atoms in proportion to their free, neutral densities, and usually gives smaller charges. Here it was applied to the smooth valence density of the first run.

```
* Integrated atomic properties
# Integrable properties 1 to 4
# Id   cp   ncp   Name  Z   mult     Volume            Pop             Lap          electrons
  1    1    1      O    8   --   5.46299749E+01  8.36529639E+00 -2.57389230E+00  6.31857683E+00
  2    2    2      O    8   --   5.63034057E+01  8.37517768E+00 -2.44762161E+00  6.38207959E+00
  3    3    3      O    8   --   6.81471828E+01  8.18937721E+00 -1.54972121E+00  6.22717587E+00
  4    4    4      O    8   --   5.64422335E+01  8.35200584E+00 -2.50272467E+00  6.31226585E+00
  5    5    5      O    8   --   5.46397124E+01  8.42102955E+00 -2.55165493E+00  6.31672281E+00
  6    6    6      O    8   --   5.68548292E+01  8.35558756E+00 -2.51208472E+00  6.37268775E+00
  7    7    7      O    8   --   6.66485061E+01  8.50681952E+00 -2.12933877E+00  6.40011137E+00
  8    8    8      O    8   --   5.84900946E+01  8.32262431E+00 -2.22317020E+00  6.31772294E+00
  9    9    9      O    8   --   5.48300316E+01  8.30285895E+00 -2.56316905E+00  6.32249194E+00
  10   10   10     O    8   --   5.68956426E+01  8.39152493E+00 -2.43245298E+00  6.37857245E+00
  11   11   11     O    8   --   6.80726850E+01  8.33160040E+00 -1.84483620E+00  6.34050635E+00
  12   12   12     O    8   --   5.58872487E+01  8.31386557E+00 -2.50121384E+00  6.30091065E+00
  13   13   13     O    8   --   5.44457316E+01  8.35079257E+00 -2.56930996E+00  6.31858990E+00
  14   14   14     O    8   --   5.65780229E+01  8.36295545E+00 -2.43845902E+00  6.38774253E+00
  15   15   15     O    8   --   6.82056780E+01  8.28362502E+00 -1.81870985E+00  6.31440929E+00
  16   16   16     O    8   --   5.67609425E+01  8.30147739E+00 -2.52323753E+00  6.32638587E+00
  17   17   17     O    8   --   5.44311730E+01  8.35721260E+00 -2.56758012E+00  6.32236470E+00
  18   18   18     O    8   --   5.50278203E+01  8.31492261E+00 -2.48491524E+00  6.34017010E+00
  19   19   19     O    8   --   5.91071858E+01  8.31634633E+00 -2.28712058E+00  6.35302936E+00
  20   20   20     O    8   --   5.86870777E+01  8.25520449E+00 -2.28773414E+00  6.28863612E+00
  21   21   21     O    8   --   5.46735273E+01  8.31481769E+00 -2.56366171E+00  6.32179468E+00
  22   22   22     O    8   --   5.63890817E+01  8.34614150E+00 -2.44202047E+00  6.38707839E+00
  23   23   23     O    8   --   6.06148449E+01  8.25269333E+00 -2.25618636E+00  6.29772184E+00
  24   24   24     O    8   --   5.23299968E+01  8.28299800E+00 -2.67087318E+00  6.28828509E+00
  25   25   25     K    19  --   1.26372039E+02  1.81712375E+01  1.94920059E+00  8.73486955E+00
  26   26   26     K    19  --   1.27032204E+02  1.82660809E+01  1.85096239E+00  8.73408959E+00
  27   27   27     K    19  --   1.46171309E+02  1.87610276E+01  1.64040256E+00  8.68217098E+00
  28   28   28     K    19  --   1.62604805E+02  1.79935087E+01  1.79420256E+00  8.66663663E+00
  29   29   29     K    19  --   1.26127749E+02  1.84392519E+01  1.94895173E+00  8.73914742E+00
  30   30   30     K    19  --   1.26939283E+02  1.82580797E+01  1.84571187E+00  8.73314635E+00
  31   31   31     K    19  --   1.43920810E+02  1.80322098E+01  1.68110933E+00  8.69849165E+00
  32   32   32     K    19  --   1.51902532E+02  1.88042379E+01  1.85275128E+00  8.67998733E+00
  33   33   33     V    23  --   1.24643943E+02  2.16572985E+01  4.27585185E+00  1.24491896E+01
  34   34   34     V    23  --   1.39567179E+02  2.16417486E+01  3.90673467E+00  1.24663381E+01
  35   35   35     Nb   41  --   1.34436227E+02  3.88713376E+01  5.49595787E+00  1.21534338E+01
  36   36   36     Nb   41  --   1.32776332E+02  3.86779346E+01  5.48951182E+00  1.21272855E+01
  37   37   37     Sb   51  --   1.32113827E+02  4.87672370E+01  5.67038223E+00  1.42742569E+01
  38   38   38     Sb   51  --   1.35661278E+02  5.17287904E+01  5.68210065E+00  1.42545480E+01
  39   39   39     Ta   73  --   1.44159357E+02  7.06910845E+01  5.82287372E+00  1.23268667E+01
  40   40   40     Ta   73  --   1.39358871E+02  7.18422316E+01  5.83498350E+00  1.23435075E+01
------------------------------------------------------------------------------------------------
  Sum                            3.58888037E+03  7.10570252E+02  5.08517672E-11  3.23999998E+02
```

critic2 took 32.3 s, reading the grids included, with 16 threads (AMD EPYC).

| Element | Valence | Mean N | Hirshfeld charge (e) | Bader charge (e) |
| --- | --- | --- | --- | --- |
| K | 9 | 8.709 | +0.291 | +0.840 |
| Ta | 13 | 12.335 | +0.665 | +2.974 |
| Nb | 13 | 12.140 | +0.860 | +2.834 |
| V | 13 | 12.458 | +0.542 | +2.203 |
| Sb | 15 | 14.264 | +0.736 | +3.093 |
| O | 6 | 6.331 | -0.331 | -1.205 |

The nominal charges are oxidation states that were assumed with the composition, and not calculated, so they need not be this structure's. Against them the mean Bader charges are K +0.84 for +1 (84%), Ta +2.97 for +5 (59%), Nb +2.83 for +5 (57%), V +2.20 for +5 (44%), Sb +3.09 for +5 (62%) and O -1.21 for -2 (60%).

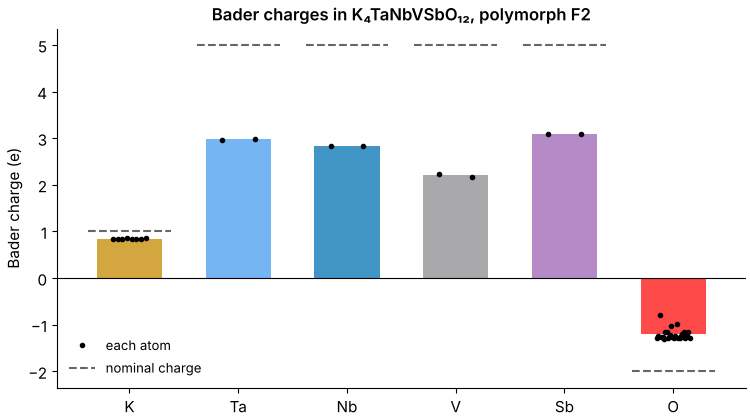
Ordering F2-1 (P1). The Bader charge of each atom (dots) and each element's mean (bars), with the assumed nominal charges (dashed).

Neighbours are pairs with no third atom in the sphere that they span, and within 1.2 times either atom's nearest distance, with each distance scaled by the two covalent radii. A contact with under a fifth of the density of the densest one between the same elements is left out, as is one whose line dips twice. Along each pair's straight line the density of all electrons was interpolated, and its least value found. That lies close to the bond critical point of an unbent bond. It is low where closed shells touch, and higher where electrons are shared. Its place divides the distance into two radii.

| Pair | Distance (Å) | In the cell | Least density (e/Å³) | First radius (Å) | Second radius (Å) |
| --- | --- | --- | --- | --- | --- |
| V1–O3 | 1.591 | 1 | 1.914 | 0.83 | 0.76 |
| V2–O15 | 1.647 | 1 | 1.634 | 0.86 | 0.79 |
| V2–O11 | 1.662 | 1 | 1.565 | 0.85 | 0.81 |
| V2–O19 | 1.760 | 1 | 1.161 | 0.90 | 0.86 |
| V1–O8 | 1.794 | 1 | 1.096 | 0.91 | 0.88 |
| V2–O23 | 1.815 | 1 | 0.999 | 0.91 | 0.91 |
| V1–O20 | 1.837 | 1 | 0.987 | 0.94 | 0.90 |
| V1–O23 | 1.851 | 1 | 0.916 | 0.93 | 0.93 |
| V1–O24 | 2.132 | 1 | 0.462 | 1.04 | 1.09 |
| Ta1–O12 | 1.936 | 1 | 0.953 | 1.03 | 0.91 |
| Ta1–O4 | 1.937 | 1 | 0.957 | 1.03 | 0.91 |
| Ta1–O5 | 1.953 | 1 | 0.915 | 1.04 | 0.92 |
| Ta2–O13 | 1.972 | 1 | 0.870 | 1.05 | 0.93 |
| Ta2–O1 | 1.977 | 1 | 0.862 | 1.05 | 0.93 |
| Ta2–O21 | 1.979 | 1 | 0.858 | 1.05 | 0.93 |
| Ta2–O9 | 1.984 | 1 | 0.848 | 1.05 | 0.93 |
| Ta2–O17 | 1.994 | 1 | 0.821 | 1.06 | 0.94 |
| Ta2–O18 | 2.001 | 1 | 0.835 | 1.04 | 0.96 |
| Ta1–O16 | 2.019 | 1 | 0.777 | 1.07 | 0.95 |
| Ta1–O8 | 2.029 | 1 | 0.802 | 1.06 | 0.97 |
| Ta1–O24 | 2.069 | 1 | 0.705 | 1.08 | 0.99 |
| Nb1–O7 | 1.815 | 1 | 1.349 | 0.96 | 0.85 |
| Nb2–O10 | 1.899 | 1 | 1.051 | 1.01 | 0.89 |
| Nb2–O14 | 1.926 | 1 | 0.982 | 1.02 | 0.91 |
| Nb1–O22 | 1.942 | 1 | 0.948 | 1.03 | 0.91 |
| Nb2–O18 | 1.945 | 1 | 0.935 | 1.01 | 0.93 |
| Nb1–O2 | 1.956 | 1 | 0.913 | 1.02 | 0.94 |
| Nb2–O2 | 1.993 | 1 | 0.829 | 1.04 | 0.96 |
| Nb2–O22 | 2.035 | 1 | 0.747 | 1.06 | 0.98 |
| Nb1–O14 | 2.078 | 1 | 0.675 | 1.08 | 1.00 |
| Nb1–O10 | 2.106 | 1 | 0.628 | 1.10 | 1.01 |
| Nb1–O6 | 2.126 | 1 | 0.570 | 1.11 | 1.02 |
| Nb2–O19 | 2.221 | 1 | 0.466 | 1.15 | 1.07 |
| Sb1–O6 | 1.937 | 1 | 0.931 | 0.99 | 0.95 |
| Sb2–O17 | 1.961 | 1 | 0.868 | 1.00 | 0.96 |
| Sb2–O20 | 1.963 | 1 | 0.889 | 1.00 | 0.96 |
| Sb2–O16 | 1.968 | 1 | 0.857 | 1.00 | 0.96 |
| Sb2–O12 | 1.990 | 1 | 0.811 | 1.01 | 0.98 |
| Sb1–O1 | 1.994 | 1 | 0.798 | 1.02 | 0.98 |
| Sb1–O13 | 1.995 | 1 | 0.799 | 1.02 | 0.98 |
| Sb1–O21 | 2.004 | 1 | 0.783 | 1.02 | 0.98 |
| Sb1–O9 | 2.005 | 1 | 0.781 | 1.02 | 0.98 |
| Sb1–O5 | 2.019 | 1 | 0.760 | 1.03 | 0.99 |
| Sb2–O24 | 2.025 | 1 | 0.751 | 1.03 | 0.99 |
| Sb2–O4 | 2.034 | 1 | 0.734 | 1.04 | 1.00 |
| K7–O11 | 2.559 | 1 | 0.168 | 1.31 | 1.25 |
| K3–O19 | 2.681 | 1 | 0.130 | 1.37 | 1.31 |
| K7–O14 | 2.696 | 1 | 0.128 | 1.37 | 1.32 |
| K5–O4 | 2.701 | 1 | 0.128 | 1.38 | 1.32 |
| K8–O20 | 2.704 | 1 | 0.119 | 1.38 | 1.32 |
| K5–O16 | 2.708 | 1 | 0.129 | 1.38 | 1.33 |
| K3–O15 | 2.727 | 1 | 0.117 | 1.39 | 1.34 |
| K5–O9 | 2.754 | 1 | 0.115 | 1.40 | 1.35 |
| K1–O5 | 2.757 | 1 | 0.113 | 1.41 | 1.35 |
| K7–O10 | 2.767 | 1 | 0.109 | 1.41 | 1.36 |
| K2–O2 | 2.768 | 1 | 0.109 | 1.41 | 1.36 |
| K6–O6 | 2.771 | 1 | 0.112 | 1.39 | 1.39 |
| K7–O19 | 2.773 | 1 | 0.110 | 1.41 | 1.36 |
| K1–O24 | 2.777 | 1 | 0.107 | 1.42 | 1.36 |
| K2–O22 | 2.780 | 1 | 0.107 | 1.42 | 1.36 |
| K5–O5 | 2.785 | 1 | 0.107 | 1.42 | 1.36 |
| K1–O9 | 2.786 | 1 | 0.108 | 1.42 | 1.37 |
| K1–O13 | 2.788 | 1 | 0.107 | 1.42 | 1.37 |
| K5–O1 | 2.788 | 1 | 0.108 | 1.42 | 1.37 |
| K5–O13 | 2.790 | 1 | 0.107 | 1.42 | 1.37 |
| K5–O17 | 2.790 | 1 | 0.107 | 1.42 | 1.37 |
| K1–O17 | 2.791 | 1 | 0.107 | 1.42 | 1.37 |
| K5–O21 | 2.797 | 1 | 0.106 | 1.40 | 1.40 |
| K7–O7 | 2.797 | 1 | 0.102 | 1.43 | 1.37 |
| K2–O6 | 2.800 | 1 | 0.106 | 1.40 | 1.40 |
| K2–O18 | 2.802 | 1 | 0.103 | 1.43 | 1.37 |
| K3–O7 | 2.804 | 1 | 0.102 | 1.43 | 1.37 |
| K6–O18 | 2.808 | 1 | 0.102 | 1.43 | 1.38 |
| K6–O18 | 2.809 | 1 | 0.102 | 1.43 | 1.38 |
| K1–O21 | 2.810 | 1 | 0.103 | 1.41 | 1.41 |
| K1–O12 | 2.812 | 1 | 0.103 | 1.43 | 1.38 |
| K2–O6 | 2.817 | 1 | 0.103 | 1.41 | 1.41 |
| K2–O21 | 2.819 | 1 | 0.101 | 1.41 | 1.41 |
| K3–O7 | 2.820 | 1 | 0.098 | 1.44 | 1.38 |
| K6–O14 | 2.820 | 1 | 0.099 | 1.44 | 1.38 |
| K1–O1 | 2.822 | 1 | 0.100 | 1.41 | 1.41 |
| K6–O22 | 2.823 | 1 | 0.099 | 1.41 | 1.41 |
| K6–O2 | 2.823 | 1 | 0.100 | 1.41 | 1.41 |
| K6–O21 | 2.823 | 1 | 0.100 | 1.41 | 1.41 |
| K6–O10 | 2.825 | 1 | 0.098 | 1.44 | 1.38 |
| K3–O14 | 2.827 | 1 | 0.098 | 1.41 | 1.41 |
| K3–O22 | 2.828 | 1 | 0.097 | 1.41 | 1.41 |
| K5–O17 | 2.828 | 1 | 0.099 | 1.41 | 1.41 |
| K2–O18 | 2.829 | 1 | 0.097 | 1.44 | 1.39 |
| K2–O1 | 2.831 | 1 | 0.098 | 1.42 | 1.42 |
| K1–O17 | 2.841 | 1 | 0.097 | 1.42 | 1.42 |
| K6–O13 | 2.841 | 1 | 0.096 | 1.42 | 1.42 |
| K7–O7 | 2.841 | 1 | 0.096 | 1.42 | 1.42 |
| K7–O22 | 2.844 | 1 | 0.096 | 1.42 | 1.42 |
| K5–O5 | 2.847 | 1 | 0.095 | 1.42 | 1.42 |
| K6–O1 | 2.851 | 1 | 0.094 | 1.43 | 1.43 |
| K2–O13 | 2.852 | 1 | 0.094 | 1.43 | 1.43 |
| K3–O10 | 2.856 | 1 | 0.091 | 1.43 | 1.43 |
| K1–O5 | 2.859 | 1 | 0.094 | 1.43 | 1.43 |
| K6–O9 | 2.859 | 1 | 0.093 | 1.43 | 1.43 |
| K6–O6 | 2.860 | 1 | 0.095 | 1.43 | 1.43 |
| K2–O10 | 2.861 | 1 | 0.092 | 1.43 | 1.43 |
| K7–O19 | 2.867 | 1 | 0.090 | 1.43 | 1.43 |
| K2–O9 | 2.868 | 1 | 0.091 | 1.43 | 1.43 |
| K1–O4 | 2.869 | 1 | 0.092 | 1.43 | 1.43 |
| K2–O14 | 2.871 | 1 | 0.091 | 1.44 | 1.44 |
| K1–O16 | 2.886 | 1 | 0.089 | 1.44 | 1.44 |
| K3–O2 | 2.886 | 1 | 0.085 | 1.44 | 1.44 |
| K5–O12 | 2.894 | 1 | 0.087 | 1.45 | 1.45 |
| K5–O24 | 3.096 | 1 | 0.057 | 1.55 | 1.55 |
| K1–Ta1 | 3.368 | 1 | 0.067 | 1.58 | 1.79 |
| K2–Nb2 | 3.372 | 1 | 0.066 | 1.58 | 1.79 |
| K6–Nb2 | 3.386 | 1 | 0.066 | 1.56 | 1.83 |
| K6–Nb2 | 3.410 | 1 | 0.064 | 1.57 | 1.84 |
| K1–Sb2 | 3.427 | 1 | 0.060 | 1.58 | 1.85 |
| K6–Sb1 | 3.447 | 1 | 0.060 | 1.59 | 1.86 |
| K8–V1 | 3.175 | 1 | 0.053 | 1.62 | 1.56 |
| K4–K8 | 3.268 | 1 | 0.034 | 1.63 | 1.63 |
| K3–K4 | 3.635 | 1 | 0.018 | 1.82 | 1.82 |
| K4–K8 | 3.669 | 1 | 0.016 | 1.83 | 1.83 |
| K4–K7 | 3.672 | 1 | 0.019 | 1.84 | 1.84 |
| K3–K7 | 3.849 | 1 | 0.020 | 1.92 | 1.92 |

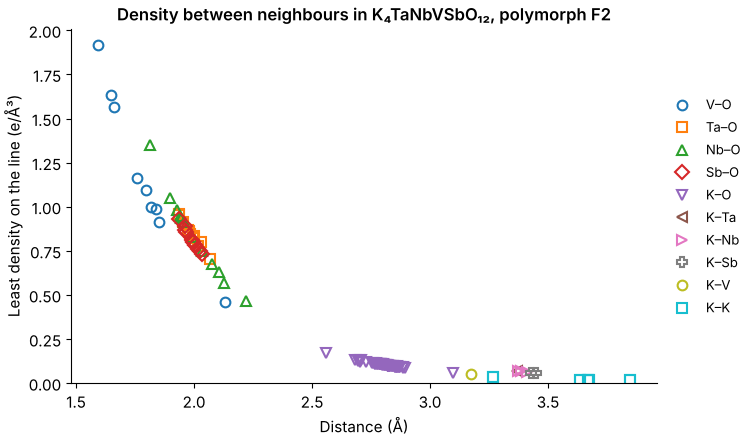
Ordering F2-1 (P1). The least electron density on the straight line between each pair of neighbours, against their distance.

This is the density in e/Å³ along the densest contact of each pair of elements, against the share of the way from the first atom to the second.

| Share | V–O, 1.59 Å | Ta–O, 1.94 Å | Nb–O, 1.81 Å | Sb–O, 1.94 Å | K–O, 2.56 Å | K–Ta, 3.37 Å | K–Nb, 3.37 Å | K–Sb, 3.43 Å | K–V, 3.18 Å | K–K, 3.27 Å |
| --- | --- | --- | --- | --- | --- | --- | --- | --- | --- | --- |
| 0.15 | 26.8 | 105 | 62.7 | 38.4 | 5.32 | 3.79 | 3.78 | 3.7 | 4.03 | 3.92 |
| 0.20 | 13.5 | 30.8 | 16.3 | 25.5 | 3.71 | 2.14 | 2.13 | 2.03 | 2.49 | 2.32 |
| 0.25 | 10.3 | 12.6 | 7.54 | 14.2 | 2.43 | 0.974 | 0.967 | 0.903 | 1.24 | 1.1 |
| 0.30 | 7.23 | 6.63 | 5.13 | 6.75 | 1.38 | 0.413 | 0.409 | 0.375 | 0.561 | 0.474 |
| 0.35 | 4.72 | 3.67 | 3.53 | 3.18 | 0.736 | 0.179 | 0.177 | 0.16 | 0.249 | 0.2 |
| 0.40 | 3.12 | 2.09 | 2.39 | 1.68 | 0.391 | 0.0924 | 0.0913 | 0.0819 | 0.118 | 0.0874 |
| 0.45 | 2.27 | 1.31 | 1.7 | 1.1 | 0.226 | 0.0678 | 0.0671 | 0.0608 | 0.0673 | 0.0448 |
| 0.50 | 1.94 | 0.997 | 1.39 | 0.934 | 0.17 | 0.0709 | 0.0702 | 0.066 | 0.0532 | 0.0339 |
| 0.55 | 1.97 | 0.976 | 1.37 | 0.984 | 0.188 | 0.0899 | 0.0887 | 0.0883 | 0.0595 | 0.0447 |
| 0.60 | 2.29 | 1.17 | 1.61 | 1.21 | 0.276 | 0.127 | 0.125 | 0.129 | 0.0867 | 0.0874 |
| 0.65 | 2.87 | 1.59 | 2.1 | 1.61 | 0.462 | 0.212 | 0.207 | 0.204 | 0.157 | 0.199 |
| 0.70 | 3.73 | 2.28 | 2.88 | 2.24 | 0.833 | 0.46 | 0.437 | 0.369 | 0.364 | 0.474 |
| 0.75 | 4.88 | 3.33 | 4.03 | 3.19 | 1.54 | 1.26 | 1.13 | 0.881 | 1.03 | 1.09 |
| 0.80 | 6.25 | 4.76 | 5.51 | 4.49 | 2.8 | 3.7 | 2.9 | 2.93 | 3.05 | 2.31 |
| 0.85 | 8.64 | 6.55 | 7.44 | 6.11 | 4.84 | 10.8 | 6.16 | 11.3 | 8.2 | 3.92 |

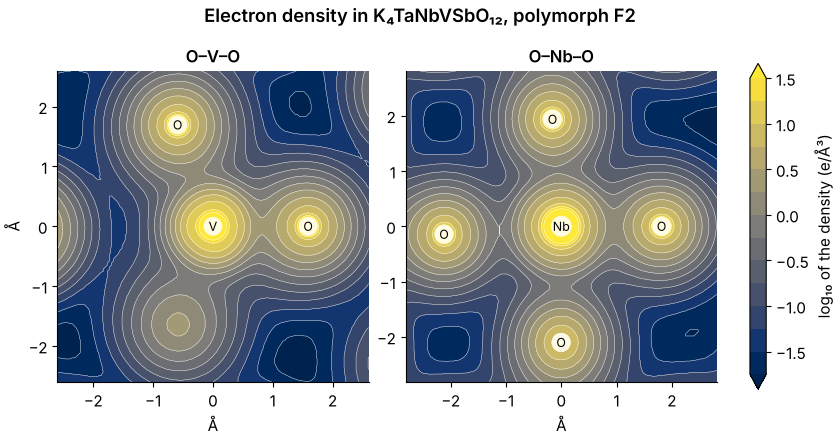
Ordering F2-1 (P1). The density of all electrons in planes through O–V–O and O–Nb–O, with contours a quarter of a decade apart. Atoms within 0.35 Å of a plane are labelled.

The electron localisation function, ELF, is near 1 where electrons pair, 0.5 in a uniform gas, and near 0 between closed shells. It was found from the smooth valence orbitals on a grid of 36×36×108 points, so it is only qualitative near a nucleus, and means nothing inside the cores. These are its values along the same lines.

| Share | V–O | Ta–O | Nb–O | Sb–O | K–O | K–Ta | K–Nb | K–Sb | K–V | K–K |
| --- | --- | --- | --- | --- | --- | --- | --- | --- | --- | --- |
| 0.25 | 0.70 | 0.85 | 0.81 | 0.04 | 0.87 | 0.84 | 0.84 | 0.83 | 0.86 | 0.86 |
| 0.30 | 0.69 | 0.82 | 0.81 | 0.12 | 0.85 | 0.66 | 0.66 | 0.64 | 0.78 | 0.77 |
| 0.35 | 0.61 | 0.73 | 0.74 | 0.21 | 0.74 | 0.25 | 0.25 | 0.22 | 0.52 | 0.51 |
| 0.40 | 0.48 | 0.52 | 0.58 | 0.28 | 0.44 | 0.04 | 0.04 | 0.04 | 0.16 | 0.14 |
| 0.45 | 0.36 | 0.29 | 0.41 | 0.33 | 0.13 | 0.02 | 0.02 | 0.02 | 0.03 | 0.02 |
| 0.50 | 0.36 | 0.21 | 0.32 | 0.40 | 0.04 | 0.03 | 0.03 | 0.03 | 0.02 | 0.01 |
| 0.55 | 0.48 | 0.32 | 0.40 | 0.53 | 0.09 | 0.04 | 0.04 | 0.05 | 0.02 | 0.02 |
| 0.60 | 0.64 | 0.54 | 0.59 | 0.67 | 0.34 | 0.05 | 0.05 | 0.09 | 0.03 | 0.15 |
| 0.65 | 0.75 | 0.73 | 0.74 | 0.77 | 0.65 | 0.07 | 0.07 | 0.13 | 0.07 | 0.52 |
| 0.70 | 0.77 | 0.80 | 0.81 | 0.79 | 0.80 | 0.16 | 0.19 | 0.19 | 0.20 | 0.77 |
| 0.75 | 0.72 | 0.79 | 0.80 | 0.76 | 0.84 | 0.51 | 0.56 | 0.26 | 0.52 | 0.86 |

| Pair | Mean ELF where the density is least |
| --- | --- |
| V–O | 0.30 |
| Ta–O | 0.24 |
| Nb–O | 0.24 |
| Sb–O | 0.38 |
| K–O | 0.03 |
| K–Ta | 0.02 |
| K–Nb | 0.02 |
| K–Sb | 0.02 |
| K–V | 0.02 |
| K–K | 0.00 |

Its maxima above 0.6 that lie over 0.45 Å from every nucleus mark bonding pairs, lone pairs, or the closed outer shell of an anion or a cation. One this close to a heavy atom can lie inside its core. In a void with almost no density the function is unreliable. Those over 0.5 Å beyond the nearest atom's covalent radius aren't listed. This is the highest beside each site.

| Nearest site | ELF | Fractional position | Distance (Å) | Next nearest | Its distance (Å) |
| --- | --- | --- | --- | --- | --- |
| K8 | 0.88 | 0.417 0.667 0.611 | 0.68 | O11 | 2.41 |
| K4 | 0.88 | 0.417 0.944 0.528 | 0.68 | O8 | 2.35 |
| O20 | 0.88 | 0.139 0.472 0.630 | 0.61 | K8 | 2.12 |
| K3 | 0.88 | 0.000 0.056 0.324 | 0.68 | O2 | 2.22 |
| K7 | 0.88 | 0.500 0.500 0.315 | 0.67 | O14 | 2.25 |
| K5 | 0.88 | 0.583 0.444 0.852 | 0.66 | O4 | 2.39 |
| O3 | 0.88 | 0.167 0.889 0.620 | 0.63 | V1 | 2.22 |
| K1 | 0.88 | 0.000 0.028 0.917 | 0.67 | O21 | 2.26 |
| K6 | 0.88 | 0.583 0.583 0.120 | 0.67 | O18 | 2.35 |
| K2 | 0.88 | 0.083 0.083 0.111 | 0.67 | O1 | 2.34 |
| O7 | 0.87 | 0.444 0.972 0.380 | 0.57 | K4 | 2.11 |
| Nb1 | 0.87 | 0.556 0.972 0.250 | 0.53 | O14 | 1.62 |
| O15 | 0.87 | 0.750 0.833 0.500 | 0.58 | V2 | 2.20 |
| O11 | 0.87 | 0.306 0.639 0.500 | 0.56 | V2 | 2.15 |
| Nb2 | 0.87 | 0.972 0.556 0.259 | 0.55 | O14 | 1.78 |
| O8 | 0.86 | 0.583 0.972 0.620 | 0.59 | V1 | 2.09 |
| O24 | 0.86 | 0.889 0.167 0.769 | 0.61 | Sb2 | 2.13 |
| Ta1 | 0.86 | 0.556 0.083 0.769 | 0.47 | O24 | 1.72 |
| O6 | 0.86 | 0.583 0.944 0.120 | 0.60 | Nb1 | 2.12 |
| O23 | 0.86 | 0.806 0.194 0.500 | 0.60 | V2 | 2.10 |
| O16 | 0.86 | 0.694 0.694 0.778 | 0.57 | Ta1 | 1.99 |
| Ta2 | 0.86 | 0.056 0.500 0.019 | 0.47 | O18 | 1.64 |
| O12 | 0.86 | 0.250 0.861 0.750 | 0.60 | Ta1 | 1.81 |
| O17 | 0.85 | 0.083 0.417 0.889 | 0.62 | Ta2 | 1.89 |
| O5 | 0.85 | 0.583 0.917 0.870 | 0.62 | Ta1 | 1.90 |
| O9 | 0.85 | 0.194 0.806 0.972 | 0.60 | Ta2 | 2.01 |
| O4 | 0.85 | 0.389 0.333 0.778 | 0.61 | Ta1 | 2.02 |
| O1 | 0.85 | 0.194 0.222 0.972 | 0.59 | Ta2 | 1.93 |
| O21 | 0.85 | 0.833 0.222 0.972 | 0.60 | Ta2 | 1.94 |
| O13 | 0.85 | 0.833 0.806 0.972 | 0.62 | Ta2 | 2.00 |
| O19 | 0.85 | 0.056 0.417 0.361 | 0.62 | V2 | 1.90 |
| O10 | 0.85 | 0.306 0.806 0.241 | 0.59 | Nb1 | 1.53 |
| O14 | 0.85 | 0.639 0.778 0.250 | 0.57 | Nb1 | 1.63 |
| O2 | 0.85 | 0.167 0.278 0.204 | 0.61 | Nb2 | 1.72 |
| O22 | 0.85 | 0.778 0.278 0.204 | 0.59 | Nb2 | 1.82 |
| O18 | 0.84 | 0.972 0.611 0.120 | 0.60 | Nb2 | 1.93 |
| V2 | 0.83 | 0.889 0.500 0.454 | 0.48 | O19 | 1.59 |
| V1 | 0.82 | 0.833 0.250 0.630 | 0.54 | O20 | 1.68 |

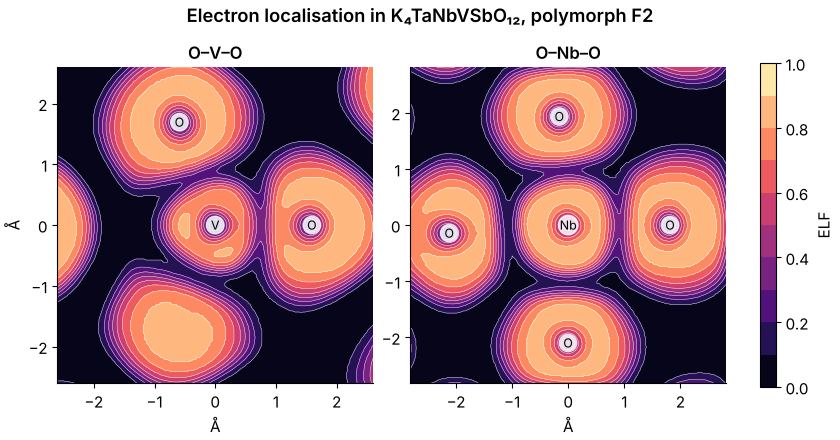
Ordering F2-1 (P1). The electron localisation function of the valence electrons in planes through O–V–O and O–Nb–O. Atoms within 0.35 Å of a plane are labelled, and values inside their cores mean nothing. Any specks or ragged edges where the density is low are numerical noise.

VASP averages an electron's electrostatic energy in the smooth density over a small sphere round each nucleus. Between atoms of one element, a lower energy tends to bind the core electrons more tightly. It isn't a core level, which also feels exchange and correlation, and the true shape of the atom's own shells inside its sphere. So calculated core levels can split by more or less. These are VASP's values in eV, with the atoms in order of atomic number.

```
 average (electrostatic) potential at core
       1-118.5111       2-118.3160       3-119.3193       4-118.4968       5-118.7385
       6-117.9516       7-118.0196       8-118.8808       9-118.4803      10-118.3835
      11-118.5222      12-118.8930      13-118.5103      14-118.3129      15-118.5456
      16-118.2821      17-118.6638      18-118.6702      19-118.7126      20-118.7677
      21-118.4822      22-118.2920      23-119.2094      24-118.8482      25 -79.6301
      26 -79.4899      27 -80.0026      28 -80.1461      29 -79.5463      30 -79.5111
      31 -79.7439      32 -80.2142      33-103.0742      34-102.3970      35-110.5721
      36-110.9433      37 -87.9439      38 -88.0478      39 -96.3345      40 -96.2922
```

| Site | Energy at the core (eV) | Below the element's mean (eV) | Madelung potential of the Bader charges (V) | Of the nominal charges (V) |
| --- | --- | --- | --- | --- |
| K1 | -79.630 | -0.16 | -8.43 | -10.39 |
| K2 | -79.490 | -0.30 | -8.73 | -10.90 |
| K3 | -80.003 | +0.22 | -8.69 | -12.37 |
| K4 | -80.146 | +0.36 | -9.65 | -15.65 |
| K5 | -79.546 | -0.24 | -8.48 | -10.54 |
| K6 | -79.511 | -0.27 | -8.68 | -10.83 |
| K7 | -79.744 | -0.04 | -8.83 | -12.82 |
| K8 | -80.214 | +0.43 | -9.10 | -13.05 |
| Ta1 | -96.335 | +0.02 | -30.95 | -50.52 |
| Ta2 | -96.292 | -0.02 | -31.27 | -50.76 |
| Nb1 | -110.572 | -0.19 | -30.19 | -52.23 |
| Nb2 | -110.943 | +0.19 | -30.07 | -51.30 |
| V1 | -103.074 | +0.34 | -25.62 | -53.09 |
| V2 | -102.397 | -0.34 | -25.91 | -54.75 |
| Sb1 | -87.944 | -0.05 | -32.02 | -50.66 |
| Sb2 | -88.048 | +0.05 | -31.75 | -50.39 |
| O1 | -118.511 | -0.06 | +16.50 | +26.67 |
| O2 | -118.316 | -0.26 | +15.31 | +25.78 |
| O3 | -119.319 | +0.74 | +8.97 | +22.82 |
| O4 | -118.497 | -0.08 | +16.02 | +26.31 |
| O5 | -118.739 | +0.16 | +16.58 | +26.96 |
| O6 | -117.952 | -0.62 | +15.91 | +25.62 |
| O7 | -118.020 | -0.56 | +12.89 | +20.49 |
| O8 | -118.881 | +0.31 | +14.23 | +26.45 |
| O9 | -118.480 | -0.10 | +16.46 | +26.53 |
| O10 | -118.383 | -0.19 | +15.15 | +25.49 |
| O11 | -118.522 | -0.05 | +11.41 | +22.46 |
| O12 | -118.893 | +0.32 | +16.15 | +25.78 |
| O13 | -118.510 | -0.07 | +16.51 | +26.69 |
| O14 | -118.313 | -0.26 | +15.29 | +25.50 |
| O15 | -118.546 | -0.03 | +10.74 | +22.26 |
| O16 | -118.282 | -0.29 | +16.09 | +26.14 |
| O17 | -118.664 | +0.09 | +16.86 | +27.17 |
| O18 | -118.670 | +0.09 | +15.84 | +26.86 |
| O19 | -118.713 | +0.14 | +14.62 | +26.87 |
| O20 | -118.768 | +0.19 | +14.46 | +27.09 |
| O21 | -118.482 | -0.09 | +16.43 | +26.54 |
| O22 | -118.292 | -0.28 | +15.31 | +25.63 |
| O23 | -119.209 | +0.63 | +14.14 | +28.68 |
| O24 | -118.848 | +0.27 | +17.05 | +29.76 |

The Madelung potentials are Ewald sums over point charges at the other nuclei. A higher one binds electrons more tightly, but it leaves out the atom's own charge and the shapes of its neighbours, so it need not follow small shifts. Their energy, E = ½ Σ qV, is -14.55 eV per atom with the Bader charges and -42.58 with the nominal ones.

### Ordering F2-8 (P1)

The cell has 40 atoms, and these vectors in Å, which fix the axes x, y and z and all fractional coordinates: a₁ = (5.6235, 0.0066, -0.0014); a₂ = (-0.0322, 5.6377, 0.0065); a₃ = (-0.7860, -0.1433, 16.7369). The density is that of r²SCAN+rVV10 in VASP at 600 eV, on a 3×3×1 mesh of k-points, and is tabulated on a grid of 90×90×240 points.

```
       N       E                     dE             d eps       ncg     rms          rms(c)
DAV:   1    -0.544219654370E+03   -0.54422E+03   -0.18965E+01  3720   0.369E+01    0.665E+01
DAV:   2    -0.542234785616E+03    0.19849E+01   -0.11666E+01  3896   0.580E+01    0.381E+01
DAV:   3    -0.547837782940E+03   -0.56030E+01   -0.11667E+01  3816   0.514E+01    0.313E+01
DAV:   4    -0.541219316684E+03    0.66185E+01   -0.96203E+00  3536   0.793E+01    0.986E+00
DAV:   5    -0.540181673414E+03    0.10376E+01   -0.25616E+00  3912   0.145E+01    0.443E+00
DAV:   6    -0.540070458877E+03    0.11121E+00   -0.37692E-01  3928   0.539E+00    0.313E+00
DAV:   7    -0.540025780367E+03    0.44679E-01   -0.79846E-02  3992   0.306E+00    0.193E+00
DAV:   8    -0.540012048361E+03    0.13732E-01   -0.30996E-02  3880   0.195E+00    0.109E+00
DAV:   9    -0.540007578579E+03    0.44698E-02   -0.32444E-02  3968   0.195E+00    0.397E-01
DAV:  10    -0.540007443875E+03    0.13470E-03   -0.84584E-03  3656   0.797E-01    0.332E-01
DAV:  11    -0.540007540975E+03   -0.97101E-04   -0.13554E-03  3552   0.239E-01    0.337E-01
DAV:  12    -0.540007579109E+03   -0.38134E-04   -0.21787E-04  2904   0.121E-01    0.355E-01
DAV:  13    -0.540007511175E+03    0.67934E-04   -0.23029E-04  3048   0.151E-01    0.315E-01
DAV:  14    -0.540007334770E+03    0.17641E-03   -0.54367E-04  3328   0.277E-01    0.179E-01
DAV:  15    -0.540007321886E+03    0.12884E-04   -0.15348E-04  3200   0.104E-01    0.123E-01
DAV:  16    -0.540007299459E+03    0.22427E-04   -0.15532E-05  1672   0.492E-02    0.912E-02
DAV:  17    -0.540007273808E+03    0.25651E-04   -0.18261E-04  2984   0.936E-02    0.319E-02
DAV:  18    -0.540007274417E+03   -0.60854E-06   -0.23157E-05  1768   0.684E-02
   1 F= -.54000727E+03 E0= -.54000727E+03  d E =-.749962E-28
```

This is critic2's table, with the atoms in order of atomic number. Volumes are in bohr³, each of 0.14818 Å³. The last column has the valence electrons in each basin, and the columns cp, ncp and mult, which label the sites, aren't used. Nor are Pop and Lap, the sums of the whole density and its Laplacian, which the cusps spoil.

```
* Integrated atomic properties
# Integrable properties 1 to 4
# Id   cp   ncp   Name  Z   mult     Volume            Pop             Lap          electrons
  1    1    1      O    8   --   8.79168440E+01  9.32588080E+00  6.94470968E-02  7.29532861E+00
  2    2    2      O    8   --   8.80292170E+01  9.35043152E+00  9.07624053E-03  7.28248295E+00
  3    3    3      O    8   --   1.01758704E+02  8.76401701E+00 -9.78181459E-02  6.80529436E+00
  4    4    4      O    8   --   9.13146586E+01  9.34199114E+00 -4.00106896E-04  7.21005757E+00
  5    5    5      O    8   --   8.67098817E+01  9.30010279E+00  8.62187061E-01  7.27373786E+00
  6    6    6      O    8   --   8.99694848E+01  9.27839328E+00  2.33282999E-02  7.30508434E+00
  7    7    7      O    8   --   1.05128338E+02  9.22151921E+00 -8.28332130E-01  7.14985977E+00
  8    8    8      O    8   --   9.19022967E+01  9.14753787E+00 -1.02882354E+00  7.16337086E+00
  9    9    9      O    8   --   8.75387757E+01  9.30595361E+00 -4.10619893E-02  7.29277778E+00
  10   10   10     O    8   --   8.88136258E+01  9.30192076E+00 -7.35311110E-02  7.29142619E+00
  11   11   11     O    8   --   1.11677351E+02  9.03191445E+00  1.51598031E-01  7.02181737E+00
  12   12   12     O    8   --   8.91264398E+01  9.19124783E+00  1.40207803E-03  7.21339524E+00
  13   13   13     O    8   --   8.73116007E+01  9.31515492E+00  1.41019049E-02  7.29257379E+00
  14   14   14     O    8   --   8.86782787E+01  9.28564295E+00  1.74563006E-02  7.29886346E+00
  15   15   15     O    8   --   1.09222863E+02  8.99292956E+00 -6.27771006E-02  6.98403439E+00
  16   16   16     O    8   --   9.17133440E+01  9.19930909E+00  1.39079885E-01  7.19151722E+00
  17   17   17     O    8   --   8.63234999E+01  9.25901057E+00  5.42366162E-01  7.23721467E+00
  18   18   18     O    8   --   8.64723746E+01  9.25799464E+00  2.24725489E+00  7.28352349E+00
  19   19   19     O    8   --   9.54056559E+01  9.19653362E+00 -1.73606479E+00  7.23101400E+00
  20   20   20     O    8   --   9.25916652E+01  9.10248818E+00 -5.74889872E-02  7.11057154E+00
  21   21   21     O    8   --   8.69461897E+01  9.27819235E+00  1.27401568E-02  7.28945221E+00
  22   22   22     O    8   --   8.74772654E+01  9.30569759E+00 -8.36174886E-02  7.28554331E+00
  23   23   23     O    8   --   1.05998873E+02  9.33405439E+00  8.37148860E-02  7.14729458E+00
  24   24   24     O    8   --   8.45550579E+01  9.28928714E+00  9.01413908E-02  7.26005455E+00
  25   25   25     K    19  --   1.03635885E+02  1.89365996E+01 -1.22100110E-01  8.17022548E+00
  26   26   26     K    19  --   1.04748080E+02  1.80023943E+01 -4.51390574E-02  8.16904756E+00
  27   27   27     K    19  --   1.16824710E+02  1.77567230E+01  6.39487755E-02  8.16023807E+00
  28   28   28     K    19  --   1.24753093E+02  1.78538379E+01  3.20036877E-01  8.13600319E+00
  29   29   29     K    19  --   1.03091418E+02  1.80195901E+01 -2.73160009E-01  8.17166313E+00
  30   30   30     K    19  --   1.04788249E+02  1.76832576E+01  1.37664072E-02  8.16924095E+00
  31   31   31     K    19  --   1.13467514E+02  1.82894022E+01 -1.30896396E-01  8.16648185E+00
  32   32   32     K    19  --   1.19186690E+02  1.78860347E+01 -2.33990235E-02  8.13691440E+00
  33   33   33     V    23  --   4.79780998E+01  2.08658748E+01 -3.05357871E-01  1.07645408E+01
  34   34   34     V    23  --   5.23700516E+01  2.04192756E+01  3.25488073E-01  1.08226081E+01
  35   35   35     Nb   41  --   6.16459795E+01  3.67359933E+01  7.46832522E-01  1.01607946E+01
  36   36   36     Nb   41  --   6.20735627E+01  3.80029699E+01 -3.09657551E-01  1.01508681E+01
  37   37   37     Sb   51  --   5.97960579E+01  4.61151239E+01  2.40981831E-01  1.19110941E+01
  38   38   38     Sb   51  --   5.97709825E+01  4.85780924E+01  1.62499066E-01  1.19109335E+01
  39   39   39     Ta   73  --   6.25858918E+01  6.63438529E+01 -1.60325140E-01  1.00559382E+01
  40   40   40     Ta   73  --   6.14957328E+01  6.55527601E+01 -7.57497380E-01  1.00271158E+01
------------------------------------------------------------------------------------------------
  Sum                            3.58079428E+03  7.08418988E+02 -5.45370415E-11  3.23999998E+02
```

critic2 took 7.9 s, reading the grids included, with 16 threads (Intel(R) Xeon(R) Processor).

The basins hold 324.000 of the cell's 324 valence electrons, and fill 530.62 of its 530.62 Å³. An atom's charge is the valence count that the calculation gives it, less the electrons N in its basin. Its radius is that of a sphere of the basin's volume.

| Site | Atoms | Fractional position | Valence | N | Charge (e) | Volume (Å³) | Radius (Å) |
| --- | --- | --- | --- | --- | --- | --- | --- |
| K1 | 1 | 0.975 0.986 0.879 | 9 | 8.170 | +0.830 | 15.36 | 1.54 |
| K2 | 1 | 0.007 0.997 0.117 | 9 | 8.169 | +0.831 | 15.52 | 1.55 |
| K3 | 1 | 0.049 0.006 0.358 | 9 | 8.160 | +0.840 | 17.31 | 1.60 |
| K4 | 1 | 0.591 0.963 0.503 | 9 | 8.136 | +0.864 | 18.49 | 1.64 |
| K5 | 1 | 0.476 0.487 0.881 | 9 | 8.172 | +0.828 | 15.28 | 1.54 |
| K6 | 1 | 0.506 0.496 0.117 | 9 | 8.169 | +0.831 | 15.53 | 1.55 |
| K7 | 1 | 0.529 0.491 0.354 | 9 | 8.166 | +0.834 | 16.81 | 1.59 |
| K8 | 1 | 0.498 0.422 0.618 | 9 | 8.137 | +0.863 | 17.66 | 1.62 |
| Ta1 | 1 | 0.472 0.974 0.762 | 13 | 10.056 | +2.944 | 9.27 | 1.30 |
| Ta2 | 1 | 0.991 0.494 0.999 | 13 | 10.027 | +2.973 | 9.11 | 1.30 |
| Nb1 | 1 | 0.526 0.996 0.241 | 13 | 10.161 | +2.839 | 9.13 | 1.30 |
| Nb2 | 1 | 0.966 0.466 0.761 | 13 | 10.151 | +2.849 | 9.20 | 1.30 |
| V1 | 1 | 0.101 0.827 0.629 | 13 | 10.764 | +2.236 | 7.11 | 1.19 |
| V2 | 1 | 0.040 0.489 0.465 | 13 | 10.823 | +2.177 | 7.76 | 1.23 |
| Sb1 | 1 | 0.490 0.994 0.999 | 15 | 11.911 | +3.089 | 8.86 | 1.28 |
| Sb2 | 1 | 0.023 0.500 0.235 | 15 | 11.911 | +3.089 | 8.86 | 1.28 |
| O1 | 1 | 0.741 0.743 0.995 | 6 | 7.295 | -1.295 | 13.03 | 1.46 |
| O2 | 1 | 0.776 0.747 0.233 | 6 | 7.282 | -1.282 | 13.04 | 1.46 |
| O3 | 1 | 0.906 0.032 0.623 | 6 | 6.805 | -0.805 | 15.08 | 1.53 |
| O4 | 1 | 0.679 0.721 0.763 | 6 | 7.210 | -1.210 | 13.53 | 1.48 |
| O5 | 1 | 0.464 0.988 0.878 | 6 | 7.274 | -1.274 | 12.85 | 1.45 |
| O6 | 1 | 0.508 0.002 0.114 | 6 | 7.305 | -1.305 | 13.33 | 1.47 |
| O7 | 1 | 0.544 0.988 0.349 | 6 | 7.150 | -1.150 | 15.58 | 1.55 |
| O8 | 1 | 0.396 0.956 0.643 | 6 | 7.163 | -1.163 | 13.62 | 1.48 |
| O9 | 1 | 0.741 0.245 0.993 | 6 | 7.293 | -1.293 | 12.97 | 1.46 |
| O10 | 1 | 0.776 0.254 0.239 | 6 | 7.291 | -1.291 | 13.16 | 1.46 |
| O11 | 1 | 0.763 0.425 0.487 | 6 | 7.022 | -1.022 | 16.55 | 1.58 |
| O12 | 1 | 0.713 0.230 0.757 | 6 | 7.213 | -1.213 | 13.21 | 1.47 |
| O13 | 1 | 0.237 0.245 0.995 | 6 | 7.293 | -1.293 | 12.94 | 1.46 |
| O14 | 1 | 0.269 0.253 0.239 | 6 | 7.299 | -1.299 | 13.14 | 1.46 |
| O15 | 1 | 0.221 0.267 0.486 | 6 | 6.984 | -0.984 | 16.19 | 1.57 |
| O16 | 1 | 0.226 0.267 0.759 | 6 | 7.191 | -1.191 | 13.59 | 1.48 |
| O17 | 1 | 0.980 0.499 0.876 | 6 | 7.237 | -1.237 | 12.79 | 1.45 |
| O18 | 1 | 0.005 0.492 0.115 | 6 | 7.284 | -1.284 | 12.81 | 1.45 |
| O19 | 1 | 0.038 0.530 0.359 | 6 | 7.231 | -1.231 | 14.14 | 1.50 |
| O20 | 1 | 0.959 0.548 0.645 | 6 | 7.111 | -1.111 | 13.72 | 1.49 |
| O21 | 1 | 0.239 0.742 0.997 | 6 | 7.290 | -1.290 | 12.88 | 1.45 |
| O22 | 1 | 0.269 0.747 0.234 | 6 | 7.285 | -1.285 | 12.96 | 1.46 |
| O23 | 1 | 0.145 0.745 0.521 | 6 | 7.147 | -1.147 | 15.71 | 1.55 |
| O24 | 1 | 0.169 0.781 0.751 | 6 | 7.260 | -1.260 | 12.53 | 1.44 |

For an error bar the charges were found again in r²SCAN with lighter settings: 500 eV, a 2×2×1 mesh, a grid of 72×72×200 points and no rVV10.

```
* Integrated atomic properties
# Integrable properties 1 to 4
# Id   cp   ncp   Name  Z   mult     Volume            Pop             Lap          electrons
  1    1    1      O    8   --   8.77741123E+01  9.26635603E+00  5.05721508E-02  7.29704058E+00
  2    2    2      O    8   --   8.79025833E+01  9.27540815E+00  7.99829034E-02  7.28413852E+00
  3    3    3      O    8   --   1.01651944E+02  8.73219518E+00 -5.19921218E-02  6.80010078E+00
  4    4    4      O    8   --   9.11258960E+01  9.20035563E+00  2.81484217E-01  7.20897871E+00
  5    5    5      O    8   --   8.68039704E+01  9.21412430E+00  3.49704004E+00  7.27391025E+00
  6    6    6      O    8   --   9.00936622E+01  9.30991836E+00 -1.48087812E+00  7.30618122E+00
  7    7    7      O    8   --   1.05097919E+02  9.29792333E+00 -6.89088647E-01  7.14748863E+00
  8    8    8      O    8   --   9.18856503E+01  9.09150793E+00  2.42708467E+00  7.16087476E+00
  9    9    9      O    8   --   8.73827208E+01  9.20462018E+00  9.15778168E-04  7.29414223E+00
  10   10   10     O    8   --   8.86452374E+01  9.31111674E+00  1.07079911E-01  7.29302467E+00
  11   11   11     O    8   --   1.11519600E+02  8.94482194E+00 -1.24350279E+00  7.01725534E+00
  12   12   12     O    8   --   8.89899243E+01  9.13072973E+00  2.65873224E-02  7.21131467E+00
  13   13   13     O    8   --   8.71430091E+01  9.35236824E+00  5.92517293E-02  7.29361722E+00
  14   14   14     O    8   --   8.85113415E+01  9.27783015E+00  6.12282451E-02  7.30134218E+00
  15   15   15     O    8   --   1.09066207E+02  9.07370576E+00  1.67409450E-01  6.97886603E+00
  16   16   16     O    8   --   9.15317841E+01  9.23868104E+00 -8.71571827E-02  7.18940258E+00
  17   17   17     O    8   --   8.64045439E+01  9.21600928E+00  8.33912072E-01  7.23685541E+00
  18   18   18     O    8   --   8.65625659E+01  9.26202684E+00  8.72311135E-01  7.28179357E+00
  19   19   19     O    8   --   9.54609700E+01  9.34089828E+00  1.71266933E+00  7.22812062E+00
  20   20   20     O    8   --   9.25734409E+01  9.13976887E+00  4.32813682E-01  7.10793179E+00
  21   21   21     O    8   --   8.67848787E+01  9.22683822E+00  2.85624024E-02  7.29054611E+00
  22   22   22     O    8   --   8.73410616E+01  9.26700419E+00  1.17393647E-01  7.28767862E+00
  23   23   23     O    8   --   1.05933006E+02  9.09343629E+00  2.88317432E-01  7.14326226E+00
  24   24   24     O    8   --   8.44561947E+01  9.37292609E+00 -1.53919386E-01  7.25899280E+00
  25   25   25     K    19  --   1.03663871E+02  1.96846585E+01 -7.49706083E-01  8.16927541E+00
  26   26   26     K    19  --   1.04779207E+02  1.71836219E+01 -9.70005522E-02  8.16802159E+00
  27   27   27     K    19  --   1.16844841E+02  1.70852147E+01  2.36634118E-02  8.15901288E+00
  28   28   28     K    19  --   1.24867756E+02  1.70849875E+01 -8.23681073E-03  8.13554813E+00
  29   29   29     K    19  --   1.03162426E+02  1.90039823E+01 -5.53706810E-01  8.17125318E+00
  30   30   30     K    19  --   1.04808336E+02  1.70834692E+01 -1.14387594E-01  8.16808015E+00
  31   31   31     K    19  --   1.13475702E+02  1.79671601E+01 -5.47643944E-01  8.16531357E+00
  32   32   32     K    19  --   1.19171907E+02  1.75762469E+01 -1.56222066E-01  8.13551333E+00
  33   33   33     V    23  --   4.82169114E+01  1.99789440E+01 -1.32459076E-01  1.07773376E+01
  34   34   34     V    23  --   5.27514924E+01  2.46046404E+01  8.05405839E-01  1.08392762E+01
  35   35   35     Nb   41  --   6.17555549E+01  3.73397820E+01  1.28003561E+00  1.01580710E+01
  36   36   36     Nb   41  --   6.22562144E+01  3.63725610E+01 -1.34021981E+00  1.01546169E+01
  37   37   37     Sb   51  --   5.99543454E+01  4.53417641E+01 -7.93848448E-02  1.19088178E+01
  38   38   38     Sb   51  --   5.99506029E+01  4.76008821E+01 -2.21227347E+00  1.19103348E+01
  39   39   39     Ta   73  --   6.28120933E+01  7.10314775E+01 -3.57465365E+00  1.00596052E+01
  40   40   40     Ta   73  --   6.16807979E+01  6.33685544E+01  1.18711981E-01  1.00270671E+01
------------------------------------------------------------------------------------------------
  Sum                            3.58079428E+03  7.09148517E+02 -2.71776490E-11  3.24000004E+02
```

critic2 took 2.2 s, reading the grids included, with 16 threads (AMD EPYC).

Then they were found with those settings in the hybrid HSE06.

```
       N       E                     dE             d eps       ncg     rms          rms(c)
DAV:   1    -0.382321469362E+03   -0.38232E+03   -0.68018E+00  2524   0.196E+01    0.800E+01
DAV:   2    -0.382326191182E+03   -0.47218E-02   -0.97100E-01  2840   0.886E+00    0.995E+01
DAV:   3    -0.382336624461E+03   -0.10433E-01   -0.28909E-01  2780   0.513E+00    0.981E+01
DAV:   4    -0.382334128671E+03    0.24958E-02   -0.89088E-02  2508   0.305E+00    0.889E+01
DAV:   5    -0.382334909843E+03   -0.78117E-03   -0.49289E-02  2348   0.186E+00    0.799E+01
DAV:   6    -0.382337269874E+03   -0.23600E-02   -0.21813E-02  2144   0.150E+00    0.691E+01
DAV:   7    -0.382338456648E+03   -0.11868E-02   -0.10818E-02  1476   0.107E+00    0.586E+01
DAV:   8    -0.382339564429E+03   -0.11078E-02   -0.73203E-03  1340   0.842E-01    0.490E+01
DAV:   9    -0.382340413500E+03   -0.84907E-03   -0.51483E-03  1212   0.785E-01    0.403E+01
DAV:  10    -0.382341017232E+03   -0.60373E-03   -0.33278E-03  1064   0.679E-01    0.321E+01
DAV:  11    -0.382341450801E+03   -0.43357E-03   -0.25243E-03  1016   0.662E-01    0.257E+01
DAV:  12    -0.382341777782E+03   -0.32698E-03   -0.20434E-03  1008   0.601E-01    0.206E+01
DAV:  13    -0.382342026083E+03   -0.24830E-03   -0.17035E-03   988   0.616E-01    0.168E+01
DAV:  14    -0.382342219331E+03   -0.19325E-03   -0.14302E-03   960   0.547E-01
   1 F= -.38234222E+03 E0= -.38234222E+03  d E =-.161027E-49
```

```
* Integrated atomic properties
# Integrable properties 1 to 4
# Id   cp   ncp   Name  Z   mult     Volume            Pop             Lap          electrons
  1    1    1      O    8   --   8.78952511E+01  9.27854600E+00  4.97766929E-02  7.30867543E+00
  2    2    2      O    8   --   8.80430956E+01  9.28992421E+00  8.56430200E-02  7.29797869E+00
  3    3    3      O    8   --   1.01611059E+02  8.73922092E+00 -6.58041778E-02  6.80850437E+00
  4    4    4      O    8   --   9.12982746E+01  9.21905994E+00  3.03882765E-01  7.22776926E+00
  5    5    5      O    8   --   8.69412724E+01  9.22767328E+00  3.53640279E+00  7.28733138E+00
  6    6    6      O    8   --   9.02390015E+01  9.32357379E+00 -1.46765093E+00  7.31920299E+00
  7    7    7      O    8   --   1.05287970E+02  9.31665701E+00 -7.81961161E-01  7.16560814E+00
  8    8    8      O    8   --   9.20703136E+01  9.11551667E+00  2.43055952E+00  7.18521959E+00
  9    9    9      O    8   --   8.74954711E+01  9.21680002E+00  1.62648226E-03  7.30572896E+00
  10   10   10     O    8   --   8.87766807E+01  9.32512935E+00  1.13220124E-01  7.30636356E+00
  11   11   11     O    8   --   1.11621507E+02  8.96087676E+00 -1.28215938E+00  7.03391239E+00
  12   12   12     O    8   --   8.92630547E+01  9.15353347E+00  2.45584368E-02  7.23400227E+00
  13   13   13     O    8   --   8.72640881E+01  9.36463737E+00  5.72704451E-02  7.30537622E+00
  14   14   14     O    8   --   8.86527018E+01  9.29188771E+00  6.10220608E-02  7.31470870E+00
  15   15   15     O    8   --   1.09186258E+02  9.08878145E+00  1.66023850E-01  6.99460505E+00
  16   16   16     O    8   --   9.17411006E+01  9.25926767E+00 -9.40562469E-02  7.20998940E+00
  17   17   17     O    8   --   8.66533663E+01  9.23814111E+00  8.26529890E-01  7.25865634E+00
  18   18   18     O    8   --   8.66873436E+01  9.27464407E+00  8.20972219E-01  7.29371843E+00
  19   19   19     O    8   --   9.56523138E+01  9.36048090E+00  1.90197488E+00  7.24766399E+00
  20   20   20     O    8   --   9.27883686E+01  9.16758446E+00  5.01970132E-01  7.13607434E+00
  21   21   21     O    8   --   8.68982881E+01  9.23899762E+00  2.91077661E-02  7.30215261E+00
  22   22   22     O    8   --   8.74773890E+01  9.28131667E+00  1.13711454E-01  7.30132176E+00
  23   23   23     O    8   --   1.06153453E+02  9.12168059E+00  2.51817323E-01  7.17175044E+00
  24   24   24     O    8   --   8.45701984E+01  9.39483277E+00 -1.78873935E-01  7.28099496E+00
  25   25   25     K    19  --   1.03476109E+02  1.96805756E+01 -7.33435720E-01  8.16505254E+00
  26   26   26     K    19  --   1.04644302E+02  1.71786593E+01 -9.51923030E-02  8.16264853E+00
  27   27   27     K    19  --   1.16748763E+02  1.70809586E+01  2.51413521E-02  8.15500178E+00
  28   28   28     K    19  --   1.24914379E+02  1.70810677E+01  1.37128814E-02  8.13288589E+00
  29   29   29     K    19  --   1.02969988E+02  1.89998144E+01 -5.40632711E-01  8.16701669E+00
  30   30   30     K    19  --   1.04674286E+02  1.70785147E+01 -1.10340391E-01  8.16271885E+00
  31   31   31     K    19  --   1.13352141E+02  1.79625353E+01 -5.45166600E-01  8.16089041E+00
  32   32   32     K    19  --   1.19132108E+02  1.75730888E+01 -1.50259288E-01  8.13328241E+00
  33   33   33     V    23  --   4.78845983E+01  1.99158135E+01 -1.13292769E-01  1.07139511E+01
  34   34   34     V    23  --   5.23724192E+01  2.45439849E+01  7.09907100E-01  1.07782535E+01
  35   35   35     Nb   41  --   6.12566986E+01  3.72787787E+01  1.32062358E+00  1.00971778E+01
  36   36   36     Nb   41  --   6.16932023E+01  3.63073983E+01 -1.35980050E+00  1.00905508E+01
  37   37   37     Sb   51  --   5.97696304E+01  4.53288708E+01 -9.21505152E-02  1.18962081E+01
  38   38   38     Sb   51  --   5.97522167E+01  4.75876214E+01 -2.23247212E+00  1.18972973E+01
  39   39   39     Ta   73  --   6.24913981E+01  7.09825790E+01 -3.62180939E+00  1.00113034E+01
  40   40   40     Ta   73  --   6.13942237E+01  6.33198722E+01  1.19603360E-01  9.97845587E+00
------------------------------------------------------------------------------------------------
  Sum                            3.58079428E+03  7.09148897E+02 -2.10178264E-11  3.24000004E+02
```

The error bar is the root of the sum of the squares of the two changes in each element's mean. It covers the settings and the choice between these two functionals, and not the choice of how to divide space.

| Element | First run (e) | Lighter settings (e) | HSE06 (e) | ± |
| --- | --- | --- | --- | --- |
| K | +0.840 | +0.841 | +0.845 | 0.004 |
| Ta | +2.958 | +2.957 | +3.005 | 0.048 |
| Nb | +2.844 | +2.844 | +2.906 | 0.062 |
| V | +2.206 | +2.192 | +2.254 | 0.064 |
| Sb | +3.089 | +3.090 | +3.103 | 0.013 |
| O | -1.205 | -1.204 | -1.221 | 0.017 |

Hirshfeld's rule divides space otherwise. It shares the density at each point among the atoms in proportion to their free, neutral densities, and usually gives smaller charges. Here it was applied to the smooth valence density of the first run.

```
* Integrated atomic properties
# Integrable properties 1 to 4
# Id   cp   ncp   Name  Z   mult     Volume            Pop             Lap          electrons
  1    1    1      O    8   --   5.48907627E+01  8.36267421E+00 -2.57133888E+00  6.32439249E+00
  2    2    2      O    8   --   5.57626225E+01  8.42509326E+00 -2.53484215E+00  6.35320626E+00
  3    3    3      O    8   --   6.72562392E+01  8.18149765E+00 -1.57992826E+00  6.22489461E+00
  4    4    4      O    8   --   5.69449389E+01  8.47066669E+00 -2.37548925E+00  6.33033233E+00
  5    5    5      O    8   --   5.45941525E+01  8.34765098E+00 -2.55657693E+00  6.31284054E+00
  6    6    6      O    8   --   5.70139953E+01  8.35279695E+00 -2.49715269E+00  6.37534326E+00
  7    7    7      O    8   --   6.65966794E+01  8.47977554E+00 -2.10959030E+00  6.40691999E+00
  8    8    8      O    8   --   5.81426088E+01  8.30931332E+00 -2.24162379E+00  6.32267220E+00
  9    9    9      O    8   --   5.46758263E+01  8.34246084E+00 -2.57001070E+00  6.32129094E+00
  10   10   10     O    8   --   5.59602055E+01  8.37054954E+00 -2.53501115E+00  6.35610217E+00
  11   11   11     O    8   --   6.81271597E+01  8.33993976E+00 -1.83377271E+00  6.33199821E+00
  12   12   12     O    8   --   5.63002884E+01  8.31651678E+00 -2.42804991E+00  6.33338821E+00
  13   13   13     O    8   --   5.46892999E+01  8.35367777E+00 -2.56649554E+00  6.32319719E+00
  14   14   14     O    8   --   5.60767060E+01  8.35581239E+00 -2.52430666E+00  6.36530956E+00
  15   15   15     O    8   --   6.82611463E+01  8.31719051E+00 -1.80629674E+00  6.31049826E+00
  16   16   16     O    8   --   5.74542341E+01  8.34633429E+00 -2.41685018E+00  6.33530676E+00
  17   17   17     O    8   --   5.55947406E+01  8.38145335E+00 -2.46722553E+00  6.35572941E+00
  18   18   18     O    8   --   5.44078231E+01  8.29542738E+00 -2.57634650E+00  6.31218751E+00
  19   19   19     O    8   --   5.72310421E+01  8.28520346E+00 -2.42115416E+00  6.31924025E+00
  20   20   20     O    8   --   5.87814200E+01  8.31412948E+00 -2.18961740E+00  6.32357525E+00
  21   21   21     O    8   --   5.44809553E+01  8.31554385E+00 -2.56519013E+00  6.31853385E+00
  22   22   22     O    8   --   5.55753276E+01  8.37896005E+00 -2.53093947E+00  6.35482078E+00
  23   23   23     O    8   --   6.09021799E+01  8.48487406E+00 -2.27677912E+00  6.30117270E+00
  24   24   24     O    8   --   5.24795148E+01  8.35199002E+00 -2.58458316E+00  6.31975204E+00
  25   25   25     K    19  --   1.25935848E+02  1.95110495E+01  1.88492727E+00  8.73114324E+00
  26   26   26     K    19  --   1.27599301E+02  1.85859463E+01  1.90930898E+00  8.74056599E+00
  27   27   27     K    19  --   1.45827487E+02  1.82882416E+01  1.70386193E+00  8.68766905E+00
  28   28   28     K    19  --   1.61935818E+02  1.83894452E+01  1.80845990E+00  8.67010197E+00
  29   29   29     K    19  --   1.25796588E+02  1.85963802E+01  1.90175608E+00  8.73493192E+00
  30   30   30     K    19  --   1.27467162E+02  1.82657180E+01  1.90879417E+00  8.73963772E+00
  31   31   31     K    19  --   1.43363238E+02  1.88305311E+01  1.72557102E+00  8.70334356E+00
  32   32   32     K    19  --   1.50548289E+02  1.84299410E+01  1.82898285E+00  8.67631090E+00
  33   33   33     V    23  --   1.23146738E+02  2.25596686E+01  4.23656640E+00  1.24468505E+01
  34   34   34     V    23  --   1.39187970E+02  2.20668477E+01  3.92642318E+00  1.24623331E+01
  35   35   35     Nb   41  --   1.34668102E+02  3.87123914E+01  5.56653936E+00  1.21416446E+01
  36   36   36     Nb   41  --   1.35305228E+02  3.99557193E+01  5.54364708E+00  1.21069676E+01
  37   37   37     Sb   51  --   1.32254517E+02  4.84454905E+01  5.65999955E+00  1.42748061E+01
  38   38   38     Sb   51  --   1.32607247E+02  5.09035733E+01  5.62149147E+00  1.42713133E+01
  39   39   39     Ta   73  --   1.43257869E+02  6.85747187E+01  5.69664283E+00  1.23345681E+01
  40   40   40     Ta   73  --   1.39693014E+02  6.78237930E+01  5.83619926E+00  1.23451053E+01
------------------------------------------------------------------------------------------------
  Sum                            3.58079428E+03  7.08418988E+02  1.13155707E-10  3.23999998E+02
```

critic2 took 24.2 s, reading the grids included, with 16 threads (Intel(R) Xeon(R) Processor).

| Element | Valence | Mean N | Hirshfeld charge (e) | Bader charge (e) |
| --- | --- | --- | --- | --- |
| K | 9 | 8.710 | +0.290 | +0.840 |
| Ta | 13 | 12.340 | +0.660 | +2.958 |
| Nb | 13 | 12.124 | +0.876 | +2.844 |
| V | 13 | 12.455 | +0.545 | +2.206 |
| Sb | 15 | 14.273 | +0.727 | +3.089 |
| O | 6 | 6.331 | -0.331 | -1.205 |

The nominal charges are oxidation states that were assumed with the composition, and not calculated, so they need not be this structure's. Against them the mean Bader charges are K +0.84 for +1 (84%), Ta +2.96 for +5 (59%), Nb +2.84 for +5 (57%), V +2.21 for +5 (44%), Sb +3.09 for +5 (62%) and O -1.20 for -2 (60%).

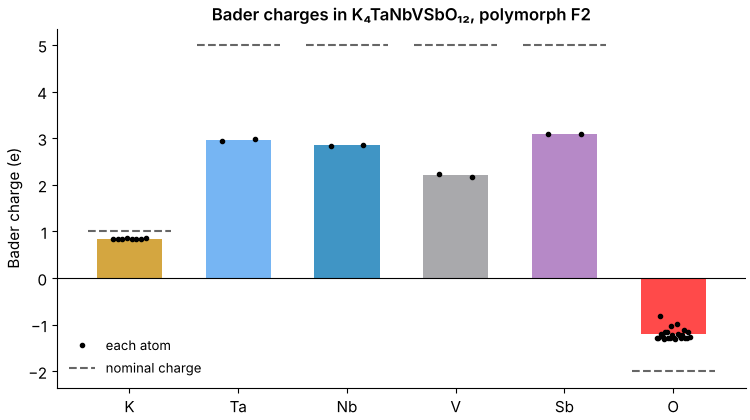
Ordering F2-8 (P1). The Bader charge of each atom (dots) and each element's mean (bars), with the assumed nominal charges (dashed).

Neighbours are pairs with no third atom in the sphere that they span, and within 1.2 times either atom's nearest distance, with each distance scaled by the two covalent radii. A contact with under a fifth of the density of the densest one between the same elements is left out, as is one whose line dips twice. Along each pair's straight line the density of all electrons was interpolated, and its least value found. That lies close to the bond critical point of an unbent bond. It is low where closed shells touch, and higher where electrons are shared. Its place divides the distance into two radii.

| Pair | Distance (Å) | In the cell | Least density (e/Å³) | First radius (Å) | Second radius (Å) |
| --- | --- | --- | --- | --- | --- |
| V1–O3 | 1.593 | 1 | 1.903 | 0.83 | 0.76 |
| V2–O15 | 1.645 | 1 | 1.646 | 0.86 | 0.79 |
| V2–O11 | 1.658 | 1 | 1.586 | 0.85 | 0.81 |
| V1–O20 | 1.790 | 1 | 1.112 | 0.91 | 0.88 |
| V2–O23 | 1.790 | 1 | 1.081 | 0.91 | 0.88 |
| V2–O19 | 1.792 | 1 | 1.033 | 0.91 | 0.88 |
| V1–O8 | 1.813 | 1 | 1.046 | 0.92 | 0.89 |
| V1–O23 | 1.904 | 1 | 0.797 | 0.95 | 0.95 |
| V1–O24 | 2.073 | 1 | 0.538 | 1.02 | 1.06 |
| Ta1–O4 | 1.848 | 1 | 1.237 | 0.98 | 0.87 |
| Ta2–O18 | 1.955 | 1 | 0.910 | 1.04 | 0.92 |
| Ta1–O5 | 1.956 | 1 | 0.908 | 1.04 | 0.92 |
| Ta2–O21 | 1.972 | 1 | 0.870 | 1.05 | 0.93 |
| Ta1–O12 | 1.979 | 1 | 0.886 | 1.05 | 0.93 |
| Ta2–O13 | 1.980 | 1 | 0.855 | 1.05 | 0.93 |
| Ta2–O9 | 1.982 | 1 | 0.850 | 1.05 | 0.93 |
| Ta2–O1 | 1.990 | 1 | 0.836 | 1.05 | 0.94 |
| Ta1–O8 | 2.015 | 1 | 0.832 | 1.07 | 0.95 |
| Ta1–O24 | 2.020 | 1 | 0.816 | 1.05 | 0.97 |
| Ta2–O17 | 2.048 | 1 | 0.748 | 1.06 | 0.98 |
| Ta1–O16 | 2.158 | 1 | 0.569 | 1.12 | 1.04 |
| Nb1–O7 | 1.811 | 1 | 1.367 | 0.96 | 0.85 |
| Nb2–O16 | 1.849 | 1 | 1.196 | 0.98 | 0.87 |
| Nb2–O17 | 1.935 | 1 | 0.960 | 1.03 | 0.91 |
| Nb2–O12 | 1.943 | 1 | 0.936 | 1.01 | 0.93 |
| Nb1–O2 | 1.999 | 1 | 0.787 | 1.06 | 0.94 |
| Nb2–O20 | 2.000 | 1 | 0.841 | 1.04 | 0.96 |
| Nb1–O22 | 2.006 | 1 | 0.770 | 1.04 | 0.96 |
| Nb1–O10 | 2.020 | 1 | 0.743 | 1.05 | 0.97 |
| Nb1–O14 | 2.050 | 1 | 0.691 | 1.07 | 0.98 |
| Nb2–O24 | 2.116 | 1 | 0.619 | 1.10 | 1.02 |
| Nb1–O6 | 2.123 | 1 | 0.576 | 1.10 | 1.02 |
| Nb2–O4 | 2.163 | 1 | 0.544 | 1.12 | 1.04 |
| Sb1–O6 | 1.934 | 1 | 0.938 | 0.99 | 0.95 |
| Sb2–O10 | 1.961 | 1 | 0.872 | 1.00 | 0.96 |
| Sb2–O22 | 1.963 | 1 | 0.868 | 1.00 | 0.96 |
| Sb2–O2 | 1.968 | 1 | 0.858 | 1.00 | 0.96 |
| Sb2–O14 | 1.970 | 1 | 0.856 | 1.00 | 0.97 |
| Sb2–O18 | 1.995 | 1 | 0.800 | 1.02 | 0.98 |
| Sb1–O21 | 1.996 | 1 | 0.796 | 1.02 | 0.98 |
| Sb1–O9 | 2.000 | 1 | 0.790 | 1.02 | 0.98 |
| Sb1–O1 | 2.006 | 1 | 0.778 | 1.02 | 0.98 |
| Sb1–O13 | 2.008 | 1 | 0.777 | 1.02 | 0.98 |
| Sb1–O5 | 2.018 | 1 | 0.766 | 1.03 | 0.99 |
| Sb2–O19 | 2.097 | 1 | 0.631 | 1.05 | 1.05 |
| K7–O11 | 2.566 | 1 | 0.165 | 1.31 | 1.26 |
| K4–O7 | 2.584 | 1 | 0.159 | 1.32 | 1.27 |
| K4–O8 | 2.638 | 1 | 0.136 | 1.35 | 1.29 |
| K5–O4 | 2.683 | 1 | 0.132 | 1.37 | 1.31 |
| K3–O19 | 2.687 | 1 | 0.130 | 1.37 | 1.32 |
| K5–O16 | 2.708 | 1 | 0.124 | 1.38 | 1.33 |
| K7–O14 | 2.711 | 1 | 0.129 | 1.38 | 1.33 |
| K1–O24 | 2.714 | 1 | 0.119 | 1.38 | 1.33 |
| K5–O9 | 2.716 | 1 | 0.125 | 1.39 | 1.33 |
| K3–O15 | 2.725 | 1 | 0.118 | 1.39 | 1.34 |
| K1–O17 | 2.747 | 1 | 0.114 | 1.40 | 1.35 |
| K1–O5 | 2.748 | 1 | 0.115 | 1.40 | 1.35 |
| K5–O13 | 2.759 | 1 | 0.114 | 1.41 | 1.35 |
| K5–O1 | 2.765 | 1 | 0.113 | 1.41 | 1.35 |
| K1–O1 | 2.770 | 1 | 0.112 | 1.41 | 1.36 |
| K7–O10 | 2.770 | 1 | 0.112 | 1.39 | 1.39 |
| K1–O9 | 2.773 | 1 | 0.110 | 1.41 | 1.36 |
| K2–O2 | 2.777 | 1 | 0.109 | 1.42 | 1.36 |
| K7–O19 | 2.777 | 1 | 0.110 | 1.42 | 1.36 |
| K3–O14 | 2.778 | 1 | 0.111 | 1.39 | 1.39 |
| K6–O2 | 2.781 | 1 | 0.108 | 1.42 | 1.36 |
| K1–O13 | 2.782 | 1 | 0.108 | 1.42 | 1.36 |
| K6–O6 | 2.783 | 1 | 0.110 | 1.39 | 1.39 |
| K2–O22 | 2.784 | 1 | 0.107 | 1.42 | 1.36 |
| K1–O21 | 2.785 | 1 | 0.108 | 1.42 | 1.36 |
| K2–O18 | 2.788 | 1 | 0.107 | 1.42 | 1.37 |
| K5–O17 | 2.792 | 1 | 0.106 | 1.42 | 1.37 |
| K3–O7 | 2.794 | 1 | 0.104 | 1.42 | 1.37 |
| K6–O22 | 2.797 | 1 | 0.105 | 1.43 | 1.37 |
| K7–O7 | 2.801 | 1 | 0.103 | 1.43 | 1.37 |
| K5–O21 | 2.803 | 1 | 0.104 | 1.40 | 1.40 |
| K6–O18 | 2.803 | 1 | 0.103 | 1.43 | 1.37 |
| K2–O6 | 2.805 | 1 | 0.105 | 1.40 | 1.40 |
| K5–O5 | 2.812 | 1 | 0.101 | 1.43 | 1.38 |
| K2–O6 | 2.819 | 1 | 0.102 | 1.41 | 1.41 |
| K6–O18 | 2.821 | 1 | 0.100 | 1.41 | 1.41 |
| K5–O5 | 2.828 | 1 | 0.099 | 1.41 | 1.41 |
| K2–O14 | 2.833 | 1 | 0.098 | 1.42 | 1.42 |
| K5–O17 | 2.836 | 1 | 0.096 | 1.45 | 1.39 |
| K1–O12 | 2.837 | 1 | 0.099 | 1.42 | 1.42 |
| K7–O22 | 2.837 | 1 | 0.098 | 1.42 | 1.42 |
| K6–O21 | 2.838 | 1 | 0.097 | 1.42 | 1.42 |
| K6–O10 | 2.838 | 1 | 0.097 | 1.42 | 1.42 |
| K3–O7 | 2.842 | 1 | 0.094 | 1.42 | 1.42 |
| K6–O14 | 2.842 | 1 | 0.096 | 1.42 | 1.42 |
| K7–O7 | 2.842 | 1 | 0.095 | 1.42 | 1.42 |
| K2–O21 | 2.843 | 1 | 0.096 | 1.42 | 1.42 |
| K3–O10 | 2.844 | 1 | 0.096 | 1.42 | 1.42 |
| K2–O13 | 2.845 | 1 | 0.096 | 1.42 | 1.42 |
| K2–O18 | 2.851 | 1 | 0.094 | 1.43 | 1.43 |
| K6–O13 | 2.852 | 1 | 0.095 | 1.43 | 1.43 |
| K2–O10 | 2.853 | 1 | 0.094 | 1.43 | 1.43 |
| K6–O1 | 2.854 | 1 | 0.094 | 1.43 | 1.43 |
| K2–O1 | 2.855 | 1 | 0.094 | 1.43 | 1.43 |
| K6–O6 | 2.856 | 1 | 0.095 | 1.43 | 1.43 |
| K3–O22 | 2.865 | 1 | 0.092 | 1.43 | 1.43 |
| K7–O19 | 2.866 | 1 | 0.090 | 1.43 | 1.43 |
| K1–O5 | 2.876 | 1 | 0.091 | 1.44 | 1.44 |
| K2–O9 | 2.889 | 1 | 0.088 | 1.44 | 1.44 |
| K6–O9 | 2.889 | 1 | 0.088 | 1.44 | 1.44 |
| K1–O17 | 2.892 | 1 | 0.088 | 1.45 | 1.45 |
| K7–O2 | 2.894 | 1 | 0.086 | 1.45 | 1.45 |
| K5–O12 | 2.902 | 1 | 0.083 | 1.45 | 1.45 |
| K1–O4 | 2.907 | 1 | 0.084 | 1.45 | 1.45 |
| K7–Nb1 | 3.361 | 1 | 0.070 | 1.55 | 1.81 |
| K1–Nb2 | 3.363 | 1 | 0.063 | 1.58 | 1.78 |
| K1–Ta1 | 3.371 | 1 | 0.065 | 1.58 | 1.79 |
| K2–Ta2 | 3.454 | 1 | 0.062 | 1.59 | 1.87 |
| K8–V1 | 3.216 | 1 | 0.050 | 1.64 | 1.58 |
| K4–K8 | 3.275 | 1 | 0.034 | 1.64 | 1.64 |
| K3–K4 | 3.629 | 1 | 0.019 | 1.81 | 1.81 |
| K4–K7 | 3.641 | 1 | 0.020 | 1.82 | 1.82 |
| K4–K8 | 3.675 | 1 | 0.016 | 1.84 | 1.84 |
| K3–K7 | 3.838 | 1 | 0.021 | 1.92 | 1.92 |
| K2–K6 | 3.962 | 1 | 0.023 | 1.98 | 1.98 |
| K5–K6 | 3.963 | 1 | 0.024 | 1.98 | 1.98 |

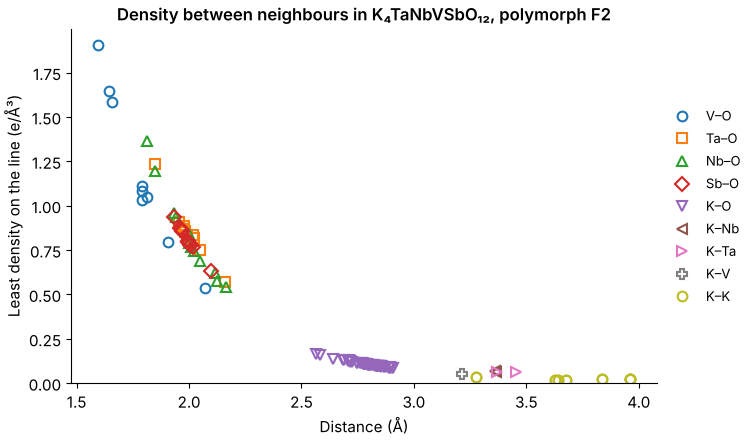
Ordering F2-8 (P1). The least electron density on the straight line between each pair of neighbours, against their distance.

This is the density in e/Å³ along the densest contact of each pair of elements, against the share of the way from the first atom to the second.

| Share | V–O, 1.59 Å | Ta–O, 1.85 Å | Nb–O, 1.81 Å | Sb–O, 1.93 Å | K–O, 2.57 Å | K–Nb, 3.36 Å | K–Ta, 3.37 Å | K–V, 3.22 Å | K–K, 3.28 Å |
| --- | --- | --- | --- | --- | --- | --- | --- | --- | --- |
| 0.15 | 26.8 | 124 | 64.2 | 39.1 | 5.29 | 3.77 | 3.78 | 3.97 | 3.91 |
| 0.20 | 13.4 | 37.9 | 16.4 | 25.6 | 3.69 | 2.13 | 2.13 | 2.41 | 2.3 |
| 0.25 | 10.3 | 15 | 7.55 | 14.2 | 2.42 | 0.966 | 0.972 | 1.18 | 1.08 |
| 0.30 | 7.2 | 7.75 | 5.14 | 6.8 | 1.37 | 0.407 | 0.412 | 0.527 | 0.468 |
| 0.35 | 4.7 | 4.39 | 3.55 | 3.21 | 0.727 | 0.177 | 0.179 | 0.232 | 0.197 |
| 0.40 | 3.1 | 2.59 | 2.41 | 1.69 | 0.385 | 0.0929 | 0.0916 | 0.109 | 0.0861 |
| 0.45 | 2.25 | 1.67 | 1.72 | 1.11 | 0.222 | 0.0704 | 0.0664 | 0.0625 | 0.0442 |
| 0.50 | 1.93 | 1.29 | 1.41 | 0.942 | 0.167 | 0.0749 | 0.0691 | 0.0503 | 0.0335 |
| 0.55 | 1.96 | 1.26 | 1.39 | 0.989 | 0.184 | 0.0944 | 0.0879 | 0.0567 | 0.0442 |
| 0.60 | 2.28 | 1.48 | 1.63 | 1.21 | 0.27 | 0.132 | 0.125 | 0.0822 | 0.0862 |
| 0.65 | 2.86 | 1.96 | 2.11 | 1.62 | 0.454 | 0.215 | 0.209 | 0.147 | 0.197 |
| 0.70 | 3.72 | 2.71 | 2.89 | 2.25 | 0.819 | 0.45 | 0.458 | 0.337 | 0.468 |
| 0.75 | 4.88 | 3.83 | 4.03 | 3.2 | 1.52 | 1.15 | 1.26 | 0.958 | 1.08 |
| 0.80 | 6.24 | 5.31 | 5.51 | 4.5 | 2.77 | 2.91 | 3.7 | 2.88 | 2.3 |
| 0.85 | 8.62 | 7.19 | 7.44 | 6.11 | 4.79 | 6.16 | 10.8 | 7.91 | 3.91 |

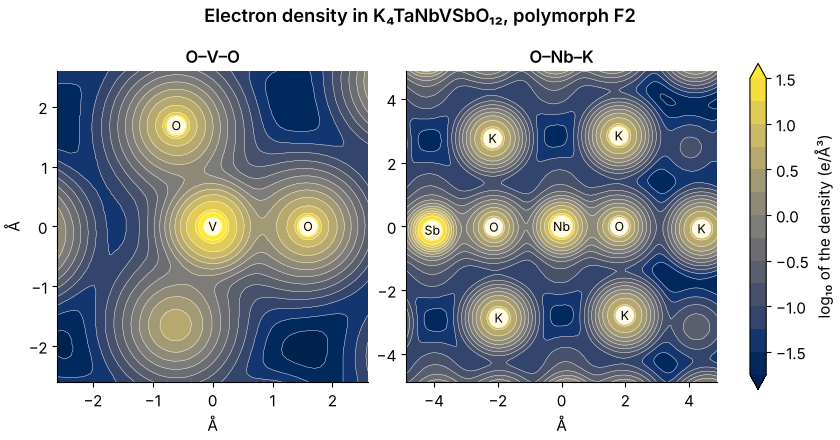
Ordering F2-8 (P1). The density of all electrons in planes through O–V–O and O–Nb–K, with contours a quarter of a decade apart. Atoms within 0.35 Å of a plane are labelled.

The electron localisation function, ELF, is near 1 where electrons pair, 0.5 in a uniform gas, and near 0 between closed shells. It was found from the smooth valence orbitals on a grid of 36×36×100 points, so it is only qualitative near a nucleus, and means nothing inside the cores. These are its values along the same lines.

| Share | V–O | Ta–O | Nb–O | Sb–O | K–O | K–Nb | K–Ta | K–V | K–K |
| --- | --- | --- | --- | --- | --- | --- | --- | --- | --- |
| 0.25 | 0.70 | 0.84 | 0.81 | 0.04 | 0.87 | 0.83 | 0.84 | 0.85 | 0.86 |
| 0.30 | 0.69 | 0.82 | 0.81 | 0.12 | 0.85 | 0.62 | 0.66 | 0.77 | 0.77 |
| 0.35 | 0.61 | 0.72 | 0.74 | 0.21 | 0.74 | 0.21 | 0.26 | 0.50 | 0.50 |
| 0.40 | 0.47 | 0.53 | 0.58 | 0.28 | 0.43 | 0.04 | 0.05 | 0.14 | 0.14 |
| 0.45 | 0.36 | 0.33 | 0.41 | 0.33 | 0.13 | 0.02 | 0.02 | 0.03 | 0.02 |
| 0.50 | 0.36 | 0.26 | 0.33 | 0.40 | 0.05 | 0.03 | 0.03 | 0.02 | 0.01 |
| 0.55 | 0.47 | 0.36 | 0.40 | 0.52 | 0.09 | 0.04 | 0.04 | 0.02 | 0.02 |
| 0.60 | 0.64 | 0.57 | 0.58 | 0.67 | 0.33 | 0.05 | 0.05 | 0.03 | 0.14 |
| 0.65 | 0.75 | 0.75 | 0.75 | 0.77 | 0.64 | 0.07 | 0.06 | 0.06 | 0.51 |
| 0.70 | 0.77 | 0.81 | 0.81 | 0.79 | 0.79 | 0.19 | 0.16 | 0.17 | 0.77 |
| 0.75 | 0.72 | 0.79 | 0.79 | 0.76 | 0.84 | 0.56 | 0.51 | 0.49 | 0.86 |

| Pair | Mean ELF where the density is least |
| --- | --- |
| V–O | 0.30 |
| Ta–O | 0.25 |
| Nb–O | 0.24 |
| Sb–O | 0.38 |
| K–O | 0.03 |
| K–Nb | 0.02 |
| K–Ta | 0.02 |
| K–V | 0.02 |
| K–K | 0.01 |

Its maxima above 0.6 that lie over 0.45 Å from every nucleus mark bonding pairs, lone pairs, or the closed outer shell of an anion or a cation. One this close to a heavy atom can lie inside its core. In a void with almost no density the function is unreliable. Those over 0.5 Å beyond the nearest atom's covalent radius aren't listed. This is the highest beside each site.

| Nearest site | ELF | Fractional position | Distance (Å) | Next nearest | Its distance (Å) |
| --- | --- | --- | --- | --- | --- |
| K4 | 0.88 | 0.583 0.056 0.530 | 0.69 | O8 | 2.28 |
| K8 | 0.88 | 0.556 0.333 0.600 | 0.68 | O11 | 2.33 |
| K3 | 0.88 | 0.028 0.972 0.320 | 0.67 | O2 | 2.34 |
| K7 | 0.88 | 0.472 0.528 0.320 | 0.67 | O22 | 2.19 |
| O3 | 0.88 | 0.833 0.111 0.620 | 0.61 | V1 | 2.20 |
| Nb2 | 0.88 | 0.889 0.528 0.760 | 0.55 | O4 | 1.61 |
| K5 | 0.88 | 0.472 0.500 0.920 | 0.66 | O21 | 2.32 |
| K1 | 0.88 | 0.972 0.000 0.920 | 0.69 | O9 | 2.29 |
| K6 | 0.88 | 0.417 0.417 0.120 | 0.67 | O18 | 2.36 |
| K2 | 0.88 | 0.972 0.056 0.150 | 0.67 | O10 | 2.20 |
| O15 | 0.87 | 0.250 0.167 0.490 | 0.59 | V2 | 2.20 |
| O11 | 0.87 | 0.694 0.361 0.500 | 0.57 | V2 | 2.17 |
| O7 | 0.87 | 0.556 0.944 0.380 | 0.57 | K4 | 2.06 |
| Nb1 | 0.87 | 0.528 0.000 0.210 | 0.52 | O6 | 1.60 |
| O8 | 0.86 | 0.417 0.028 0.620 | 0.58 | V1 | 2.11 |
| Ta1 | 0.86 | 0.528 0.972 0.740 | 0.49 | O4 | 1.69 |
| O20 | 0.86 | 0.889 0.528 0.620 | 0.57 | V1 | 2.06 |
| O23 | 0.86 | 0.222 0.806 0.510 | 0.59 | V1 | 2.14 |
| O19 | 0.86 | 0.944 0.583 0.360 | 0.61 | V2 | 1.90 |
| O6 | 0.86 | 0.611 0.028 0.120 | 0.60 | Nb1 | 2.11 |
| Ta2 | 0.86 | 0.000 0.417 0.010 | 0.48 | O13 | 1.68 |
| O2 | 0.86 | 0.778 0.778 0.200 | 0.59 | Nb1 | 2.02 |
| O22 | 0.86 | 0.250 0.778 0.200 | 0.60 | Nb1 | 2.07 |
| O4 | 0.86 | 0.750 0.639 0.760 | 0.61 | Nb2 | 1.56 |
| O24 | 0.86 | 0.083 0.833 0.760 | 0.59 | Nb2 | 2.17 |
| O14 | 0.86 | 0.361 0.306 0.250 | 0.62 | Nb1 | 1.99 |
| O16 | 0.86 | 0.306 0.194 0.760 | 0.61 | Ta1 | 1.56 |
| O10 | 0.86 | 0.722 0.278 0.270 | 0.63 | Nb1 | 1.97 |
| O5 | 0.86 | 0.417 0.083 0.870 | 0.61 | Ta1 | 1.95 |
| O9 | 0.85 | 0.806 0.194 0.970 | 0.61 | Ta2 | 2.02 |
| O1 | 0.85 | 0.806 0.778 0.970 | 0.60 | Ta2 | 1.96 |
| O21 | 0.85 | 0.278 0.667 0.020 | 0.61 | Ta2 | 1.90 |
| O13 | 0.85 | 0.278 0.306 0.970 | 0.60 | Ta2 | 2.01 |
| O18 | 0.85 | 0.028 0.389 0.110 | 0.60 | Ta2 | 1.96 |
| O17 | 0.84 | 0.972 0.583 0.900 | 0.62 | Ta2 | 1.73 |
| O12 | 0.84 | 0.806 0.194 0.750 | 0.57 | Nb2 | 1.78 |
| V2 | 0.82 | 0.028 0.417 0.450 | 0.48 | O15 | 1.49 |
| V1 | 0.82 | 0.167 0.778 0.630 | 0.47 | O8 | 1.64 |

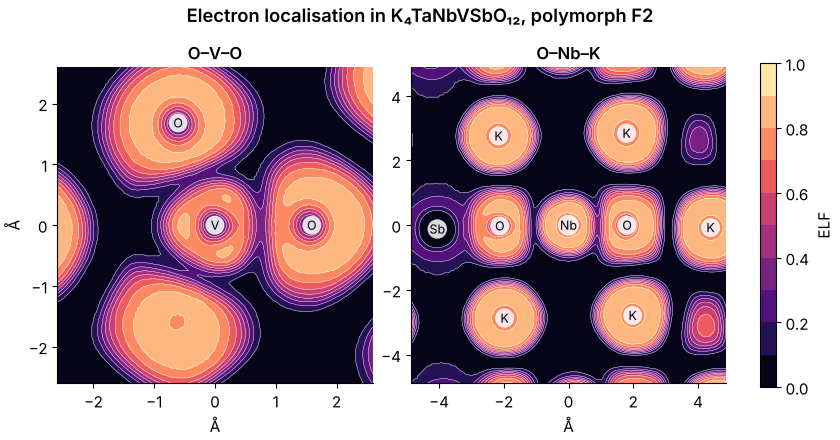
Ordering F2-8 (P1). The electron localisation function of the valence electrons in planes through O–V–O and O–Nb–K. Atoms within 0.35 Å of a plane are labelled, and values inside their cores mean nothing. Any specks or ragged edges where the density is low are numerical noise.

VASP averages an electron's electrostatic energy in the smooth density over a small sphere round each nucleus. Between atoms of one element, a lower energy tends to bind the core electrons more tightly. It isn't a core level, which also feels exchange and correlation, and the true shape of the atom's own shells inside its sphere. So calculated core levels can split by more or less. These are VASP's values in eV, with the atoms in order of atomic number.

```
 average (electrostatic) potential at core
       1-118.3603       2-118.3526       3-119.3073       4-118.4016       5-118.6833
       6-117.8784       7-117.9714       8-118.7559       9-118.4252      10-118.3622
      11-118.6396      12-118.7997      13-118.3685      14-118.2636      15-118.6671
      16-118.5835      17-118.5020      18-118.5605      19-119.0403      20-118.7177
      21-118.4357      22-118.3679      23-119.0987      24-118.7230      25 -79.5717
      26 -79.3803      27 -80.0154      28 -80.0894      29 -79.4933      30 -79.3995
      31 -79.7780      32 -80.1995      33-103.0696      34-102.5240      35-110.8362
      36-111.0008      37 -87.8630      38 -87.9785      39 -96.0158      40 -96.1902
```

| Site | Energy at the core (eV) | Below the element's mean (eV) | Madelung potential of the Bader charges (V) | Of the nominal charges (V) |
| --- | --- | --- | --- | --- |
| K1 | -79.572 | -0.17 | -8.59 | -10.60 |
| K2 | -79.380 | -0.36 | -8.82 | -10.80 |
| K3 | -80.015 | +0.27 | -8.53 | -12.14 |
| K4 | -80.089 | +0.35 | -9.68 | -15.96 |
| K5 | -79.493 | -0.25 | -8.63 | -10.82 |
| K6 | -79.400 | -0.34 | -8.78 | -10.74 |
| K7 | -79.778 | +0.04 | -8.63 | -12.55 |
| K8 | -80.200 | +0.46 | -9.16 | -13.37 |
| Ta1 | -96.016 | -0.09 | -30.44 | -50.41 |
| Ta2 | -96.190 | +0.09 | -31.32 | -50.75 |
| Nb1 | -110.836 | -0.08 | -30.56 | -52.08 |
| Nb2 | -111.001 | +0.08 | -29.77 | -50.51 |
| V1 | -103.070 | +0.27 | -25.69 | -53.18 |
| V2 | -102.524 | -0.27 | -25.72 | -54.69 |
| Sb1 | -87.863 | -0.06 | -32.09 | -50.64 |
| Sb2 | -87.978 | +0.06 | -32.08 | -51.24 |
| O1 | -118.360 | -0.19 | +16.30 | +26.43 |
| O2 | -118.353 | -0.20 | +15.93 | +25.70 |
| O3 | -119.307 | +0.75 | +9.10 | +22.74 |
| O4 | -118.402 | -0.15 | +15.29 | +26.28 |
| O5 | -118.683 | +0.13 | +16.48 | +26.81 |
| O6 | -117.878 | -0.67 | +15.79 | +25.80 |
| O7 | -117.971 | -0.58 | +12.93 | +20.65 |
| O8 | -118.756 | +0.20 | +14.43 | +26.24 |
| O9 | -118.425 | -0.13 | +16.41 | +26.62 |
| O10 | -118.362 | -0.19 | +16.08 | +25.74 |
| O11 | -118.640 | +0.09 | +11.39 | +22.38 |
| O12 | -118.800 | +0.25 | +15.44 | +25.68 |
| O13 | -118.368 | -0.18 | +16.30 | +26.46 |
| O14 | -118.264 | -0.29 | +15.99 | +25.42 |
| O15 | -118.667 | +0.11 | +10.80 | +22.22 |
| O16 | -118.584 | +0.03 | +15.14 | +26.39 |
| O17 | -118.502 | -0.05 | +15.71 | +26.69 |
| O18 | -118.561 | +0.01 | +16.51 | +26.90 |
| O19 | -119.040 | +0.49 | +15.78 | +27.68 |
| O20 | -118.718 | +0.16 | +13.82 | +27.29 |
| O21 | -118.436 | -0.12 | +16.37 | +26.64 |
| O22 | -118.368 | -0.18 | +16.01 | +25.74 |
| O23 | -119.099 | +0.55 | +14.04 | +28.14 |
| O24 | -118.723 | +0.17 | +16.58 | +29.94 |

The Madelung potentials are Ewald sums over point charges at the other nuclei. A higher one binds electrons more tightly, but it leaves out the atom's own charge and the shapes of its neighbours, so it need not follow small shifts. Their energy, E = ½ Σ qV, is -14.54 eV per atom with the Bader charges and -42.57 with the nominal ones.

### Ordering F2-26 (P1)

The cell has 40 atoms, and these vectors in Å, which fix the axes x, y and z and all fractional coordinates: a₁ = (5.6127, 0.0477, 0.0018); a₂ = (-0.0222, 5.6292, 0.0019); a₃ = (-0.8197, -0.1292, 16.8385). The density is that of r²SCAN+rVV10 in VASP at 600 eV, on a 3×3×1 mesh of k-points, and is tabulated on a grid of 90×90×250 points.

```
       N       E                     dE             d eps       ncg     rms          rms(c)
DAV:   1    -0.542731850258E+03   -0.54273E+03   -0.16618E+01  3808   0.338E+01    0.735E+01
DAV:   2    -0.541651582588E+03    0.10803E+01   -0.77622E+00  3872   0.434E+01    0.397E+01
DAV:   3    -0.550419320798E+03   -0.87677E+01   -0.12325E+01  3856   0.545E+01    0.341E+01
DAV:   4    -0.540712198473E+03    0.97071E+01   -0.10944E+01  3568   0.845E+01    0.805E+00
DAV:   5    -0.540116354858E+03    0.59584E+00   -0.31956E+00  3928   0.140E+01    0.404E+00
DAV:   6    -0.540005590907E+03    0.11076E+00   -0.41632E-01  3928   0.574E+00    0.281E+00
DAV:   7    -0.539973242757E+03    0.32348E-01   -0.82220E-02  3968   0.296E+00    0.175E+00
DAV:   8    -0.539962449005E+03    0.10794E-01   -0.31900E-02  3912   0.202E+00    0.681E-01
DAV:   9    -0.539962127336E+03    0.32167E-03   -0.10423E-02  3936   0.757E-01    0.123E-01
DAV:  10    -0.539962322648E+03   -0.19531E-03   -0.24092E-03  3416   0.380E-01    0.965E-02
DAV:  11    -0.539962373292E+03   -0.50644E-04   -0.56650E-04  3232   0.164E-01    0.568E-02
DAV:  12    -0.539962375429E+03   -0.21374E-05   -0.12177E-04  2744   0.108E-01    0.197E-02
DAV:  13    -0.539962373428E+03    0.20013E-05   -0.18716E-05  1760   0.721E-02
   1 F= -.53996237E+03 E0= -.53996237E+03  d E =-.574801E-51
```

This is critic2's table, with the atoms in order of atomic number. Volumes are in bohr³, each of 0.14818 Å³. The last column has the valence electrons in each basin, and the columns cp, ncp and mult, which label the sites, aren't used. Nor are Pop and Lap, the sums of the whole density and its Laplacian, which the cusps spoil.

```
* Integrated atomic properties
# Integrable properties 1 to 4
# Id   cp   ncp   Name  Z   mult     Volume            Pop             Lap          electrons
  1    1    1      O    8   --   8.72449246E+01  9.37372150E+00  7.37774126E-02  7.28644875E+00
  2    2    2      O    8   --   8.73804218E+01  9.22690464E+00  2.56228522E+00  7.23721999E+00
  3    3    3      O    8   --   1.02955840E+02  8.78651524E+00 -2.38775323E-03  6.80134233E+00
  4    4    4      O    8   --   9.23637091E+01  9.32373185E+00  9.42968778E-03  7.28168561E+00
  5    5    5      O    8   --   8.79671475E+01  9.38405730E+00 -1.22584078E+00  7.33338234E+00
  6    6    6      O    8   --   9.04405708E+01  9.28050250E+00  1.09291803E+01  7.30837490E+00
  7    7    7      O    8   --   1.06105265E+02  9.12951767E+00  7.79657629E+00  7.14978046E+00
  8    8    8      O    8   --   9.28297400E+01  9.17058324E+00 -1.11034359E+00  7.17794981E+00
  9    9    9      O    8   --   8.77887745E+01  9.26955110E+00  7.83221616E-02  7.28885204E+00
  10   10   10     O    8   --   8.82497440E+01  9.21989098E+00  7.06236967E-03  7.22807185E+00
  11   11   11     O    8   --   1.12988838E+02  9.09142645E+00  1.56110064E-01  7.04175471E+00
  12   12   12     O    8   --   8.99697063E+01  9.24072507E+00  5.69724249E-02  7.25021870E+00
  13   13   13     O    8   --   8.67758492E+01  9.29179027E+00 -1.67495189E-02  7.28400240E+00
  14   14   14     O    8   --   8.77406537E+01  9.22961451E+00 -9.74033250E-01  7.24645309E+00
  15   15   15     O    8   --   1.10710837E+02  8.96667009E+00 -1.43984221E-02  6.99264151E+00
  16   16   16     O    8   --   9.25349761E+01  9.23993934E+00  3.21584891E-02  7.25739724E+00
  17   17   17     O    8   --   8.54730921E+01  9.26479886E+00 -1.48553228E+00  7.25871964E+00
  18   18   18     O    8   --   8.57278859E+01  9.20843194E+00 -1.11928855E+00  7.23542495E+00
  19   19   19     O    8   --   9.81832149E+01  9.15185636E+00 -4.58658854E-02  7.19920734E+00
  20   20   20     O    8   --   9.27687537E+01  9.08509862E+00 -3.84682222E-01  7.11487941E+00
  21   21   21     O    8   --   8.70896339E+01  9.26998638E+00  3.62755301E-02  7.28721458E+00
  22   22   22     O    8   --   8.73790047E+01  9.19322890E+00 -1.78192272E+00  7.24359152E+00
  23   23   23     O    8   --   1.05058848E+02  9.10402493E+00 -6.98261925E-02  7.14707291E+00
  24   24   24     O    8   --   8.54901676E+01  9.27833352E+00 -6.90898911E-02  7.28459038E+00
  25   25   25     K    19  --   1.03690274E+02  1.76149235E+01 -2.14175096E-01  8.16994410E+00
  26   26   26     K    19  --   1.04609055E+02  1.81256562E+01 -7.09788747E-01  8.16914493E+00
  27   27   27     K    19  --   1.17328376E+02  1.78792495E+01  9.52582794E-01  8.15961752E+00
  28   28   28     K    19  --   1.24926948E+02  1.80571372E+01  8.91917403E-01  8.13509566E+00
  29   29   29     K    19  --   1.03066546E+02  1.80336444E+01 -2.24036500E-01  8.17233753E+00
  30   30   30     K    19  --   1.04669527E+02  1.78942031E+01 -3.82745106E-02  8.16940631E+00
  31   31   31     K    19  --   1.13982789E+02  1.83448063E+01 -4.30136193E-01  8.16574673E+00
  32   32   32     K    19  --   1.19406259E+02  1.79871066E+01  1.32218605E-01  8.13769693E+00
  33   33   33     V    23  --   4.82216811E+01  1.98868205E+01  6.14050455E-02  1.07688172E+01
  34   34   34     V    23  --   5.25424530E+01  2.01432850E+01 -5.30163323E-02  1.08225163E+01
  35   35   35     Nb   41  --   6.15197031E+01  7.45363229E+01 -1.66183357E+01  1.01738937E+01
  36   36   36     Nb   41  --   6.14889110E+01  3.65438625E+01 -2.90835172E-01  1.01561837E+01
  37   37   37     Sb   51  --   6.04402386E+01  4.59451887E+01  6.57055734E-01  1.19057729E+01
  38   38   38     Sb   51  --   5.96486378E+01  4.60453704E+01 -1.04421868E+00  1.19045661E+01
  39   39   39     Ta   73  --   6.23204223E+01  6.57729390E+01  2.58876291E-01  1.00281312E+01
  40   40   40     Ta   73  --   6.12730275E+01  6.92093684E+01  3.23057224E+00  1.00248506E+01
------------------------------------------------------------------------------------------------
  Sum                            3.59035245E+03  7.42800786E+02 -1.46770152E-10  3.23999998E+02
```

critic2 took 5.8 s, reading the grids included, with 16 threads (Intel(R) Xeon(R) Processor).

The basins hold 324.000 of the cell's 324 valence electrons, and fill 532.04 of its 532.04 Å³. An atom's charge is the valence count that the calculation gives it, less the electrons N in its basin. Its radius is that of a sphere of the basin's volume.

| Site | Atoms | Fractional position | Valence | N | Charge (e) | Volume (Å³) | Radius (Å) |
| --- | --- | --- | --- | --- | --- | --- | --- |
| K1 | 1 | 0.972 0.989 0.878 | 9 | 8.170 | +0.830 | 15.37 | 1.54 |
| K2 | 1 | 0.008 0.997 0.116 | 9 | 8.169 | +0.831 | 15.50 | 1.55 |
| K3 | 1 | 0.050 0.003 0.356 | 9 | 8.160 | +0.840 | 17.39 | 1.61 |
| K4 | 1 | 0.590 0.967 0.502 | 9 | 8.135 | +0.865 | 18.51 | 1.64 |
| K5 | 1 | 0.472 0.491 0.880 | 9 | 8.172 | +0.828 | 15.27 | 1.54 |
| K6 | 1 | 0.507 0.496 0.116 | 9 | 8.169 | +0.831 | 15.51 | 1.55 |
| K7 | 1 | 0.530 0.491 0.352 | 9 | 8.166 | +0.834 | 16.89 | 1.59 |
| K8 | 1 | 0.498 0.418 0.617 | 9 | 8.138 | +0.862 | 17.69 | 1.62 |
| Ta1 | 1 | 0.951 0.477 0.762 | 13 | 10.028 | +2.972 | 9.23 | 1.30 |
| Ta2 | 1 | 0.991 0.495 0.996 | 13 | 10.025 | +2.975 | 9.08 | 1.29 |
| Nb1 | 1 | 0.523 0.989 0.240 | 13 | 10.174 | +2.826 | 9.12 | 1.30 |
| Nb2 | 1 | 0.020 0.493 0.230 | 13 | 10.156 | +2.844 | 9.11 | 1.30 |
| V1 | 1 | 0.103 0.818 0.626 | 13 | 10.769 | +2.231 | 7.15 | 1.19 |
| V2 | 1 | 0.037 0.486 0.465 | 13 | 10.822 | +2.178 | 7.79 | 1.23 |
| Sb1 | 1 | 0.459 0.986 0.762 | 15 | 11.906 | +3.094 | 8.96 | 1.29 |
| Sb2 | 1 | 0.491 0.996 0.999 | 15 | 11.905 | +3.095 | 8.84 | 1.28 |
| O1 | 1 | 0.742 0.744 0.996 | 6 | 7.286 | -1.286 | 12.93 | 1.46 |
| O2 | 1 | 0.782 0.753 0.233 | 6 | 7.237 | -1.237 | 12.95 | 1.46 |
| O3 | 1 | 0.902 0.019 0.621 | 6 | 6.801 | -0.801 | 15.26 | 1.54 |
| O4 | 1 | 0.686 0.720 0.764 | 6 | 7.282 | -1.282 | 13.69 | 1.48 |
| O5 | 1 | 0.466 0.989 0.879 | 6 | 7.333 | -1.333 | 13.04 | 1.46 |
| O6 | 1 | 0.510 0.004 0.114 | 6 | 7.308 | -1.308 | 13.40 | 1.47 |
| O7 | 1 | 0.549 0.994 0.348 | 6 | 7.150 | -1.150 | 15.72 | 1.55 |
| O8 | 1 | 0.396 0.958 0.645 | 6 | 7.178 | -1.178 | 13.76 | 1.49 |
| O9 | 1 | 0.742 0.247 0.994 | 6 | 7.289 | -1.289 | 13.01 | 1.46 |
| O10 | 1 | 0.779 0.259 0.237 | 6 | 7.228 | -1.228 | 13.08 | 1.46 |
| O11 | 1 | 0.754 0.444 0.487 | 6 | 7.042 | -1.042 | 16.74 | 1.59 |
| O12 | 1 | 0.712 0.231 0.758 | 6 | 7.250 | -1.250 | 13.33 | 1.47 |
| O13 | 1 | 0.239 0.246 0.996 | 6 | 7.284 | -1.284 | 12.86 | 1.45 |
| O14 | 1 | 0.274 0.258 0.237 | 6 | 7.247 | -1.247 | 13.00 | 1.46 |
| O15 | 1 | 0.204 0.252 0.487 | 6 | 6.993 | -0.993 | 16.41 | 1.58 |
| O16 | 1 | 0.221 0.258 0.762 | 6 | 7.257 | -1.257 | 13.71 | 1.48 |
| O17 | 1 | 0.981 0.500 0.877 | 6 | 7.259 | -1.259 | 12.67 | 1.45 |
| O18 | 1 | 0.007 0.494 0.115 | 6 | 7.235 | -1.235 | 12.70 | 1.45 |
| O19 | 1 | 0.040 0.526 0.362 | 6 | 7.199 | -1.199 | 14.55 | 1.51 |
| O20 | 1 | 0.964 0.542 0.646 | 6 | 7.115 | -1.115 | 13.75 | 1.49 |
| O21 | 1 | 0.240 0.744 0.997 | 6 | 7.287 | -1.287 | 12.91 | 1.46 |
| O22 | 1 | 0.273 0.751 0.234 | 6 | 7.244 | -1.244 | 12.95 | 1.46 |
| O23 | 1 | 0.159 0.737 0.522 | 6 | 7.147 | -1.147 | 15.57 | 1.55 |
| O24 | 1 | 0.176 0.768 0.750 | 6 | 7.285 | -1.285 | 12.67 | 1.45 |

For an error bar the charges were found again in r²SCAN with lighter settings: 500 eV, a 2×2×1 mesh, a grid of 72×72×200 points and no rVV10.

```
* Integrated atomic properties
# Integrable properties 1 to 4
# Id   cp   ncp   Name  Z   mult     Volume            Pop             Lap          electrons
  1    1    1      O    8   --   8.71981808E+01  9.23997882E+00  1.61583656E-01  7.28940906E+00
  2    2    2      O    8   --   8.73445811E+01  9.16030797E+00 -2.30131980E-02  7.23896112E+00
  3    3    3      O    8   --   1.02911424E+02  8.77479606E+00 -1.46452087E-02  6.79568385E+00
  4    4    4      O    8   --   9.23496818E+01  9.27569475E+00 -7.95380373E-02  7.28500176E+00
  5    5    5      O    8   --   8.78781762E+01  9.29981141E+00  2.33645787E+00  7.33236103E+00
  6    6    6      O    8   --   9.03594872E+01  9.29745805E+00 -1.55803321E+00  7.30700915E+00
  7    7    7      O    8   --   1.05989648E+02  9.03943399E+00 -1.66759197E+00  7.14672772E+00
  8    8    8      O    8   --   9.26929428E+01  9.20403074E+00 -1.61274568E-01  7.17343369E+00
  9    9    9      O    8   --   8.77399982E+01  9.24623084E+00 -2.88078533E-02  7.29144622E+00
  10   10   10     O    8   --   8.81820618E+01  9.17373536E+00  3.55220542E-02  7.22968137E+00
  11   11   11     O    8   --   1.12820545E+02  9.00039461E+00 -9.87464357E-02  7.03723990E+00
  12   12   12     O    8   --   8.98970636E+01  9.16866864E+00 -9.33913912E-02  7.25072188E+00
  13   13   13     O    8   --   8.67137247E+01  9.36240281E+00  1.85296334E-01  7.28681151E+00
  14   14   14     O    8   --   8.76542517E+01  9.15162387E+00  1.09473773E-02  7.24780875E+00
  15   15   15     O    8   --   1.10556717E+02  8.93268974E+00 -1.71030040E-01  6.98765863E+00
  16   16   16     O    8   --   9.24887435E+01  9.20610126E+00  1.29264696E-01  7.25872275E+00
  17   17   17     O    8   --   8.53459855E+01  9.20373394E+00  1.18955599E+00  7.25626955E+00
  18   18   18     O    8   --   8.56132311E+01  9.18842750E+00  8.37929294E-01  7.23237113E+00
  19   19   19     O    8   --   9.80731250E+01  9.18505394E+00 -2.69032956E-01  7.19566095E+00
  20   20   20     O    8   --   9.26590261E+01  9.13617987E+00  9.02162219E-01  7.11135126E+00
  21   21   21     O    8   --   8.70306351E+01  9.20203426E+00  2.41671872E-02  7.28983824E+00
  22   22   22     O    8   --   8.73312351E+01  9.29967984E+00  1.06344082E-02  7.24575559E+00
  23   23   23     O    8   --   1.04913439E+02  9.07775620E+00 -2.64779152E-02  7.14229761E+00
  24   24   24     O    8   --   8.54284528E+01  9.29413432E+00  3.23082463E-01  7.28657436E+00
  25   25   25     K    19  --   1.03731852E+02  1.80114774E+01 -2.66553884E-01  8.16901393E+00
  26   26   26     K    19  --   1.04660391E+02  1.73754957E+01 -2.04826242E-01  8.16807045E+00
  27   27   27     K    19  --   1.17384403E+02  1.75061909E+01  1.16805260E-01  8.15843430E+00
  28   28   28     K    19  --   1.25005187E+02  1.70866195E+01  1.96847077E-01  8.13444212E+00
  29   29   29     K    19  --   1.03139952E+02  1.86415149E+01 -6.38811935E-01  8.17193858E+00
  30   30   30     K    19  --   1.04714402E+02  1.73296147E+01 -1.60334765E-02  8.16827066E+00
  31   31   31     K    19  --   1.14033615E+02  1.72579745E+01 -4.88523119E-02  8.16457632E+00
  32   32   32     K    19  --   1.19379405E+02  1.79389029E+01 -4.03119151E-01  8.13630131E+00
  33   33   33     V    23  --   4.85133196E+01  2.01736827E+01  1.80062698E-01  1.07829388E+01
  34   34   34     V    23  --   5.29127820E+01  2.14412650E+01 -3.89832685E-01  1.08400442E+01
  35   35   35     Nb   41  --   6.16632827E+01  3.70165209E+01  2.05686045E+00  1.01727765E+01
  36   36   36     Nb   41  --   6.16704085E+01  3.65413430E+01  5.10979940E-01  1.01576685E+01
  37   37   37     Sb   51  --   6.06287989E+01  4.70135716E+01 -5.66454796E-01  1.19050189E+01
  38   38   38     Sb   51  --   5.97878965E+01  4.53073336E+01 -7.84641973E-02  1.19004770E+01
  39   39   39     Ta   73  --   6.25007253E+01  6.31725922E+01 -8.60458781E-01  1.00272929E+01
  40   40   40     Ta   73  --   6.14536704E+01  6.50135761E+01 -1.54316873E+00  1.00239438E+01
------------------------------------------------------------------------------------------------
  Sum                            3.59035245E+03  6.96948035E+02 -4.31981118E-11  3.24000005E+02
```

critic2 took 4.3 s, reading the grids included, with 16 threads (Intel(R) Xeon(R) Processor).

Then they were found with those settings in the hybrid HSE06.

```
       N       E                     dE             d eps       ncg     rms          rms(c)
DAV:   1    -0.382263240571E+03   -0.38226E+03   -0.68750E+00  2548   0.197E+01    0.853E+01
DAV:   2    -0.382253911539E+03    0.93290E-02   -0.92616E-01  2852   0.936E+00    0.101E+02
DAV:   3    -0.382263644143E+03   -0.97326E-02   -0.27532E-01  2740   0.508E+00    0.972E+01
DAV:   4    -0.382260130162E+03    0.35140E-02   -0.88585E-02  2616   0.302E+00    0.876E+01
DAV:   5    -0.382260430532E+03   -0.30037E-03   -0.46486E-02  2312   0.181E+00    0.776E+01
DAV:   6    -0.382262616574E+03   -0.21860E-02   -0.20992E-02  2132   0.143E+00    0.667E+01
DAV:   7    -0.382263778598E+03   -0.11620E-02   -0.10344E-02  1440   0.105E+00    0.565E+01
DAV:   8    -0.382264826632E+03   -0.10480E-02   -0.65802E-03  1256   0.840E-01    0.472E+01
DAV:   9    -0.382265625794E+03   -0.79916E-03   -0.48494E-03  1188   0.788E-01    0.392E+01
DAV:  10    -0.382266247679E+03   -0.62188E-03   -0.36154E-03  1100   0.712E-01    0.320E+01
DAV:  11    -0.382266697293E+03   -0.44961E-03   -0.26033E-03  1004   0.694E-01    0.254E+01
DAV:  12    -0.382267041393E+03   -0.34410E-03   -0.21611E-03   980   0.630E-01    0.204E+01
DAV:  13    -0.382267309135E+03   -0.26774E-03   -0.18347E-03   964   0.642E-01    0.166E+01
DAV:  14    -0.382267516392E+03   -0.20726E-03   -0.15039E-03   948   0.568E-01
   1 F= -.38226752E+03 E0= -.38226752E+03  d E =-.320689E-13
```

```
* Integrated atomic properties
# Integrable properties 1 to 4
# Id   cp   ncp   Name  Z   mult     Volume            Pop             Lap          electrons
  1    1    1      O    8   --   8.73162808E+01  9.25193008E+00  1.60823889E-01  7.30084018E+00
  2    2    2      O    8   --   8.75980628E+01  9.18418165E+00 -2.64966804E-02  7.26235774E+00
  3    3    3      O    8   --   1.02898189E+02  8.78282799E+00 -1.19977603E-02  6.80359384E+00
  4    4    4      O    8   --   9.24297509E+01  9.28791203E+00 -8.31075567E-02  7.29696519E+00
  5    5    5      O    8   --   8.78848873E+01  9.30435053E+00  2.31708627E+00  7.33665124E+00
  6    6    6      O    8   --   9.04907960E+01  9.31123900E+00 -1.54757175E+00  7.32033647E+00
  7    7    7      O    8   --   1.06203023E+02  9.05883205E+00 -1.57748554E+00  7.16604193E+00
  8    8    8      O    8   --   9.28379837E+01  9.22263427E+00 -1.97871427E-01  7.19223470E+00
  9    9    9      O    8   --   8.78645379E+01  9.25862184E+00 -2.94281690E-02  7.30331485E+00
  10   10   10     O    8   --   8.84193591E+01  9.19587201E+00  4.01234160E-02  7.25138096E+00
  11   11   11     O    8   --   1.12910869E+02  9.01658661E+00 -1.22279414E-01  7.05391995E+00
  12   12   12     O    8   --   9.00591502E+01  9.18205786E+00 -1.10810319E-01  7.26389389E+00
  13   13   13     O    8   --   8.68307923E+01  9.37431428E+00  1.87424742E-01  7.29827828E+00
  14   14   14     O    8   --   8.79066832E+01  9.17469393E+00  1.82545899E-02  7.27038495E+00
  15   15   15     O    8   --   1.10666520E+02  8.94781864E+00 -1.69878335E-01  7.00326021E+00
  16   16   16     O    8   --   9.26218300E+01  9.22026094E+00  1.24072649E-01  7.27260654E+00
  17   17   17     O    8   --   8.55266616E+01  9.22217862E+00  1.19258374E+00  7.27413103E+00
  18   18   18     O    8   --   8.58271658E+01  9.20945934E+00  8.03108815E-01  7.25287562E+00
  19   19   19     O    8   --   9.82844214E+01  9.20914491E+00 -2.67022650E-01  7.21971627E+00
  20   20   20     O    8   --   9.28436120E+01  9.16104752E+00  9.05300530E-01  7.13630160E+00
  21   21   21     O    8   --   8.71525870E+01  9.21441136E+00  1.53640588E-02  7.30168599E+00
  22   22   22     O    8   --   8.75871876E+01  9.32318217E+00  8.26970100E-03  7.26885904E+00
  23   23   23     O    8   --   1.05125155E+02  9.10595489E+00 -3.62704126E-02  7.17072657E+00
  24   24   24     O    8   --   8.55008145E+01  9.30928699E+00  3.51855066E-01  7.30156564E+00
  25   25   25     K    19  --   1.03583291E+02  1.80064802E+01 -2.51499177E-01  8.16388749E+00
  26   26   26     K    19  --   1.04478837E+02  1.73713286E+01 -2.05337279E-01  8.16365019E+00
  27   27   27     K    19  --   1.17249407E+02  1.75028794E+01  1.09886312E-01  8.15536089E+00
  28   28   28     K    19  --   1.25049881E+02  1.70827800E+01  1.93286830E-01  8.13188981E+00
  29   29   29     K    19  --   1.02992538E+02  1.86365740E+01 -6.24908889E-01  8.16683068E+00
  30   30   30     K    19  --   1.04529203E+02  1.73254332E+01 -9.51906190E-03  8.16383288E+00
  31   31   31     K    19  --   1.13864992E+02  1.72541949E+01 -4.95422619E-02  8.16107358E+00
  32   32   32     K    19  --   1.19383502E+02  1.79351907E+01 -3.98384548E-01  8.13346253E+00
  33   33   33     V    23  --   4.81777676E+01  2.01079602E+01  1.57407915E-01  1.07188340E+01
  34   34   34     V    23  --   5.25336240E+01  2.13797683E+01 -3.96442044E-01  1.07788108E+01
  35   35   35     Nb   41  --   6.11769740E+01  3.69556585E+01  1.93544746E+00  1.01119461E+01
  36   36   36     Nb   41  --   6.11398154E+01  3.64750220E+01  5.95465850E-01  1.00916270E+01
  37   37   37     Sb   51  --   6.04114348E+01  4.70010978E+01 -5.22337188E-01  1.18930760E+01
  38   38   38     Sb   51  --   5.96215774E+01  4.52957506E+01 -6.74598138E-02  1.18891466E+01
  39   39   39     Ta   73  --   6.21922202E+01  6.31242313E+01 -8.61524217E-01  9.97918301E+00
  40   40   40     Ta   73  --   6.11810622E+01  6.49651101E+01 -1.54858733E+00  9.97547104E+00
------------------------------------------------------------------------------------------------
  Sum                            3.59035245E+03  6.96948259E+02 -5.45037349E-11  3.24000005E+02
```

The error bar is the root of the sum of the squares of the two changes in each element's mean. It covers the settings and the choice between these two functionals, and not the choice of how to divide space.

| Element | First run (e) | Lighter settings (e) | HSE06 (e) | ± |
| --- | --- | --- | --- | --- |
| K | +0.840 | +0.841 | +0.845 | 0.004 |
| Ta | +2.973 | +2.974 | +3.023 | 0.048 |
| Nb | +2.835 | +2.835 | +2.898 | 0.064 |
| V | +2.204 | +2.189 | +2.251 | 0.065 |
| Sb | +3.095 | +3.097 | +3.109 | 0.012 |
| O | -1.206 | -1.205 | -1.222 | 0.017 |

Hirshfeld's rule divides space otherwise. It shares the density at each point among the atoms in proportion to their free, neutral densities, and usually gives smaller charges. Here it was applied to the smooth valence density of the first run.

```
* Integrated atomic properties
# Integrable properties 1 to 4
# Id   cp   ncp   Name  Z   mult     Volume            Pop             Lap          electrons
  1    1    1      O    8   --   5.45971060E+01  8.41187164E+00 -2.57699824E+00  6.31634649E+00
  2    2    2      O    8   --   5.62564413E+01  8.37281520E+00 -2.44832333E+00  6.38258890E+00
  3    3    3      O    8   --   6.82698160E+01  8.21335200E+00 -1.55648437E+00  6.23027307E+00
  4    4    4      O    8   --   5.65289460E+01  8.37475331E+00 -2.52997466E+00  6.32467152E+00
  5    5    5      O    8   --   5.50969813E+01  8.39366621E+00 -2.62460106E+00  6.33588039E+00
  6    6    6      O    8   --   5.69814898E+01  8.35051118E+00 -2.51026179E+00  6.37430689E+00
  7    7    7      O    8   --   6.66475512E+01  8.38069375E+00 -2.11912348E+00  6.39981678E+00
  8    8    8      O    8   --   5.88360166E+01  8.31030881E+00 -2.28127066E+00  6.31563517E+00
  9    9    9      O    8   --   5.48537495E+01  8.30818943E+00 -2.56122344E+00  6.31957401E+00
  10   10   10     O    8   --   5.67748628E+01  8.37074124E+00 -2.43127125E+00  6.37835450E+00
  11   11   11     O    8   --   6.83484232E+01  8.38882337E+00 -1.86194015E+00  6.34134969E+00
  12   12   12     O    8   --   5.58678808E+01  8.29697700E+00 -2.49944481E+00  6.29692369E+00
  13   13   13     O    8   --   5.44384791E+01  8.33146965E+00 -2.56460300E+00  6.31527782E+00
  14   14   14     O    8   --   5.64731896E+01  8.37333936E+00 -2.44584956E+00  6.38975421E+00
  15   15   15     O    8   --   6.84962082E+01  8.28566541E+00 -1.81630852E+00  6.31389351E+00
  16   16   16     O    8   --   5.66785991E+01  8.30124266E+00 -2.49874935E+00  6.31007940E+00
  17   17   17     O    8   --   5.41706635E+01  8.33657904E+00 -2.50208869E+00  6.32072991E+00
  18   18   18     O    8   --   5.49700342E+01  8.31877975E+00 -2.48790635E+00  6.34103080E+00
  19   19   19     O    8   --   5.92148102E+01  8.30434876E+00 -2.28833421E+00  6.35377848E+00
  20   20   20     O    8   --   5.82673007E+01  8.26101207E+00 -2.21960855E+00  6.28785933E+00
  21   21   21     O    8   --   5.46380609E+01  8.31003236E+00 -2.55990939E+00  6.31924436E+00
  22   22   22     O    8   --   5.63170091E+01  8.33756011E+00 -2.44312591E+00  6.38744305E+00
  23   23   23     O    8   --   6.05570607E+01  8.25360886E+00 -2.24875383E+00  6.29972046E+00
  24   24   24     O    8   --   5.23333153E+01  8.28662444E+00 -2.66826661E+00  6.28750285E+00
  25   25   25     K    19  --   1.26433909E+02  1.81969616E+01  1.95150473E+00  8.73619946E+00
  26   26   26     K    19  --   1.27003126E+02  1.87003167E+01  1.84669268E+00  8.73401194E+00
  27   27   27     K    19  --   1.46336159E+02  1.84042685E+01  1.64527975E+00  8.68252862E+00
  28   28   28     K    19  --   1.62934694E+02  1.85930371E+01  1.80046807E+00  8.66959755E+00
  29   29   29     K    19  --   1.26142961E+02  1.86177522E+01  1.94968138E+00  8.74068726E+00
  30   30   30     K    19  --   1.26897694E+02  1.84676638E+01  1.84480879E+00  8.73306255E+00
  31   31   31     K    19  --   1.43988978E+02  1.88798934E+01  1.66813772E+00  8.69870613E+00
  32   32   32     K    19  --   1.52056863E+02  1.85348558E+01  1.85687453E+00  8.67954152E+00
  33   33   33     V    23  --   1.24540690E+02  2.15774729E+01  4.28126594E+00  1.24470389E+01
  34   34   34     V    23  --   1.39899689E+02  2.17929663E+01  3.89671154E+00  1.24646049E+01
  35   35   35     Nb   41  --   1.34256832E+02  7.65095272E+01  5.49963419E+00  1.21528160E+01
  36   36   36     Nb   41  --   1.32600342E+02  3.85098423E+01  5.49032465E+00  1.21273813E+01
  37   37   37     Sb   51  --   1.35572421E+02  4.82605871E+01  5.68132740E+00  1.42535306E+01
  38   38   38     Sb   51  --   1.32289806E+02  4.83801922E+01  5.68344676E+00  1.42730607E+01
  39   39   39     Ta   73  --   1.44534410E+02  6.80228765E+01  5.82428481E+00  1.23230015E+01
  40   40   40     Ta   73  --   1.39249877E+02  7.14796064E+01  5.82397827E+00  1.23421935E+01
------------------------------------------------------------------------------------------------
  Sum                            3.59035245E+03  7.42800786E+02  5.93811222E-10  3.23999998E+02
```

critic2 took 25.7 s, reading the grids included, with 16 threads (Intel(R) Xeon(R) Processor).

| Element | Valence | Mean N | Hirshfeld charge (e) | Bader charge (e) |
| --- | --- | --- | --- | --- |
| K | 9 | 8.709 | +0.291 | +0.840 |
| Ta | 13 | 12.333 | +0.667 | +2.973 |
| Nb | 13 | 12.140 | +0.860 | +2.835 |
| V | 13 | 12.456 | +0.544 | +2.204 |
| Sb | 15 | 14.263 | +0.737 | +3.095 |
| O | 6 | 6.331 | -0.331 | -1.206 |

The nominal charges are oxidation states that were assumed with the composition, and not calculated, so they need not be this structure's. Against them the mean Bader charges are K +0.84 for +1 (84%), Ta +2.97 for +5 (59%), Nb +2.83 for +5 (57%), V +2.20 for +5 (44%), Sb +3.09 for +5 (62%) and O -1.21 for -2 (60%).

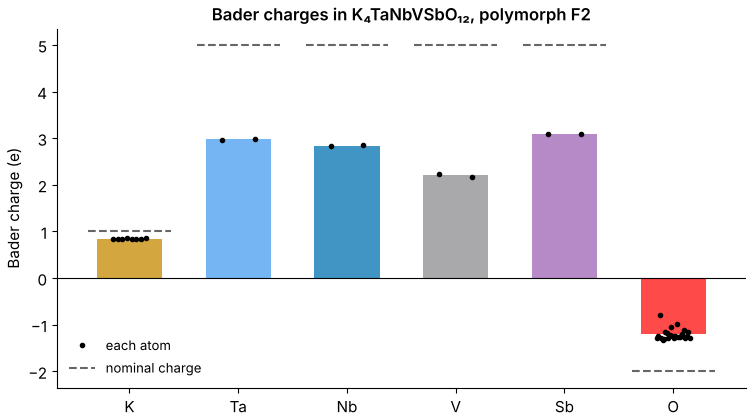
Ordering F2-26 (P1). The Bader charge of each atom (dots) and each element's mean (bars), with the assumed nominal charges (dashed).

Neighbours are pairs with no third atom in the sphere that they span, and within 1.2 times either atom's nearest distance, with each distance scaled by the two covalent radii. A contact with under a fifth of the density of the densest one between the same elements is left out, as is one whose line dips twice. Along each pair's straight line the density of all electrons was interpolated, and its least value found. That lies close to the bond critical point of an unbent bond. It is low where closed shells touch, and higher where electrons are shared. Its place divides the distance into two radii.

| Pair | Distance (Å) | In the cell | Least density (e/Å³) | First radius (Å) | Second radius (Å) |
| --- | --- | --- | --- | --- | --- |
| V1–O3 | 1.593 | 1 | 1.905 | 0.83 | 0.76 |
| V2–O15 | 1.648 | 1 | 1.633 | 0.86 | 0.79 |
| V2–O11 | 1.665 | 1 | 1.553 | 0.85 | 0.82 |
| V2–O19 | 1.762 | 1 | 1.155 | 0.90 | 0.86 |
| V1–O20 | 1.786 | 1 | 1.122 | 0.91 | 0.88 |
| V2–O23 | 1.815 | 1 | 1.001 | 0.91 | 0.91 |
| V1–O8 | 1.839 | 1 | 0.980 | 0.92 | 0.92 |
| V1–O23 | 1.856 | 1 | 0.906 | 0.93 | 0.93 |
| V1–O24 | 2.131 | 1 | 0.465 | 1.04 | 1.09 |
| Ta1–O12 | 1.932 | 1 | 0.960 | 1.02 | 0.91 |
| Ta1–O16 | 1.944 | 1 | 0.936 | 1.03 | 0.91 |
| Ta1–O17 | 1.951 | 1 | 0.951 | 1.03 | 0.92 |
| Ta2–O13 | 1.970 | 1 | 0.874 | 1.04 | 0.93 |
| Ta2–O1 | 1.976 | 1 | 0.862 | 1.05 | 0.93 |
| Ta2–O21 | 1.979 | 1 | 0.856 | 1.05 | 0.93 |
| Ta2–O9 | 1.980 | 1 | 0.854 | 1.05 | 0.93 |
| Ta1–O20 | 1.993 | 1 | 0.878 | 1.06 | 0.94 |
| Ta2–O17 | 2.002 | 1 | 0.836 | 1.04 | 0.96 |
| Ta2–O18 | 2.003 | 1 | 0.832 | 1.04 | 0.96 |
| Ta1–O4 | 2.021 | 1 | 0.770 | 1.07 | 0.95 |
| Ta1–O24 | 2.092 | 1 | 0.661 | 1.09 | 1.00 |
| Nb1–O7 | 1.815 | 1 | 1.348 | 0.96 | 0.85 |
| Nb2–O10 | 1.899 | 1 | 1.052 | 1.01 | 0.89 |
| Nb2–O18 | 1.940 | 1 | 0.947 | 1.01 | 0.93 |
| Nb1–O22 | 1.942 | 1 | 0.946 | 1.03 | 0.91 |
| Nb2–O14 | 1.943 | 1 | 0.942 | 1.03 | 0.91 |
| Nb2–O2 | 1.975 | 1 | 0.867 | 1.03 | 0.95 |
| Nb1–O2 | 1.976 | 1 | 0.870 | 1.03 | 0.95 |
| Nb2–O22 | 2.034 | 1 | 0.750 | 1.06 | 0.98 |
| Nb1–O14 | 2.053 | 1 | 0.718 | 1.07 | 0.99 |
| Nb1–O10 | 2.102 | 1 | 0.635 | 1.09 | 1.01 |
| Nb1–O6 | 2.131 | 1 | 0.564 | 1.11 | 1.02 |
| Nb2–O19 | 2.224 | 1 | 0.463 | 1.16 | 1.07 |
| Sb2–O6 | 1.942 | 1 | 0.917 | 1.01 | 0.93 |
| Sb1–O4 | 1.960 | 1 | 0.870 | 1.02 | 0.94 |
| Sb1–O5 | 1.972 | 1 | 0.819 | 1.01 | 0.97 |
| Sb1–O12 | 1.988 | 1 | 0.814 | 1.01 | 0.97 |
| Sb1–O8 | 1.993 | 1 | 0.828 | 1.02 | 0.98 |
| Sb2–O13 | 1.993 | 1 | 0.802 | 1.02 | 0.98 |
| Sb2–O1 | 1.994 | 1 | 0.799 | 1.02 | 0.98 |
| Sb2–O21 | 2.003 | 1 | 0.789 | 1.02 | 0.98 |
| Sb2–O9 | 2.007 | 1 | 0.783 | 1.02 | 0.98 |
| Sb1–O24 | 2.008 | 1 | 0.778 | 1.02 | 0.98 |
| Sb2–O5 | 2.014 | 1 | 0.741 | 1.03 | 0.99 |
| Sb1–O16 | 2.030 | 1 | 0.742 | 1.04 | 0.99 |
| K7–O11 | 2.554 | 1 | 0.170 | 1.30 | 1.25 |
| K5–O4 | 2.683 | 1 | 0.136 | 1.37 | 1.31 |
| K3–O19 | 2.690 | 1 | 0.128 | 1.37 | 1.32 |
| K4–O8 | 2.695 | 1 | 0.119 | 1.37 | 1.32 |
| K7–O14 | 2.700 | 1 | 0.128 | 1.38 | 1.32 |
| K8–O8 | 2.706 | 1 | 0.121 | 1.38 | 1.33 |
| K3–O15 | 2.711 | 1 | 0.121 | 1.38 | 1.33 |
| K5–O16 | 2.717 | 1 | 0.124 | 1.39 | 1.33 |
| K5–O9 | 2.752 | 1 | 0.116 | 1.40 | 1.35 |
| K1–O17 | 2.753 | 1 | 0.113 | 1.40 | 1.35 |
| K5–O17 | 2.756 | 1 | 0.113 | 1.41 | 1.35 |
| K2–O2 | 2.760 | 1 | 0.111 | 1.41 | 1.35 |
| K7–O10 | 2.767 | 1 | 0.109 | 1.41 | 1.36 |
| K1–O5 | 2.768 | 1 | 0.113 | 1.38 | 1.38 |
| K7–O19 | 2.769 | 1 | 0.111 | 1.41 | 1.36 |
| K1–O24 | 2.773 | 1 | 0.108 | 1.41 | 1.36 |
| K6–O6 | 2.773 | 1 | 0.112 | 1.39 | 1.39 |
| K5–O13 | 2.780 | 1 | 0.109 | 1.42 | 1.36 |
| K1–O9 | 2.785 | 1 | 0.108 | 1.42 | 1.36 |
| K2–O6 | 2.792 | 1 | 0.108 | 1.40 | 1.40 |
| K2–O22 | 2.793 | 1 | 0.104 | 1.42 | 1.37 |
| K1–O1 | 2.794 | 1 | 0.106 | 1.42 | 1.37 |
| K5–O1 | 2.797 | 1 | 0.105 | 1.43 | 1.37 |
| K2–O18 | 2.800 | 1 | 0.104 | 1.43 | 1.37 |
| K5–O21 | 2.800 | 1 | 0.105 | 1.40 | 1.40 |
| K7–O7 | 2.800 | 1 | 0.102 | 1.43 | 1.37 |
| K1–O12 | 2.801 | 1 | 0.105 | 1.43 | 1.37 |
| K5–O5 | 2.801 | 1 | 0.106 | 1.40 | 1.40 |
| K6–O18 | 2.805 | 1 | 0.102 | 1.43 | 1.37 |
| K6–O18 | 2.808 | 1 | 0.102 | 1.43 | 1.38 |
| K3–O7 | 2.809 | 1 | 0.100 | 1.43 | 1.38 |
| K6–O22 | 2.811 | 1 | 0.102 | 1.43 | 1.38 |
| K3–O7 | 2.812 | 1 | 0.101 | 1.41 | 1.41 |
| K1–O21 | 2.814 | 1 | 0.102 | 1.41 | 1.41 |
| K2–O21 | 2.817 | 1 | 0.101 | 1.41 | 1.41 |
| K7–O22 | 2.817 | 1 | 0.102 | 1.41 | 1.41 |
| K1–O13 | 2.818 | 1 | 0.100 | 1.41 | 1.41 |
| K6–O21 | 2.820 | 1 | 0.101 | 1.41 | 1.41 |
| K2–O6 | 2.822 | 1 | 0.102 | 1.41 | 1.41 |
| K6–O14 | 2.822 | 1 | 0.098 | 1.44 | 1.38 |
| K3–O14 | 2.823 | 1 | 0.100 | 1.41 | 1.41 |
| K6–O10 | 2.823 | 1 | 0.098 | 1.44 | 1.38 |
| K2–O18 | 2.829 | 1 | 0.097 | 1.44 | 1.39 |
| K5–O5 | 2.829 | 1 | 0.100 | 1.41 | 1.41 |
| K6–O2 | 2.830 | 1 | 0.098 | 1.42 | 1.42 |
| K3–O22 | 2.832 | 1 | 0.097 | 1.42 | 1.42 |
| K7–O7 | 2.835 | 1 | 0.097 | 1.42 | 1.42 |
| K2–O1 | 2.840 | 1 | 0.096 | 1.42 | 1.42 |
| K1–O5 | 2.844 | 1 | 0.098 | 1.42 | 1.42 |
| K6–O13 | 2.844 | 1 | 0.096 | 1.42 | 1.42 |
| K2–O13 | 2.849 | 1 | 0.095 | 1.42 | 1.42 |
| K6–O1 | 2.853 | 1 | 0.094 | 1.43 | 1.43 |
| K3–O10 | 2.855 | 1 | 0.091 | 1.43 | 1.43 |
| K6–O6 | 2.857 | 1 | 0.096 | 1.43 | 1.43 |
| K2–O10 | 2.858 | 1 | 0.092 | 1.43 | 1.43 |
| K5–O17 | 2.858 | 1 | 0.093 | 1.43 | 1.43 |
| K2–O14 | 2.865 | 1 | 0.092 | 1.43 | 1.43 |
| K6–O9 | 2.865 | 1 | 0.092 | 1.43 | 1.43 |
| K7–O19 | 2.867 | 1 | 0.090 | 1.43 | 1.43 |
| K2–O9 | 2.871 | 1 | 0.090 | 1.44 | 1.44 |
| K3–O2 | 2.871 | 1 | 0.088 | 1.44 | 1.44 |
| K1–O4 | 2.876 | 1 | 0.091 | 1.44 | 1.44 |
| K1–O17 | 2.877 | 1 | 0.090 | 1.44 | 1.44 |
| K5–O12 | 2.900 | 1 | 0.086 | 1.45 | 1.45 |
| K1–O16 | 2.902 | 1 | 0.087 | 1.45 | 1.45 |
| K5–O24 | 3.106 | 1 | 0.056 | 1.55 | 1.55 |
| K2–Nb2 | 3.380 | 1 | 0.066 | 1.55 | 1.83 |
| K6–Nb2 | 3.381 | 1 | 0.067 | 1.56 | 1.83 |
| K1–Ta1 | 3.385 | 1 | 0.065 | 1.59 | 1.79 |
| K1–Sb1 | 3.407 | 1 | 0.062 | 1.57 | 1.84 |
| K6–Sb2 | 3.453 | 1 | 0.060 | 1.59 | 1.86 |
| K8–V1 | 3.164 | 1 | 0.054 | 1.61 | 1.55 |
| K4–K8 | 3.243 | 1 | 0.036 | 1.62 | 1.62 |
| K3–K4 | 3.654 | 1 | 0.018 | 1.83 | 1.83 |
| K4–K7 | 3.665 | 1 | 0.019 | 1.83 | 1.83 |
| K4–K8 | 3.709 | 1 | 0.016 | 1.85 | 1.85 |
| K3–K4 | 3.810 | 1 | 0.020 | 1.91 | 1.91 |
| K3–K7 | 3.860 | 1 | 0.020 | 1.93 | 1.93 |
| K2–K6 | 3.962 | 1 | 0.023 | 1.98 | 1.98 |

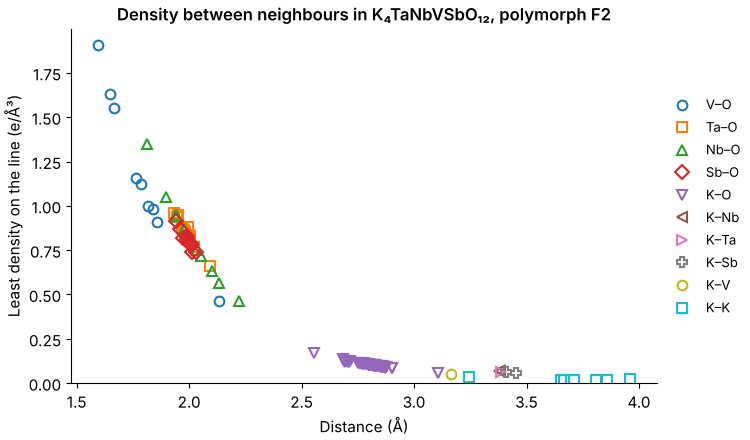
Ordering F2-26 (P1). The least electron density on the straight line between each pair of neighbours, against their distance.

This is the density in e/Å³ along the densest contact of each pair of elements, against the share of the way from the first atom to the second.

| Share | V–O, 1.59 Å | Ta–O, 1.93 Å | Nb–O, 1.81 Å | Sb–O, 1.94 Å | K–O, 2.55 Å | K–Nb, 3.38 Å | K–Ta, 3.39 Å | K–Sb, 3.41 Å | K–V, 3.16 Å | K–K, 3.24 Å |
| --- | --- | --- | --- | --- | --- | --- | --- | --- | --- | --- |
| 0.15 | 26.8 | 106 | 63.1 | 38.6 | 5.33 | 3.77 | 3.76 | 3.73 | 4.05 | 3.96 |
| 0.20 | 13.4 | 31.1 | 16.3 | 25.4 | 3.71 | 2.11 | 2.11 | 2.06 | 2.51 | 2.37 |
| 0.25 | 10.3 | 12.7 | 7.54 | 14 | 2.44 | 0.955 | 0.954 | 0.926 | 1.25 | 1.13 |
| 0.30 | 7.21 | 6.67 | 5.13 | 6.66 | 1.39 | 0.403 | 0.403 | 0.387 | 0.571 | 0.495 |
| 0.35 | 4.71 | 3.69 | 3.53 | 3.14 | 0.742 | 0.174 | 0.174 | 0.166 | 0.255 | 0.21 |
| 0.40 | 3.11 | 2.1 | 2.39 | 1.65 | 0.394 | 0.0905 | 0.0897 | 0.0846 | 0.121 | 0.0925 |
| 0.45 | 2.26 | 1.32 | 1.7 | 1.08 | 0.229 | 0.0674 | 0.066 | 0.0623 | 0.0689 | 0.0473 |
| 0.50 | 1.93 | 1 | 1.39 | 0.924 | 0.172 | 0.0712 | 0.0694 | 0.0672 | 0.0545 | 0.0357 |
| 0.55 | 1.97 | 0.979 | 1.37 | 0.969 | 0.189 | 0.0899 | 0.0883 | 0.0896 | 0.0607 | 0.0471 |
| 0.60 | 2.28 | 1.18 | 1.61 | 1.19 | 0.278 | 0.126 | 0.125 | 0.131 | 0.0884 | 0.0922 |
| 0.65 | 2.86 | 1.6 | 2.1 | 1.59 | 0.465 | 0.206 | 0.207 | 0.208 | 0.16 | 0.209 |
| 0.70 | 3.72 | 2.29 | 2.88 | 2.22 | 0.838 | 0.433 | 0.449 | 0.377 | 0.372 | 0.494 |
| 0.75 | 4.87 | 3.34 | 4.02 | 3.17 | 1.55 | 1.12 | 1.23 | 0.908 | 1.05 | 1.13 |
| 0.80 | 6.24 | 4.77 | 5.51 | 4.47 | 2.81 | 2.87 | 3.63 | 3.02 | 3.1 | 2.36 |
| 0.85 | 8.62 | 6.55 | 7.45 | 6.1 | 4.85 | 6.11 | 10.7 | 11.6 | 8.27 | 3.96 |

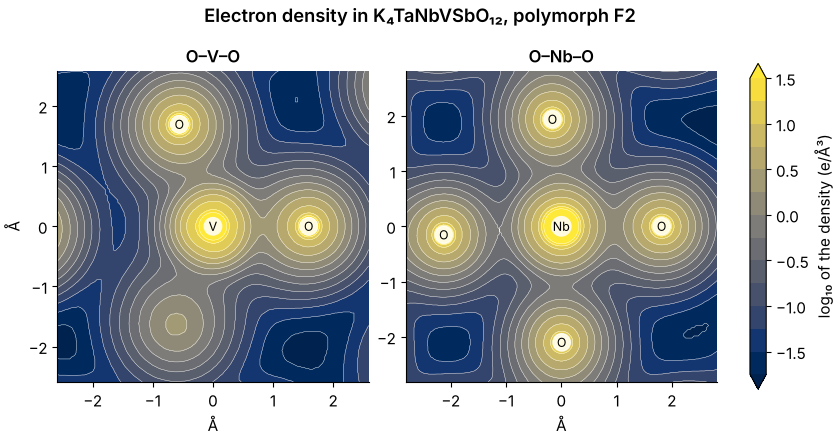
Ordering F2-26 (P1). The density of all electrons in planes through O–V–O and O–Nb–O, with contours a quarter of a decade apart. Atoms within 0.35 Å of a plane are labelled.

The electron localisation function, ELF, is near 1 where electrons pair, 0.5 in a uniform gas, and near 0 between closed shells. It was found from the smooth valence orbitals on a grid of 36×36×108 points, so it is only qualitative near a nucleus, and means nothing inside the cores. These are its values along the same lines.

| Share | V–O | Ta–O | Nb–O | Sb–O | K–O | K–Nb | K–Ta | K–Sb | K–V | K–K |
| --- | --- | --- | --- | --- | --- | --- | --- | --- | --- | --- |
| 0.25 | 0.70 | 0.85 | 0.81 | 0.04 | 0.87 | 0.83 | 0.83 | 0.83 | 0.86 | 0.86 |
| 0.30 | 0.70 | 0.82 | 0.81 | 0.12 | 0.85 | 0.65 | 0.66 | 0.65 | 0.78 | 0.78 |
| 0.35 | 0.61 | 0.73 | 0.74 | 0.21 | 0.74 | 0.23 | 0.24 | 0.23 | 0.53 | 0.54 |
| 0.40 | 0.48 | 0.51 | 0.58 | 0.28 | 0.44 | 0.04 | 0.04 | 0.04 | 0.16 | 0.16 |
| 0.45 | 0.36 | 0.29 | 0.41 | 0.33 | 0.13 | 0.02 | 0.02 | 0.02 | 0.03 | 0.02 |
| 0.50 | 0.35 | 0.21 | 0.32 | 0.40 | 0.04 | 0.03 | 0.03 | 0.03 | 0.02 | 0.01 |
| 0.55 | 0.48 | 0.31 | 0.40 | 0.53 | 0.09 | 0.04 | 0.04 | 0.06 | 0.02 | 0.02 |
| 0.60 | 0.64 | 0.54 | 0.59 | 0.67 | 0.34 | 0.05 | 0.05 | 0.09 | 0.03 | 0.16 |
| 0.65 | 0.75 | 0.72 | 0.74 | 0.77 | 0.65 | 0.07 | 0.06 | 0.13 | 0.07 | 0.54 |
| 0.70 | 0.77 | 0.80 | 0.81 | 0.80 | 0.80 | 0.18 | 0.16 | 0.20 | 0.20 | 0.78 |
| 0.75 | 0.72 | 0.79 | 0.80 | 0.76 | 0.84 | 0.55 | 0.50 | 0.26 | 0.53 | 0.86 |

| Pair | Mean ELF where the density is least |
| --- | --- |
| V–O | 0.29 |
| Ta–O | 0.24 |
| Nb–O | 0.24 |
| Sb–O | 0.38 |
| K–O | 0.03 |
| K–Nb | 0.02 |
| K–Ta | 0.02 |
| K–Sb | 0.02 |
| K–V | 0.02 |
| K–K | 0.01 |

Its maxima above 0.6 that lie over 0.45 Å from every nucleus mark bonding pairs, lone pairs, or the closed outer shell of an anion or a cation. One this close to a heavy atom can lie inside its core. In a void with almost no density the function is unreliable. Those over 0.5 Å beyond the nearest atom's covalent radius aren't listed. This is the highest beside each site.

| Nearest site | ELF | Fractional position | Distance (Å) | Next nearest | Its distance (Å) |
| --- | --- | --- | --- | --- | --- |
| K8 | 0.88 | 0.583 0.333 0.611 | 0.68 | O11 | 2.43 |
| K4 | 0.88 | 0.583 0.056 0.528 | 0.67 | O3 | 2.33 |
| K3 | 0.88 | 0.000 0.944 0.324 | 0.68 | O2 | 2.20 |
| K7 | 0.88 | 0.500 0.528 0.315 | 0.68 | O22 | 2.21 |
| K5 | 0.88 | 0.417 0.556 0.852 | 0.66 | O4 | 2.36 |
| O8 | 0.88 | 0.417 0.056 0.630 | 0.62 | K8 | 2.11 |
| K1 | 0.88 | 0.000 0.972 0.917 | 0.67 | O21 | 2.27 |
| K6 | 0.88 | 0.417 0.417 0.111 | 0.68 | O18 | 2.34 |
| K2 | 0.88 | 0.056 0.889 0.120 | 0.66 | O18 | 2.24 |
| O3 | 0.87 | 0.833 0.111 0.620 | 0.64 | V1 | 2.23 |
| O7 | 0.87 | 0.583 0.028 0.380 | 0.59 | K4 | 2.09 |
| O15 | 0.87 | 0.250 0.167 0.500 | 0.58 | K4 | 2.21 |
| Nb1 | 0.87 | 0.583 0.056 0.250 | 0.53 | O10 | 1.62 |
| O11 | 0.87 | 0.694 0.389 0.509 | 0.60 | V2 | 2.17 |
| Nb2 | 0.87 | 0.000 0.472 0.259 | 0.52 | O10 | 1.75 |
| O24 | 0.87 | 0.111 0.833 0.769 | 0.61 | Sb1 | 2.14 |
| O5 | 0.87 | 0.361 0.000 0.880 | 0.59 | Sb1 | 2.09 |
| O20 | 0.86 | 0.889 0.528 0.620 | 0.59 | V1 | 2.03 |
| Ta1 | 0.86 | 0.028 0.528 0.769 | 0.53 | O24 | 1.63 |
| O23 | 0.86 | 0.250 0.778 0.509 | 0.61 | V2 | 2.14 |
| O4 | 0.86 | 0.639 0.667 0.787 | 0.57 | Sb1 | 2.09 |
| O6 | 0.86 | 0.417 0.056 0.120 | 0.61 | Nb1 | 2.11 |
| O12 | 0.86 | 0.806 0.167 0.759 | 0.64 | Ta1 | 1.93 |
| Ta2 | 0.86 | 0.944 0.500 0.972 | 0.47 | O17 | 1.62 |
| O16 | 0.86 | 0.278 0.333 0.778 | 0.59 | Ta1 | 2.01 |
| O9 | 0.85 | 0.806 0.194 0.972 | 0.60 | Ta2 | 2.02 |
| O21 | 0.85 | 0.167 0.778 0.972 | 0.61 | Ta2 | 1.93 |
| O1 | 0.85 | 0.806 0.778 0.972 | 0.58 | Ta2 | 1.93 |
| O13 | 0.85 | 0.167 0.194 0.972 | 0.62 | Ta2 | 2.00 |
| O19 | 0.85 | 0.944 0.583 0.361 | 0.62 | V2 | 1.89 |
| O10 | 0.85 | 0.694 0.222 0.250 | 0.57 | Nb1 | 1.63 |
| O22 | 0.85 | 0.194 0.722 0.213 | 0.58 | Nb2 | 1.66 |
| O2 | 0.85 | 0.833 0.722 0.204 | 0.60 | Nb2 | 1.70 |
| O14 | 0.84 | 0.361 0.222 0.250 | 0.56 | Nb1 | 1.60 |
| O17 | 0.84 | 0.972 0.583 0.898 | 0.59 | Ta2 | 1.73 |
| O18 | 0.84 | 0.028 0.389 0.120 | 0.61 | Nb2 | 1.94 |
| V1 | 0.83 | 0.167 0.750 0.630 | 0.53 | O20 | 1.67 |
| V2 | 0.83 | 0.111 0.500 0.454 | 0.48 | O15 | 1.58 |

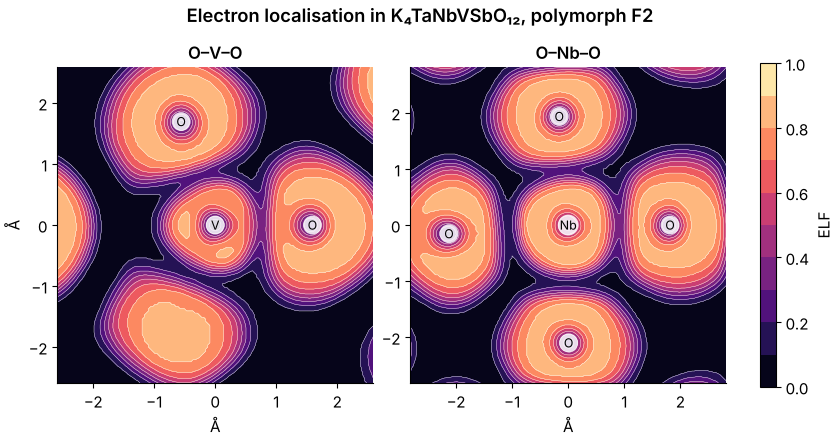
Ordering F2-26 (P1). The electron localisation function of the valence electrons in planes through O–V–O and O–Nb–O. Atoms within 0.35 Å of a plane are labelled, and values inside their cores mean nothing. Any specks or ragged edges where the density is low are numerical noise.

VASP averages an electron's electrostatic energy in the smooth density over a small sphere round each nucleus. Between atoms of one element, a lower energy tends to bind the core electrons more tightly. It isn't a core level, which also feels exchange and correlation, and the true shape of the atom's own shells inside its sphere. So calculated core levels can split by more or less. These are VASP's values in eV, with the atoms in order of atomic number.

```
 average (electrostatic) potential at core
       1-118.5547       2-118.3238       3-119.3254       4-118.3044       5-118.5266
       6-117.9371       7-118.0329       8-118.8702       9-118.5341      10-118.3973
      11-118.5212      12-118.9731      13-118.5555      14-118.3027      15-118.5492
      16-118.5540      17-118.6217      18-118.6755      19-118.7133      20-118.8358
      21-118.5143      22-118.3087      23-119.1812      24-118.8465      25 -79.6142
      26 -79.5034      27 -79.9975      28 -80.1008      29 -79.5231      30 -79.5250
      31 -79.7481      32 -80.2327      33-103.0932      34-102.4114      35-110.5965
      36-110.9517      37 -88.1336      38 -87.9855      39 -96.2801      40 -96.2724
```

| Site | Energy at the core (eV) | Below the element's mean (eV) | Madelung potential of the Bader charges (V) | Of the nominal charges (V) |
| --- | --- | --- | --- | --- |
| K1 | -79.614 | -0.17 | -8.46 | -10.43 |
| K2 | -79.503 | -0.28 | -8.71 | -10.86 |
| K3 | -79.998 | +0.22 | -8.68 | -12.32 |
| K4 | -80.101 | +0.32 | -9.73 | -15.81 |
| K5 | -79.523 | -0.26 | -8.51 | -10.59 |
| K6 | -79.525 | -0.26 | -8.66 | -10.80 |
| K7 | -79.748 | -0.03 | -8.81 | -12.72 |
| K8 | -80.233 | +0.45 | -9.10 | -13.07 |
| Ta1 | -96.280 | 0.00 | -30.93 | -50.61 |
| Ta2 | -96.272 | 0.00 | -31.16 | -50.74 |
| Nb1 | -110.597 | -0.18 | -30.18 | -52.15 |
| Nb2 | -110.952 | +0.18 | -30.07 | -51.24 |
| V1 | -103.093 | +0.34 | -25.65 | -53.14 |
| V2 | -102.411 | -0.34 | -25.86 | -54.59 |
| Sb1 | -88.134 | +0.07 | -31.79 | -50.42 |
| Sb2 | -87.986 | -0.07 | -32.12 | -50.68 |
| O1 | -118.555 | -0.03 | +16.50 | +26.71 |
| O2 | -118.324 | -0.26 | +15.33 | +25.83 |
| O3 | -119.325 | +0.74 | +9.05 | +22.81 |
| O4 | -118.304 | -0.28 | +16.10 | +26.13 |
| O5 | -118.527 | -0.06 | +17.13 | +26.77 |
| O6 | -117.937 | -0.64 | +15.86 | +25.53 |
| O7 | -118.033 | -0.55 | +12.91 | +20.57 |
| O8 | -118.870 | +0.29 | +14.60 | +26.01 |
| O9 | -118.534 | -0.05 | +16.46 | +26.57 |
| O10 | -118.397 | -0.18 | +15.19 | +25.59 |
| O11 | -118.521 | -0.06 | +11.53 | +22.66 |
| O12 | -118.973 | +0.39 | +16.19 | +25.86 |
| O13 | -118.555 | -0.03 | +16.49 | +26.71 |
| O14 | -118.303 | -0.28 | +15.37 | +25.61 |
| O15 | -118.549 | -0.03 | +10.72 | +22.29 |
| O16 | -118.554 | -0.03 | +15.96 | +26.22 |
| O17 | -118.622 | +0.04 | +16.38 | +27.16 |
| O18 | -118.675 | +0.09 | +15.91 | +26.95 |
| O19 | -118.713 | +0.13 | +14.65 | +26.93 |
| O20 | -118.836 | +0.25 | +14.04 | +27.48 |
| O21 | -118.514 | -0.07 | +16.40 | +26.53 |
| O22 | -118.309 | -0.27 | +15.36 | +25.74 |
| O23 | -119.181 | +0.60 | +14.08 | +28.53 |
| O24 | -118.847 | +0.26 | +16.98 | +29.59 |

The Madelung potentials are Ewald sums over point charges at the other nuclei. A higher one binds electrons more tightly, but it leaves out the atom's own charge and the shapes of its neighbours, so it need not follow small shifts. Their energy, E = ½ Σ qV, is -14.56 eV per atom with the Bader charges and -42.58 with the nominal ones.

### Means over the orderings

The weights are scaled to add to one: 0.567, 0.311 and 0.122. The spread is the weighted standard deviation.

| Element | Bader charge (e) | Spread between orderings (e) | Volume (Å³) |
| --- | --- | --- | --- |
| K | +0.840 | 0.000 | 16.52 |
| Ta | +2.969 | 0.007 | 9.17 |
| Nb | +2.837 | 0.005 | 9.14 |
| V | +2.204 | 0.001 | 7.45 |
| Sb | +3.092 | 0.002 | 8.89 |
| O | -1.205 | 0.000 | 13.75 |

| Pair | Distance (Å) | Least density (e/Å³) | Orderings that have it |
| --- | --- | --- | --- |
| V–O | 1.787 | 1.193 | F2-1 (P1), F2-8 (P1) and F2-26 (P1) |
| Ta–O | 1.989 | 0.854 | F2-1 (P1), F2-8 (P1) and F2-26 (P1) |
| Nb–O | 2.003 | 0.840 | F2-1 (P1), F2-8 (P1) and F2-26 (P1) |
| Sb–O | 1.992 | 0.812 | F2-1 (P1), F2-8 (P1) and F2-26 (P1) |
| K–O | 2.806 | 0.104 | F2-1 (P1), F2-8 (P1) and F2-26 (P1) |
| K–Ta | 3.384 | 0.066 | F2-1 (P1), F2-8 (P1) and F2-26 (P1) |
| K–Nb | 3.380 | 0.066 | F2-1 (P1), F2-8 (P1) and F2-26 (P1) |
| K–Sb | 3.436 | 0.060 | F2-1 (P1) and F2-26 (P1) |
| K–V | 3.187 | 0.052 | F2-1 (P1), F2-8 (P1) and F2-26 (P1) |
| K–K | 3.658 | 0.022 | F2-1 (P1), F2-8 (P1) and F2-26 (P1) |

## Thermal expansion and heat capacity of polymorph F2

The phonons here are calculated in the learned interatomic potential that was used for the structure search.

A harmonic crystal doesn't expand. A real one does because its frequencies change with strain, so that straining it can lower the phonons' free energy at the cost of some elastic energy. Two routes are taken. The first expands to first order about the static structure, which gives every direction. The second finds the least of the free energy over several volumes, which also gives the bulk modulus against temperature, but it keeps the static shape of the cell at each volume. Neither includes the change of frequency that the phonons' own amplitudes bring.

Polymorph F2 is an ensemble of orderings. The values are for ordering F2-1 (P1, 40 atoms), ordering F2-8 (P1, 40 atoms) and ordering F2-26 (P1, 40 atoms), which stand for 55%, 30% and 12% of its weight at 300 K, each for itself and for any uncalculated orderings that are assigned to it. Its values are their averages with those weights, scaled to add up to one, at every temperature, and a spread is their weighted standard deviation. Each is a periodic ordering, so disorder within a crystal isn't included.

### Ordering F2-1

The ordering (P1, 40 atoms) was taken from DFT and relaxed again in the learned potential, since phonons need a structure at rest in the forces that are used. Its volume went from 13.295 to 13.224 Å³ per atom, a change of −0.5%, and the furthest that an atom moved within the cell was 0.029 Å. The conventional cell is then a = 5.602, b = 5.620 and c = 16.823 Å, with α = 89.8°, β = 87.2° and γ = 89.8°.

The force constants come from moving each of the 40 atoms of the primitive cell by ±0.02 Å along three axes, in a supercell of 3120 atoms whose shortest repeat is 36.4 Å. On a mesh of 10×10×4 wave vectors, which avoids Γ, the frequencies reach 31.01 THz and average 10.42 THz. The lowest is 0.46 THz, so none on this mesh is imaginary.

The softest interpolated modes were calculated again in supercells that hold their wave vectors, which are given in the conventional cell's reciprocal axes.

| q | Atoms in the supercell | Lowest mode as interpolated (THz) | Calculated directly (THz) |
| --- | --- | --- | --- |
| (0, 0, 1/8) | 320 | 0.07i | 0.24 |

The mesh's modes are spread as follows, per atom of the crystal. Each mode is divided among the elements by their shares of its kinetic energy.

| Frequency (THz) | All | O | K | V | Nb | Sb | Ta |
| --- | --- | --- | --- | --- | --- | --- | --- |
| 0.00 to 1.03 | 0.0031 | 0.0007 | 0.0006 | 0.0002 | 0.0004 | 0.0005 | 0.0007 |
| 1.03 to 2.07 | 0.0405 | 0.0156 | 0.0118 | 0.0037 | 0.0024 | 0.0027 | 0.0044 |
| 2.07 to 3.10 | 0.1124 | 0.0272 | 0.0310 | 0.0100 | 0.0128 | 0.0095 | 0.0220 |
| 3.10 to 4.14 | 0.2247 | 0.0484 | 0.0939 | 0.0150 | 0.0181 | 0.0129 | 0.0365 |
| 4.14 to 5.17 | 0.3284 | 0.0722 | 0.1863 | 0.0128 | 0.0165 | 0.0175 | 0.0232 |
| 5.17 to 6.20 | 0.3474 | 0.1019 | 0.1922 | 0.0099 | 0.0138 | 0.0155 | 0.0140 |
| 6.20 to 7.24 | 0.2330 | 0.1173 | 0.0570 | 0.0096 | 0.0150 | 0.0214 | 0.0128 |
| 7.24 to 8.27 | 0.1919 | 0.1238 | 0.0162 | 0.0078 | 0.0158 | 0.0161 | 0.0121 |
| 8.27 to 9.30 | 0.1874 | 0.1342 | 0.0050 | 0.0064 | 0.0135 | 0.0189 | 0.0094 |
| 9.30 to 10.34 | 0.1889 | 0.1499 | 0.0023 | 0.0064 | 0.0100 | 0.0155 | 0.0048 |
| 10.34 to 11.37 | 0.1786 | 0.1507 | 0.0014 | 0.0110 | 0.0088 | 0.0049 | 0.0019 |
| 11.37 to 12.41 | 0.1346 | 0.1185 | 0.0008 | 0.0048 | 0.0048 | 0.0037 | 0.0020 |
| 12.41 to 13.44 | 0.1210 | 0.1074 | 0.0007 | 0.0011 | 0.0065 | 0.0032 | 0.0021 |
| 13.44 to 14.47 | 0.0331 | 0.0277 | 0.0002 | 0.0001 | 0.0016 | 0.0023 | 0.0013 |
| 14.47 to 15.51 | 0.0445 | 0.0349 | 0.0001 | 0.0086 | 0.0001 | 0.0004 | 0.0004 |
| 15.51 to 16.54 | 0.0401 | 0.0378 | 0.0000 | 0.0014 | 0.0007 | 0.0001 | 0.0001 |
| 16.54 to 17.58 | 0.0830 | 0.0775 | 0.0001 | 0.0029 | 0.0014 | 0.0010 | 0.0002 |
| 17.58 to 18.61 | 0.0737 | 0.0684 | 0.0001 | 0.0026 | 0.0019 | 0.0006 | 0.0003 |
| 18.61 to 19.64 | 0.0670 | 0.0616 | 0.0000 | 0.0041 | 0.0003 | 0.0007 | 0.0004 |
| 19.64 to 20.68 | 0.0480 | 0.0444 | 0.0000 | 0.0025 | 0.0001 | 0.0008 | 0.0002 |
| 20.68 to 21.71 | 0.0191 | 0.0174 | 0.0000 | 0.0013 | 0.0001 | 0.0003 | 0.0001 |
| 21.71 to 22.74 | 0.0498 | 0.0414 | 0.0001 | 0.0049 | 0.0030 | 0.0003 | 0.0000 |
| 22.74 to 23.78 | 0.0251 | 0.0222 | 0.0000 | 0.0023 | 0.0004 | 0.0001 | 0.0001 |
| 23.78 to 24.81 | 0.0136 | 0.0128 | 0.0000 | 0.0003 | 0.0001 | 0.0001 | 0.0002 |
| 24.81 to 25.85 | 0.0365 | 0.0348 | 0.0001 | 0.0007 | 0.0001 | 0.0002 | 0.0006 |
| 25.85 to 26.88 | 0.0585 | 0.0555 | 0.0001 | 0.0009 | 0.0012 | 0.0006 | 0.0001 |
| 26.88 to 27.91 | 0.0659 | 0.0590 | 0.0000 | 0.0058 | 0.0007 | 0.0003 | 0.0000 |
| 27.91 to 28.95 | 0.0251 | 0.0185 | 0.0000 | 0.0066 | 0.0000 | 0.0000 | 0.0000 |
| 29.98 to 31.02 | 0.0250 | 0.0184 | 0.0000 | 0.0065 | 0.0000 | 0.0000 | 0.0000 |

#### Heat capacity and entropy

With x = hν/kT, a mode adds k·x²eˣ/(eˣ − 1)² to the heat capacity, k[x/(eˣ − 1) − ln(1 − e⁻ˣ)] to the entropy, and hν/2 + kT ln(1 − e⁻ˣ) to the free energy. These are averaged over the mesh, and given per atom. The mean square frequency is 155.92 THz², which corresponds to a Debye temperature of (h/k)·√(5⟨ν²⟩/3) = 774 K.

| T (K) | Free energy (meV) | Energy (meV) | Entropy (k) | Cv (k) | Cv (J/(g K)) |
| --- | --- | --- | --- | --- | --- |
| 0 | 64.63 | 64.63 | 0.0000 | 0.0000 | 0.0000 |
| 30 | 64.62 | 64.69 | 0.0292 | 0.0936 | 0.0196 |
| 40 | 64.58 | 64.82 | 0.0704 | 0.2040 | 0.0427 |
| 50 | 64.49 | 65.05 | 0.1303 | 0.3415 | 0.0714 |
| 75 | 64.00 | 66.19 | 0.3392 | 0.7136 | 0.1493 |
| 100 | 63.00 | 68.10 | 0.5921 | 1.0518 | 0.2200 |
| 125 | 61.44 | 70.68 | 0.8582 | 1.3342 | 0.2791 |
| 150 | 59.30 | 73.81 | 1.1227 | 1.5661 | 0.3276 |
| 200 | 53.37 | 81.36 | 1.6242 | 1.9159 | 0.4008 |
| 250 | 45.37 | 90.17 | 2.0796 | 2.1612 | 0.4521 |
| 300 | 35.51 | 99.89 | 2.4901 | 2.3382 | 0.4891 |
| 350 | 23.97 | 110.26 | 2.8609 | 2.4684 | 0.5164 |
| 400 | 10.91 | 121.11 | 3.1971 | 2.5661 | 0.5368 |
| 450 | −3.54 | 132.34 | 3.5039 | 2.6406 | 0.5524 |
| 500 | −19.25 | 143.84 | 3.7852 | 2.6983 | 0.5644 |
| 600 | −54.08 | 167.47 | 4.2849 | 2.7799 | 0.5815 |
| 700 | −92.91 | 191.67 | 4.7177 | 2.8332 | 0.5927 |
| 800 | −135.23 | 216.25 | 5.0986 | 2.8696 | 0.6003 |
| 900 | −180.66 | 241.10 | 5.4381 | 2.8954 | 0.6057 |
| 1000 | −228.86 | 266.14 | 5.7442 | 2.9144 | 0.6096 |

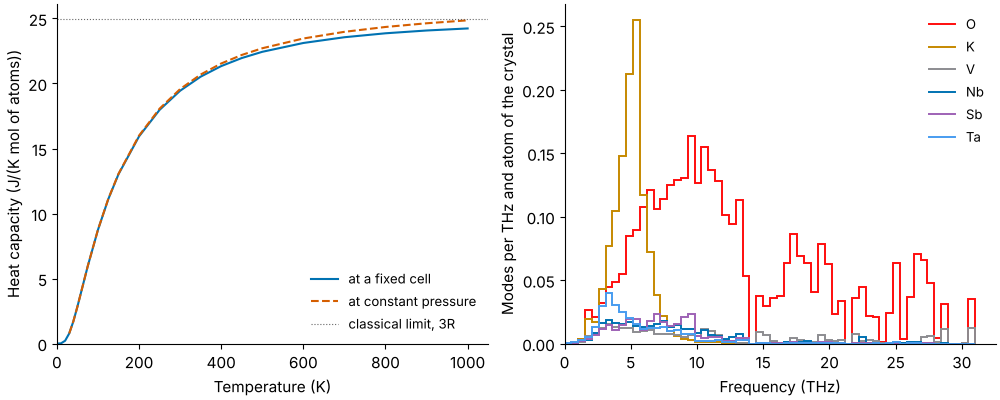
The lattice's heat capacity in ordering F2-1 (left), and the density of the phonons from which it comes, divided among the elements by their shares of each mode's kinetic energy (right).

#### Stiffness

The cell was strained by ±0.6% in each of the six Voigt directions, with shears as engineering strains, and its atoms were relaxed each time. x, y and z are the Cartesian axes in which the conventional cell's unit vectors are a = (1.000, 0.000, 0.001), b = (0.004, 1.000, −0.001), c = (0.048, 0.005, 0.999). Stresses are in GPa, and positive in tension.

| Strain | xx | yy | zz | yz | xz | xy | Energy (meV/atom) | Largest shift (Å) |
| --- | --- | --- | --- | --- | --- | --- | --- | --- |
| +xx | 1.432 | 0.470 | 0.328 | −0.013 | −0.053 | 0.002 | 0.359 | 0.015 |
| −xx | −1.494 | −0.509 | −0.341 | 0.013 | 0.055 | 0.001 | 0.369 | 0.016 |
| +yy | 0.470 | 1.379 | 0.290 | −0.038 | −0.010 | 0.015 | 0.346 | 0.018 |
| −yy | −0.509 | −1.446 | −0.297 | 0.039 | 0.009 | −0.017 | 0.355 | 0.018 |
| +zz | 0.326 | 0.289 | 0.996 | −0.087 | −0.088 | 0.028 | 0.251 | 0.041 |
| −zz | −0.343 | −0.299 | −1.092 | 0.081 | 0.091 | −0.030 | 0.268 | 0.038 |
| +yz | −0.013 | −0.039 | −0.087 | 0.347 | 0.047 | 0.010 | 0.088 | 0.024 |
| −yz | 0.012 | 0.038 | 0.082 | −0.348 | −0.046 | −0.010 | 0.088 | 0.023 |
| +xz | −0.056 | −0.010 | −0.094 | 0.045 | 0.368 | −0.035 | 0.093 | 0.021 |
| −xz | 0.052 | 0.008 | 0.085 | −0.048 | −0.365 | 0.036 | 0.092 | 0.021 |
| +xy | −0.009 | 0.017 | 0.026 | 0.012 | −0.038 | 0.490 | 0.123 | 0.028 |
| −xy | −0.011 | −0.020 | −0.031 | −0.008 | 0.035 | −0.498 | 0.123 | 0.019 |

Each column of the stiffness is the difference between two such stresses over 0.012. So C₁₁ = (1.432 − (−1.494))/0.012 = 243.9 GPa. Making the matrix symmetric and giving it the relaxed structure's symmetry changes no entry by more than 0.3 GPa.

| C (GPa) | xx | yy | zz | yz | xz | xy |
| --- | --- | --- | --- | --- | --- | --- |
| xx | 243.9 | 81.6 | 55.7 | −2.1 | −9.0 | 0.1 |
| yy | 81.6 | 235.4 | 48.9 | −6.4 | −1.5 | 2.9 |
| zz | 55.7 | 48.9 | 174.0 | −14.0 | −14.9 | 4.8 |
| yz | −2.1 | −6.4 | −14.0 | 57.9 | 7.7 | 1.7 |
| xz | −9.0 | −1.5 | −14.9 | 7.7 | 61.1 | −6.0 |
| xy | 0.1 | 2.9 | 4.8 | 1.7 | −6.0 | 82.4 |

Its least eigenvalue is 50.4 GPa, so it resists every strain. Its inverse is the compliance S, and one over the sum of S's upper left nine entries is the static bulk modulus under even pressure, 106.9 GPa.

#### Grüneisen parameters

The force constants were calculated again in each of the twelve strained cells. A mode with eigenvector e and angular frequency ω then has γᵢ = −⟨e|∂D/∂εᵢ|e⟩/(2ω²) = −∂ln ω/∂εᵢ, where D is the dynamical matrix, and its volume parameter is the mean of γ along x, y and z. The optical modes at Γ are these. Modes within 0.005 THz share their mean. No separate long-range electric term is added to the phonons, so the splitting of longitudinal from transverse optical modes is missing at Γ and rough near it.

| Mode | THz | Mostly | γ xx | γ yy | γ zz | γ volume |
| --- | --- | --- | --- | --- | --- | --- |
| 4 | 1.72 | O 36% | 0.69 | −0.83 | 2.26 | 0.71 |
| 5 | 1.95 | Nb 28% | −0.03 | −1.37 | 0.77 | −0.21 |
| 6 | 2.00 | O 29% | −0.80 | −0.80 | 0.34 | −0.42 |
| 7 | 2.19 | O 47% | 2.10 | 0.33 | 1.80 | 1.41 |
| 8 | 2.48 | Ta 27% | 0.91 | 0.25 | 0.30 | 0.49 |
| 9 | 2.75 | Ta 37% | −1.16 | −2.55 | 0.69 | −1.01 |
| 10 | 3.10 | K 38% | 0.45 | 0.69 | 2.35 | 1.16 |
| 11 | 3.23 | K 41% | 0.39 | 0.12 | 0.68 | 0.40 |
| 12 | 3.40 | K 41% | −0.19 | −0.01 | 2.00 | 0.60 |
| 13 | 3.61 | K 46% | 0.68 | 0.87 | 4.11 | 1.89 |
| 14 | 3.64 | O 49% | −1.31 | −2.03 | 0.94 | −0.80 |
| 15 | 3.78 | K 30% | 0.45 | 0.17 | 3.89 | 1.50 |
| 16 | 3.83 | O 41% | 0.99 | −0.06 | 1.92 | 0.95 |
| 17 | 4.00 | O 62% | −4.74 | −6.55 | 1.60 | −3.23 |
| 18 | 4.15 | K 44% | −0.60 | −1.28 | 2.04 | 0.05 |
| 19 | 4.19 | K 47% | 0.55 | 1.43 | 1.21 | 1.06 |
| 20 | 4.36 | K 40% | −1.87 | −3.46 | 0.82 | −1.50 |
| 21 | 4.48 | K 69% | 0.73 | 0.58 | 1.37 | 0.89 |
| 22 | 4.58 | K 51% | −1.19 | −1.92 | 1.68 | −0.48 |
| 23 | 4.67 | O 38% | 0.49 | 0.21 | 3.64 | 1.44 |
| 24 | 4.69 | K 54% | −0.50 | −1.58 | 0.94 | −0.38 |
| 25 | 4.78 | K 59% | −0.34 | 0.65 | 0.94 | 0.42 |
| 26 | 4.79 | K 62% | −0.33 | 1.03 | 1.17 | 0.62 |
| 27 | 4.83 | O 79% | −2.68 | −2.72 | 0.95 | −1.48 |
| 28 | 4.94 | O 53% | 0.50 | −1.51 | 1.27 | 0.09 |
| 29 | 5.02 | K 43% | 0.40 | 0.74 | 1.13 | 0.76 |
| 30 | 5.04 | O 47% | 0.69 | 0.10 | 0.36 | 0.38 |
| 31 | 5.06 | K 59% | 0.54 | 1.00 | 2.18 | 1.24 |
| 32 | 5.21 | K 79% | 1.00 | 0.25 | 1.13 | 0.79 |
| 33 | 5.31 | K 88% | 1.27 | 1.23 | 1.51 | 1.34 |
| 34 | 5.33 | K 69% | 0.42 | 0.66 | 1.43 | 0.84 |
| 35 | 5.44 | K 75% | 1.03 | 1.95 | 1.54 | 1.51 |
| 36 | 5.49 | K 78% | 0.78 | 1.92 | 0.56 | 1.09 |
| 37 | 5.53 | K 69% | 1.34 | 0.99 | 0.89 | 1.07 |
| 38 | 5.61 | K 76% | 1.71 | 0.11 | 0.96 | 0.93 |
| 39 | 5.64 | K 80% | 1.52 | 1.50 | 0.64 | 1.22 |
| 40 | 5.66 | K 75% | 0.51 | 1.29 | 1.04 | 0.95 |
| 41 | 5.76 | K 56% | 1.39 | 1.18 | 1.63 | 1.40 |
| 42 | 5.78 | K 67% | 1.45 | 1.52 | 1.65 | 1.54 |
| 43 | 5.85 | K 76% | 2.54 | 0.60 | 1.04 | 1.40 |
| 44 | 5.92 | K 52% | 2.67 | 0.98 | 1.47 | 1.71 |
| 45 | 6.00 | K 63% | 0.67 | 1.10 | 1.40 | 1.06 |
| 46 | 6.09 | O 60% | −0.10 | −0.53 | 0.59 | −0.01 |
| 47 | 6.28 | O 39% | 0.77 | 1.46 | 0.79 | 1.00 |
| 48 | 6.34 | O 42% | 0.35 | 0.06 | 2.28 | 0.90 |
| 49 | 6.49 | O 61% | −1.52 | −1.73 | 1.22 | −0.68 |
| 50 | 6.53 | O 67% | 0.91 | 0.48 | 0.74 | 0.71 |
| 51 | 6.74 | O 32% | 0.70 | 0.63 | 2.81 | 1.38 |
| 52 | 6.99 | O 56% | 0.22 | −0.45 | 1.32 | 0.36 |
| 53 | 7.26 | O 58% | 1.61 | 1.09 | 1.05 | 1.25 |
| 54 | 7.36 | O 66% | 1.30 | 0.40 | 0.94 | 0.88 |
| 55 | 7.47 | O 71% | 0.40 | 0.36 | 0.40 | 0.39 |
| 56 | 7.74 | O 72% | 0.99 | 0.23 | 0.70 | 0.64 |
| 57 | 7.98 | O 78% | 1.67 | 1.83 | 0.16 | 1.22 |
| 58 | 8.06 | O 78% | 1.28 | 1.50 | 0.32 | 1.03 |
| 59 | 8.21 | O 79% | 0.57 | 0.81 | 1.17 | 0.85 |
| 60 | 8.25 | O 96% | −0.60 | −0.37 | 1.29 | 0.11 |
| 61 | 8.36 | O 65% | 0.76 | 0.90 | 0.88 | 0.84 |
| 62 | 8.38 | O 43% | 0.40 | 0.54 | 1.41 | 0.78 |
| 63 | 8.51 | O 57% | 0.54 | 1.05 | 0.43 | 0.67 |
| 64 | 8.74 | O 79% | 1.09 | 0.67 | 0.22 | 0.66 |
| 65 | 8.85 | O 69% | 0.65 | 1.27 | 0.29 | 0.73 |
| 66 | 9.02 | O 81% | 1.01 | 0.94 | 0.17 | 0.71 |
| 67 | 9.03 | O 79% | 0.62 | 0.42 | 0.78 | 0.61 |
| 68 | 9.16 | O 81% | 0.30 | 0.42 | 0.55 | 0.43 |
| 69 | 9.26 | O 82% | 1.22 | 0.73 | 0.28 | 0.74 |
| 70 | 9.35 | O 80% | 0.83 | 1.33 | 0.07 | 0.75 |
| 71 | 9.49 | O 54% | 1.02 | 1.20 | 0.51 | 0.91 |
| 72 | 9.62 | O 49% | 1.14 | 1.30 | 0.04 | 0.83 |
| 73 | 9.69 | O 62% | 1.28 | 1.11 | 0.11 | 0.83 |
| 74 | 9.91 | O 81% | 1.03 | 1.05 | 0.14 | 0.74 |
| 75 | 10.14 | O 87% | 0.36 | 0.25 | 0.25 | 0.29 |
| 76 | 10.18 | O 76% | 0.35 | 0.27 | 0.49 | 0.37 |
| 77 | 10.41 | O 73% | 0.82 | 0.88 | 0.52 | 0.74 |
| 78 | 10.44 | O 76% | 0.22 | 0.06 | 0.72 | 0.33 |
| 79 | 10.73 | O 72% | 0.83 | 0.75 | −0.13 | 0.48 |
| 80 | 10.95 | O 72% | 0.70 | 0.55 | 0.23 | 0.50 |
| 81 | 11.15 | O 82% | 0.58 | 0.37 | 0.60 | 0.52 |
| 82 | 11.66 | O 77% | 0.98 | 0.92 | 0.24 | 0.71 |
| 83 | 11.67 | O 79% | 0.83 | 0.72 | 0.23 | 0.59 |
| 84 | 11.87 | O 90% | 0.48 | 0.51 | 0.57 | 0.52 |
| 85 | 11.95 | O 70% | 0.88 | 0.87 | 0.29 | 0.68 |
| 86 | 12.29 | O 86% | 0.77 | 0.80 | 0.31 | 0.63 |
| 87 | 12.50 | O 96% | 0.59 | 0.54 | 0.40 | 0.51 |
| 88 | 12.79 | O 99% | 0.80 | 0.77 | 0.22 | 0.59 |
| 89 | 12.81 | O 97% | 0.65 | 0.62 | 0.34 | 0.54 |
| 90 | 13.05 | O 99% | 0.75 | 0.71 | 0.15 | 0.54 |
| 91 | 13.21 | O 82% | −0.10 | −0.18 | 0.98 | 0.23 |
| 92 | 13.28 | O 98% | 0.58 | 0.60 | 0.31 | 0.50 |
| 93 | 13.84 | O 83% | 0.04 | −0.06 | 1.21 | 0.40 |
| 94 | 14.69 | O 80% | 0.46 | 0.66 | 2.13 | 1.08 |
| 95 | 15.76 | O 99% | 0.76 | 2.10 | 0.67 | 1.18 |
| 96 | 15.94 | O 78% | 0.69 | 0.74 | 1.47 | 0.97 |
| 97 | 16.83 | O 96% | 0.65 | −1.40 | 0.84 | 0.03 |
| 98 | 17.16 | O 94% | 1.24 | 1.04 | 1.63 | 1.31 |
| 99 | 17.42 | O 83% | 1.46 | 1.76 | 0.31 | 1.18 |
| 100 | 17.51 | O 98% | 3.80 | 3.82 | 0.26 | 2.63 |
| 101 | 18.03 | O 95% | 2.02 | 2.04 | 1.28 | 1.78 |
| 102 | 18.49 | O 86% | −1.04 | −1.62 | 0.91 | −0.58 |
| 103 | 18.62 | O 98% | 3.49 | 3.71 | 0.35 | 2.52 |
| 104 | 18.85 | O 98% | 3.07 | 3.15 | 0.46 | 2.23 |
| 105 | 19.01 | O 93% | 0.70 | 0.61 | 1.85 | 1.05 |
| 106 | 19.11 | O 98% | 3.44 | 3.40 | 0.39 | 2.41 |
| 107 | 19.24 | O 89% | 2.04 | 1.66 | 1.21 | 1.64 |
| 108 | 19.51 | O 85% | 0.70 | 0.46 | 1.17 | 0.78 |
| 109 | 20.64 | O 95% | 1.40 | 1.42 | 0.56 | 1.13 |
| 110 | 22.50 | O 82% | 0.44 | 0.47 | 1.03 | 0.65 |
| 111 | 22.70 | O 90% | 0.37 | 0.39 | 0.73 | 0.49 |
| 112 | 23.54 | O 83% | 0.23 | 0.32 | 0.85 | 0.46 |
| 113 | 24.99 | O 97% | 0.59 | 0.55 | 1.47 | 0.87 |
| 114 | 25.79 | O 88% | 0.28 | 0.29 | 1.54 | 0.70 |
| 115 | 26.48 | O 98% | 1.53 | 1.52 | 0.49 | 1.18 |
| 116 | 27.00 | O 99% | 1.48 | 1.47 | 0.55 | 1.17 |
| 117 | 27.09 | O 72% | 0.32 | 0.11 | 0.72 | 0.38 |
| 118 | 27.82 | O 97% | 1.09 | 0.98 | 0.52 | 0.86 |
| 119 | 28.22 | O 80% | 0.31 | 0.33 | 0.39 | 0.34 |
| 120 | 30.48 | O 74% | 0.17 | 0.15 | 0.44 | 0.25 |

Over the whole mesh, with the branches numbered by frequency at each wave vector:

| Branch | Range (THz) | Mean γ | Its standard deviation | Heat capacity at 300 K (k) | Mostly |
| --- | --- | --- | --- | --- | --- |
| 1 | 0.46 to 1.99 | 2.52 | 0.91 | 0.994 | O 43% |
| 2 | 0.50 to 2.74 | 1.36 | 0.92 | 0.990 | Ta 24% |
| 3 | 0.86 to 2.80 | 1.68 | 1.12 | 0.988 | O 30% |
| 4 | 1.47 to 2.98 | 1.16 | 1.44 | 0.986 | K 29% |
| 5 | 1.66 to 3.15 | 1.30 | 0.79 | 0.984 | K 30% |
| 6 | 2.01 to 3.33 | 1.41 | 0.56 | 0.982 | K 31% |
| 7 | 2.24 to 3.42 | 1.35 | 0.57 | 0.980 | K 33% |
| 8 | 2.55 to 3.47 | 1.23 | 0.55 | 0.978 | K 33% |
| 9 | 2.77 to 3.62 | 1.36 | 0.46 | 0.976 | K 38% |
| 10 | 2.88 to 3.70 | 1.47 | 0.45 | 0.975 | K 41% |
| 11 | 3.13 to 3.83 | 1.37 | 0.34 | 0.973 | K 42% |
| 12 | 3.26 to 3.92 | 1.43 | 0.34 | 0.971 | K 45% |
| 13 | 3.56 to 4.00 | 1.48 | 0.29 | 0.970 | K 45% |
| 14 | 3.67 to 4.13 | 1.44 | 0.43 | 0.968 | K 47% |
| 15 | 3.75 to 4.26 | 1.46 | 0.28 | 0.966 | K 49% |
| 16 | 3.88 to 4.38 | 1.38 | 0.33 | 0.964 | K 51% |
| 17 | 4.06 to 4.47 | 1.32 | 0.44 | 0.962 | K 54% |
| 18 | 4.15 to 4.51 | 1.28 | 0.47 | 0.961 | K 55% |
| 19 | 4.23 to 4.60 | 1.16 | 0.51 | 0.959 | K 54% |
| 20 | 4.36 to 4.67 | 1.19 | 0.44 | 0.957 | K 56% |
| 21 | 4.47 to 4.74 | 1.30 | 0.23 | 0.956 | K 55% |
| 22 | 4.59 to 4.83 | 1.34 | 0.28 | 0.954 | K 55% |
| 23 | 4.64 to 4.89 | 1.28 | 0.27 | 0.953 | K 54% |
| 24 | 4.71 to 4.96 | 1.20 | 0.37 | 0.951 | K 56% |
| 25 | 4.77 to 5.02 | 1.16 | 0.29 | 0.950 | K 57% |
| 26 | 4.83 to 5.10 | 1.19 | 0.35 | 0.949 | K 59% |
| 27 | 4.89 to 5.17 | 1.16 | 0.50 | 0.947 | K 61% |
| 28 | 4.95 to 5.26 | 1.17 | 0.34 | 0.946 | K 63% |
| 29 | 5.00 to 5.35 | 1.16 | 0.36 | 0.945 | K 63% |
| 30 | 5.08 to 5.41 | 1.19 | 0.27 | 0.943 | K 63% |
| 31 | 5.10 to 5.49 | 1.23 | 0.21 | 0.942 | K 64% |
| 32 | 5.22 to 5.55 | 1.16 | 0.27 | 0.941 | K 65% |
| 33 | 5.29 to 5.61 | 1.15 | 0.24 | 0.940 | K 64% |
| 34 | 5.32 to 5.72 | 1.14 | 0.22 | 0.938 | K 65% |
| 35 | 5.38 to 5.77 | 1.17 | 0.19 | 0.937 | K 61% |
| 36 | 5.42 to 5.81 | 1.13 | 0.17 | 0.936 | K 59% |
| 37 | 5.50 to 5.90 | 1.15 | 0.20 | 0.934 | K 54% |
| 38 | 5.58 to 5.99 | 1.14 | 0.20 | 0.932 | K 50% |
| 39 | 5.64 to 6.13 | 1.15 | 0.26 | 0.930 | K 47% |
| 40 | 5.69 to 6.17 | 1.07 | 0.28 | 0.928 | K 42% |
| 41 | 5.74 to 6.28 | 1.06 | 0.26 | 0.925 | O 42% |
| 42 | 5.79 to 6.34 | 1.01 | 0.31 | 0.923 | O 44% |
| 43 | 5.84 to 6.41 | 0.96 | 0.32 | 0.921 | O 47% |
| 44 | 5.88 to 6.57 | 0.97 | 0.35 | 0.919 | O 48% |
| 45 | 6.03 to 6.65 | 0.95 | 0.28 | 0.917 | O 48% |
| 46 | 6.12 to 6.82 | 1.08 | 0.25 | 0.914 | O 45% |
| 47 | 6.21 to 6.94 | 0.94 | 0.29 | 0.912 | O 51% |
| 48 | 6.40 to 7.10 | 1.00 | 0.32 | 0.909 | O 47% |
| 49 | 6.54 to 7.26 | 0.87 | 0.34 | 0.906 | O 52% |
| 50 | 6.67 to 7.34 | 0.89 | 0.29 | 0.903 | O 51% |
| 51 | 6.78 to 7.57 | 0.86 | 0.37 | 0.899 | O 54% |
| 52 | 7.05 to 7.73 | 0.99 | 0.27 | 0.895 | O 55% |
| 53 | 7.15 to 7.76 | 0.90 | 0.23 | 0.892 | O 56% |
| 54 | 7.28 to 7.79 | 0.74 | 0.31 | 0.889 | O 60% |
| 55 | 7.37 to 7.97 | 0.74 | 0.32 | 0.885 | O 62% |
| 56 | 7.49 to 8.03 | 0.68 | 0.33 | 0.882 | O 63% |
| 57 | 7.60 to 8.11 | 0.71 | 0.20 | 0.877 | O 69% |
| 58 | 7.75 to 8.32 | 0.68 | 0.18 | 0.873 | O 73% |
| 59 | 7.89 to 8.42 | 0.71 | 0.16 | 0.869 | O 73% |
| 60 | 8.04 to 8.59 | 0.75 | 0.15 | 0.865 | O 75% |
| 61 | 8.14 to 8.69 | 0.76 | 0.13 | 0.862 | O 71% |
| 62 | 8.31 to 8.78 | 0.67 | 0.15 | 0.858 | O 70% |
| 63 | 8.43 to 9.00 | 0.63 | 0.23 | 0.853 | O 67% |
| 64 | 8.65 to 9.25 | 0.61 | 0.21 | 0.848 | O 70% |
| 65 | 8.81 to 9.35 | 0.58 | 0.18 | 0.843 | O 74% |
| 66 | 8.93 to 9.50 | 0.47 | 0.12 | 0.839 | O 76% |
| 67 | 9.03 to 9.55 | 0.58 | 0.12 | 0.835 | O 75% |
| 68 | 9.17 to 9.67 | 0.57 | 0.13 | 0.832 | O 74% |
| 69 | 9.28 to 9.73 | 0.52 | 0.19 | 0.828 | O 75% |
| 70 | 9.41 to 9.82 | 0.50 | 0.18 | 0.825 | O 75% |
| 71 | 9.50 to 9.95 | 0.41 | 0.23 | 0.820 | O 76% |
| 72 | 9.61 to 10.05 | 0.40 | 0.18 | 0.816 | O 81% |
| 73 | 9.69 to 10.21 | 0.32 | 0.14 | 0.811 | O 84% |
| 74 | 9.93 to 10.45 | 0.34 | 0.12 | 0.805 | O 85% |
| 75 | 10.08 to 10.56 | 0.31 | 0.09 | 0.799 | O 85% |
| 76 | 10.24 to 10.72 | 0.39 | 0.12 | 0.794 | O 84% |
| 77 | 10.40 to 10.82 | 0.37 | 0.12 | 0.790 | O 83% |
| 78 | 10.56 to 10.92 | 0.39 | 0.08 | 0.785 | O 83% |
| 79 | 10.73 to 11.10 | 0.39 | 0.09 | 0.780 | O 84% |
| 80 | 10.83 to 11.21 | 0.39 | 0.08 | 0.775 | O 85% |
| 81 | 11.00 to 11.55 | 0.41 | 0.11 | 0.769 | O 85% |
| 82 | 11.14 to 11.67 | 0.43 | 0.11 | 0.763 | O 85% |
| 83 | 11.22 to 11.89 | 0.44 | 0.11 | 0.758 | O 86% |
| 84 | 11.48 to 11.97 | 0.45 | 0.08 | 0.752 | O 87% |
| 85 | 11.57 to 12.28 | 0.45 | 0.05 | 0.746 | O 89% |
| 86 | 11.78 to 12.48 | 0.43 | 0.05 | 0.739 | O 90% |
| 87 | 12.09 to 12.63 | 0.47 | 0.07 | 0.730 | O 89% |
| 88 | 12.31 to 12.77 | 0.50 | 0.06 | 0.724 | O 90% |
| 89 | 12.42 to 12.82 | 0.50 | 0.06 | 0.720 | O 91% |
| 90 | 12.94 to 13.42 | 0.53 | 0.06 | 0.702 | O 89% |
| 91 | 13.06 to 13.51 | 0.54 | 0.08 | 0.697 | O 87% |
| 92 | 13.22 to 13.62 | 0.55 | 0.11 | 0.692 | O 84% |
| 93 | 13.56 to 13.92 | 0.51 | 0.10 | 0.680 | O 85% |
| 94 | 14.61 to 14.81 | 1.10 | 0.02 | 0.644 | O 78% |
| 95 | 14.99 to 15.92 | 1.08 | 0.04 | 0.620 | O 79% |
| 96 | 15.44 to 16.69 | 1.21 | 0.80 | 0.595 | O 97% |
| 97 | 16.06 to 17.05 | 1.52 | 0.70 | 0.574 | O 96% |
| 98 | 16.48 to 17.31 | 1.38 | 0.46 | 0.561 | O 94% |
| 99 | 17.10 to 17.60 | 1.36 | 0.33 | 0.548 | O 93% |
| 100 | 17.32 to 17.96 | 1.12 | 0.24 | 0.539 | O 91% |
| 101 | 17.55 to 18.28 | 1.15 | 0.44 | 0.529 | O 93% |
| 102 | 17.92 to 18.53 | 1.01 | 0.87 | 0.515 | O 93% |
| 103 | 18.24 to 18.83 | 1.44 | 0.57 | 0.504 | O 94% |
| 104 | 18.72 to 19.56 | 1.77 | 0.50 | 0.481 | O 92% |
| 105 | 19.02 to 19.76 | 1.80 | 0.38 | 0.475 | O 91% |
| 106 | 19.10 to 19.88 | 1.39 | 0.35 | 0.466 | O 93% |
| 107 | 19.42 to 20.28 | 1.16 | 0.12 | 0.452 | O 91% |
| 108 | 19.99 to 20.90 | 1.11 | 0.09 | 0.430 | O 91% |
| 109 | 20.73 to 22.38 | 0.72 | 0.08 | 0.390 | O 82% |
| 110 | 22.42 to 22.67 | 0.49 | 0.05 | 0.375 | O 85% |
| 111 | 22.72 to 23.66 | 0.63 | 0.05 | 0.353 | O 88% |
| 112 | 23.43 to 25.17 | 1.17 | 0.13 | 0.310 | O 94% |
| 113 | 24.79 to 25.75 | 1.21 | 0.16 | 0.301 | O 96% |
| 114 | 25.58 to 26.53 | 0.97 | 0.13 | 0.273 | O 94% |
| 115 | 26.30 to 26.71 | 1.08 | 0.07 | 0.267 | O 96% |
| 116 | 26.58 to 27.06 | 1.01 | 0.13 | 0.258 | O 96% |
| 117 | 26.99 to 27.63 | 0.66 | 0.18 | 0.249 | O 87% |
| 118 | 27.31 to 27.92 | 0.64 | 0.20 | 0.240 | O 87% |
| 119 | 28.24 to 28.86 | 0.33 | 0.03 | 0.220 | O 74% |
| 120 | 30.49 to 31.01 | 0.28 | 0.01 | 0.179 | O 74% |

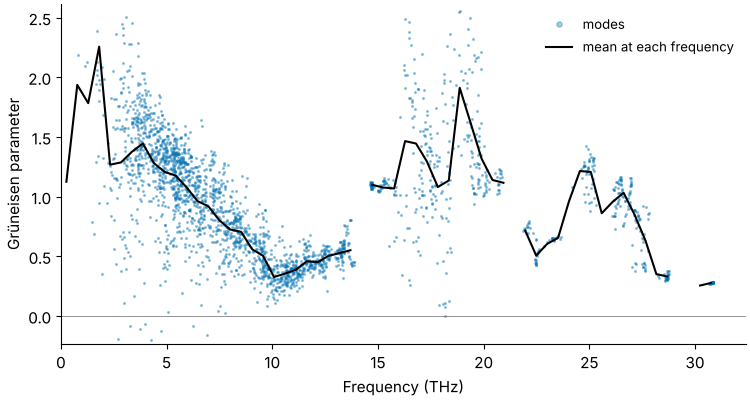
The volume Grüneisen parameters of 2,500 modes of ordering F2-1 picked at random from the mesh, of which 27 lie outside the plot. A positive one softens as the crystal swells. Modes with a negative one hold 1.1% of the heat capacity at 300 K.

#### Expansion to first order

Warming at a fixed cell builds up a thermal pressure, positive in compression, whose slope with temperature is Σ c·γᵢ/V over the modes, where c is a mode's heat capacity. Letting the cell yield turns that into α = S·Σ c·γ/V. At 300 K, Cv = 2.3382 k per atom and V = 13.224 Å³ per atom, so Cv/V = 2.4411 MPa/K.

| Direction | γ, weighted by heat capacity | Thermal pressure's slope (MPa/K) | α (10⁻⁶/K) |
| --- | --- | --- | --- |
| xx | 0.999 | 2.439 | 5.73 |
| yy | 0.918 | 2.240 | 5.33 |
| zz | 1.005 | 2.452 | 11.07 |
| yz | 0.025 | 0.061 | 4.46 |
| xz | −0.080 | −0.196 | 0.10 |
| xy | 0.097 | 0.237 | 1.96 |

The first three add up to a volume coefficient of 22.1×10⁻⁶/K, and the shears are engineering strains. The tensor's principal values are 4.1, 6.2, 11.9×10⁻⁶/K. Zero-point motion alone swells the static cell by 0.62% in volume. The heat capacity at constant pressure adds T·V·α·C·α, which is 0.0155 k per atom at 300 K.

| T (K) | γ = αBV/Cv | α along a (10⁻⁶/K) | along b | along c | α volume | Volume over the static one (%) | Cp (J/(K mol of atoms)) |
| --- | --- | --- | --- | --- | --- | --- | --- |
| 30 | 1.698 | 0.23 | 0.32 | 1.03 | 1.55 | 0.617 | 0.778 |
| 40 | 1.539 | 0.51 | 0.62 | 1.98 | 3.07 | 0.620 | 1.697 |
| 50 | 1.432 | 0.88 | 0.98 | 2.97 | 4.78 | 0.623 | 2.841 |
| 75 | 1.261 | 1.88 | 1.87 | 5.10 | 8.79 | 0.641 | 5.939 |
| 100 | 1.157 | 2.71 | 2.61 | 6.63 | 11.89 | 0.667 | 8.758 |
| 125 | 1.091 | 3.36 | 3.18 | 7.73 | 14.23 | 0.699 | 11.116 |
| 150 | 1.049 | 3.88 | 3.65 | 8.56 | 16.06 | 0.737 | 13.056 |
| 200 | 1.004 | 4.70 | 4.38 | 9.74 | 18.79 | 0.825 | 15.992 |
| 250 | 0.981 | 5.29 | 4.92 | 10.53 | 20.72 | 0.924 | 18.064 |
| 300 | 0.969 | 5.73 | 5.33 | 11.09 | 22.13 | 1.031 | 19.569 |
| 350 | 0.961 | 6.06 | 5.64 | 11.49 | 23.17 | 1.145 | 20.688 |
| 400 | 0.956 | 6.31 | 5.87 | 11.79 | 23.96 | 1.263 | 21.536 |
| 450 | 0.952 | 6.51 | 6.05 | 12.02 | 24.56 | 1.384 | 22.192 |
| 500 | 0.949 | 6.66 | 6.19 | 12.20 | 25.03 | 1.508 | 22.708 |
| 600 | 0.946 | 6.87 | 6.39 | 12.44 | 25.68 | 1.762 | 23.458 |
| 700 | 0.943 | 7.01 | 6.52 | 12.60 | 26.11 | 2.021 | 23.972 |
| 800 | 0.942 | 7.10 | 6.60 | 12.71 | 26.40 | 2.283 | 24.345 |
| 900 | 0.941 | 7.17 | 6.67 | 12.79 | 26.61 | 2.549 | 24.629 |
| 1000 | 0.940 | 7.22 | 6.71 | 12.85 | 26.76 | 2.816 | 24.856 |

Under 30 K the mesh is too coarse for the few modes that count.

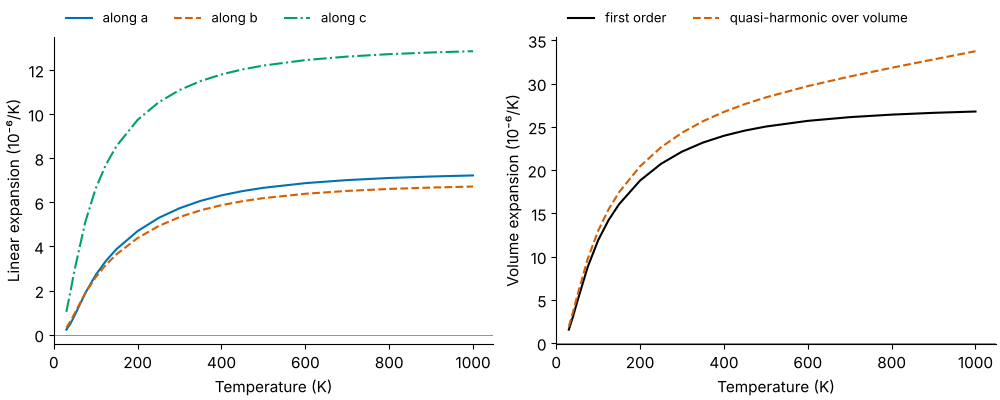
The coefficients of thermal expansion of ordering F2-1, along the conventional cell's axes to first order (left) and of its volume (right). The quasi-harmonic curve ends where its least free energy leaves the volumes in the fit, or at 1,000 K.

#### The quasi-harmonic approximation over volume

At each of these volumes the cell's shape and the atoms were relaxed in the static potential, and the phonons were calculated again. Energies are in meV per atom, the static one being measured from the static minimum.

| Change (%) | Volume (Å³/atom) | Static energy | Static pressure (GPa) | Lowest mode (THz) | Mean (THz) | Phonons' free energy at 0 K | 300 K | 600 K | 900 K | In the fit |
| --- | --- | --- | --- | --- | --- | --- | --- | --- | --- | --- |
| −3.5 | 12.761 | 5.89 | 4.285 | 0.49 | 10.750 | 66.69 | 38.83 | −48.46 | −172.56 | yes |
| −2.0 | 12.960 | 1.86 | 2.307 | 0.48 | 10.600 | 65.76 | 37.35 | −50.96 | −176.17 | yes |
| −1.0 | 13.092 | 0.45 | 1.111 | 0.46 | 10.508 | 65.19 | 36.43 | −52.51 | −178.40 | yes |
| 0.0 | 13.224 | 0.00 | 0.000 | 0.46 | 10.419 | 64.63 | 35.51 | −54.07 | −180.66 | yes |
| 1.0 | 13.356 | 0.43 | −1.029 | 0.45 | 10.333 | 64.10 | 34.61 | −55.63 | −182.90 | yes |
| 2.0 | 13.489 | 1.67 | −1.974 | 0.44 | 10.250 | 63.59 | 33.71 | −57.18 | −185.15 | yes |
| 3.5 | 13.687 | 4.92 | −3.224 | 0.41 | 10.134 | 62.87 | 32.40 | −59.48 | −188.50 | yes |
| 5.0 | 13.885 | 9.53 | −4.133 | 0.33 | 10.039 | 62.28 | 31.15 | −61.73 | −191.81 | yes |
| 7.0 | 14.150 | 15.83 | −3.404 | 0.11i | 10.047 | 62.33 | 30.30 | −63.67 | −194.80 | no |
| 9.5 | 14.481 | 23.13 | −3.723 | 0.21 | 9.967 | 61.83 | 28.61 | −66.97 | −199.73 | no |

Modes that are imaginary or under 0.1 THz are left out of the sums, and take their entropy with them. So the fit uses the longest run of volumes round the static one in which a real lowest mode keeps a third of its frequency, the share that is left out changes by under 0.05%, the cell relaxed, and the results lie on smooth curves.

The static energy is fitted by a third-order Birch–Murnaghan curve, which gives the calculated pressures within 0.16 GPa, and the phonons' free energy by a parabola, which misses it at 300 K by at most 0.026 meV per atom. Their sum F is least at the equilibrium volume. There B = V·∂²F/∂V², α = (∂s/∂V)/B with s the entropy, and Cp = Cv + T·V·B·α².

| T (K) | Volume (Å³/atom) | B (GPa) | α volume (10⁻⁶/K) | The same to first order | Cp (J/(K mol of atoms)) |
| --- | --- | --- | --- | --- | --- |
| 0 | 13.3043 | 104.4 | 0.0 | 0.0 | 0.000 |
| 50 | 13.3054 | 104.2 | 5.5 | 4.8 | 2.887 |
| 75 | 13.3080 | 103.9 | 9.7 | 8.8 | 5.998 |
| 100 | 13.3116 | 103.6 | 13.0 | 11.9 | 8.819 |
| 125 | 13.3164 | 103.1 | 15.5 | 14.2 | 11.179 |
| 150 | 13.3220 | 102.7 | 17.4 | 16.1 | 13.121 |
| 200 | 13.3346 | 101.7 | 20.4 | 18.8 | 16.062 |
| 250 | 13.3490 | 100.7 | 22.6 | 20.7 | 18.139 |
| 300 | 13.3647 | 99.7 | 24.3 | 22.1 | 19.648 |
| 350 | 13.3816 | 98.6 | 25.6 | 23.2 | 20.769 |
| 400 | 13.3990 | 97.6 | 26.7 | 24.0 | 21.620 |
| 450 | 13.4173 | 96.5 | 27.6 | 24.6 | 22.279 |
| 500 | 13.4361 | 95.4 | 28.4 | 25.0 | 22.799 |
| 600 | 13.4752 | 93.3 | 29.7 | 25.7 | 23.562 |
| 700 | 13.5159 | 91.1 | 30.8 | 26.1 | 24.092 |
| 800 | 13.5583 | 89.0 | 31.8 | 26.4 | 24.485 |
| 900 | 13.6022 | 86.8 | 32.8 | 26.6 | 24.796 |
| 1000 | 13.6474 | 84.6 | 33.7 | 26.8 | 25.054 |

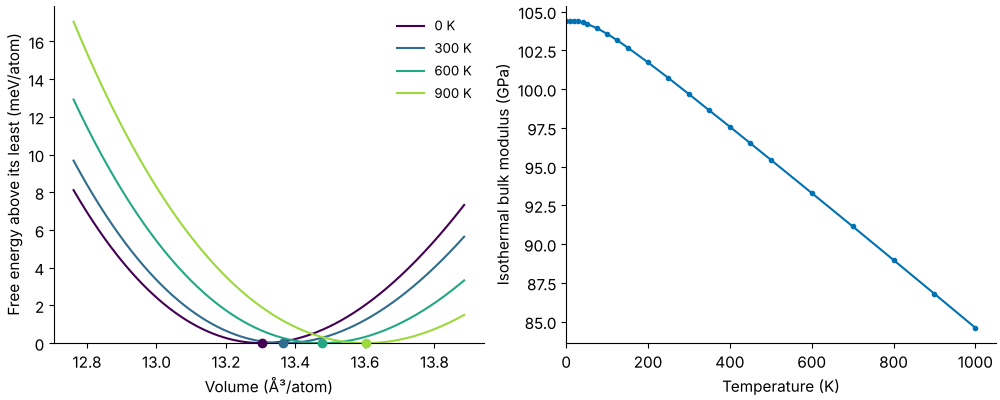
The fitted quasi-harmonic free energy of ordering F2-1 against volume, each curve measured from its own lowest value, with a dot on each minimum that lies inside the range (left). The bulk modulus is the curvature at the minimum (right).

#### Error bars

The first-order calculation was repeated with a supercell of 1440 atoms, a mesh of 8×8×2 and strains of ±1.0%. Its lowest mode is 0.71i THz. At 300 K the two runs give the following.

| Run | α along a (10⁻⁶/K) | along b | along c | α volume | γ = αBV/Cv | Static B (GPa) | Cp (J/(K mol of atoms)) | Entropy (J/(K mol of atoms)) |
| --- | --- | --- | --- | --- | --- | --- | --- | --- |
| Main | 5.73 | 5.33 | 11.09 | 22.13 | 0.97 | 106.85 | 19.57 | 20.70 |
| Repeated | 5.65 | 5.41 | 11.30 | 22.37 | 0.98 | 106.74 | 19.57 | 20.69 |

The fit over volume was repeated without an outer volume.

| Fit | B (GPa) | α volume (10⁻⁶/K) |
| --- | --- | --- |
| All volumes | 99.67 | 24.31 |
| Without the smallest | 99.96 | 24.06 |
| Without the largest | 100.96 | 23.79 |

| Value | Source | Arithmetic | Change |
| --- | --- | --- | --- |
| Volume expansion, first order (10⁻⁶/K) | supercell, mesh and strain | 22.37 − 22.13 | 0.24 |
| Volume expansion, first order (10⁻⁶/K) | the two theories | 24.31 − 22.13 | 2.18 |
| Volume expansion, quasi-harmonic over volume (10⁻⁶/K) | the two theories | 22.13 − 24.31 | −2.18 |
| Volume expansion, quasi-harmonic over volume (10⁻⁶/K) | the fit's range | 23.79 − 24.31 | −0.52 |
| Grüneisen parameter, αBV/Cv | supercell, mesh and strain | 0.98 − 0.97 | 0.01 |
| Grüneisen parameter, αBV/Cv | the two theories | 2.18 × 0.0438, which is BV/Cv in 10⁶ K | 0.10 |
| Cp (J/(K mol of atoms)) | supercell, mesh and strain | 19.57 − 19.57 | 0.00 |
| Cp (J/(K mol of atoms)) | the expansion's bar | 2 × 2.19/22.13 × 0.13, which is Cp − Cv | 0.03 |
| Vibrational entropy (J/(K mol of atoms)) | supercell, mesh and strain | 20.69 − 20.70 | −0.01 |
| Static bulk modulus (GPa) | supercell, mesh and strain | 106.74 − 106.85 | −0.11 |
| Bulk modulus, quasi-harmonic over volume (GPa) | the fit's range | 100.96 − 99.67 | 1.29 |

A value's bar is the root of the sum of the squares of its changes, and at least one in the last place that is printed.

### Ordering F2-8

The ordering (P1, 40 atoms) was taken from DFT and relaxed again in the learned potential, since phonons need a structure at rest in the forces that are used. Its volume went from 13.265 to 13.204 Å³ per atom, a change of −0.5%, and the furthest that an atom moved within the cell was 0.030 Å. The conventional cell is then a = 5.610, b = 5.625 and c = 16.756 Å, with α = 90.4°, β = 92.7° and γ = 90.4°.

The force constants come from moving each of the 40 atoms of the primitive cell by ±0.02 Å along three axes, in a supercell of 2880 atoms whose shortest repeat is 36.1 Å. On a mesh of 10×10×4 wave vectors, which avoids Γ, the frequencies reach 30.89 THz and average 10.43 THz. The lowest is 0.07 THz, so none on this mesh is imaginary.

The softest interpolated modes were calculated again in supercells that hold their wave vectors, which are given in the conventional cell's reciprocal axes.

| q | Atoms in the supercell | Lowest mode as interpolated (THz) | Calculated directly (THz) |
| --- | --- | --- | --- |
| (−1/27, 1/27, −1/9) | 1080 | 0.17i | 0.43 |
| (0, 0, 1/8) | 320 | 0.06i | 0.24 |

The mesh's modes are spread as follows, per atom of the crystal. Each mode is divided among the elements by their shares of its kinetic energy.

| Frequency (THz) | All | O | K | V | Nb | Sb | Ta |
| --- | --- | --- | --- | --- | --- | --- | --- |
| 0.00 to 1.03 | 0.0029 | 0.0007 | 0.0006 | 0.0002 | 0.0003 | 0.0004 | 0.0007 |
| 1.03 to 2.06 | 0.0403 | 0.0159 | 0.0113 | 0.0038 | 0.0024 | 0.0022 | 0.0047 |
| 2.06 to 3.09 | 0.1140 | 0.0300 | 0.0302 | 0.0107 | 0.0094 | 0.0082 | 0.0254 |
| 3.09 to 4.12 | 0.2236 | 0.0502 | 0.0925 | 0.0152 | 0.0176 | 0.0120 | 0.0361 |
| 4.12 to 5.15 | 0.3222 | 0.0697 | 0.1822 | 0.0129 | 0.0150 | 0.0195 | 0.0231 |
| 5.15 to 6.18 | 0.3266 | 0.0834 | 0.1917 | 0.0098 | 0.0140 | 0.0153 | 0.0125 |
| 6.18 to 7.21 | 0.2399 | 0.1175 | 0.0613 | 0.0102 | 0.0175 | 0.0211 | 0.0122 |
| 7.21 to 8.24 | 0.2040 | 0.1285 | 0.0190 | 0.0081 | 0.0198 | 0.0167 | 0.0119 |
| 8.24 to 9.27 | 0.1899 | 0.1391 | 0.0050 | 0.0067 | 0.0144 | 0.0173 | 0.0074 |
| 9.27 to 10.30 | 0.1980 | 0.1555 | 0.0025 | 0.0064 | 0.0119 | 0.0164 | 0.0054 |
| 10.30 to 11.33 | 0.1835 | 0.1557 | 0.0013 | 0.0119 | 0.0063 | 0.0062 | 0.0021 |
| 11.33 to 12.36 | 0.1243 | 0.1094 | 0.0007 | 0.0053 | 0.0039 | 0.0031 | 0.0018 |
| 12.36 to 13.39 | 0.1282 | 0.1134 | 0.0008 | 0.0042 | 0.0038 | 0.0041 | 0.0020 |
| 13.39 to 14.42 | 0.0526 | 0.0427 | 0.0003 | 0.0018 | 0.0033 | 0.0031 | 0.0015 |
| 14.42 to 15.45 | 0.0250 | 0.0228 | 0.0001 | 0.0014 | 0.0006 | 0.0001 | 0.0001 |
| 15.45 to 16.47 | 0.0369 | 0.0358 | 0.0000 | 0.0005 | 0.0003 | 0.0001 | 0.0001 |
| 16.47 to 17.50 | 0.0712 | 0.0670 | 0.0001 | 0.0026 | 0.0010 | 0.0003 | 0.0004 |
| 17.50 to 18.53 | 0.0416 | 0.0394 | 0.0000 | 0.0013 | 0.0004 | 0.0003 | 0.0002 |
| 18.53 to 19.56 | 0.0919 | 0.0865 | 0.0000 | 0.0031 | 0.0006 | 0.0012 | 0.0003 |
| 19.56 to 20.59 | 0.0584 | 0.0522 | 0.0000 | 0.0036 | 0.0014 | 0.0005 | 0.0006 |
| 20.59 to 21.62 | 0.0428 | 0.0363 | 0.0000 | 0.0053 | 0.0007 | 0.0001 | 0.0004 |
| 21.62 to 22.65 | 0.0317 | 0.0277 | 0.0001 | 0.0013 | 0.0023 | 0.0004 | 0.0000 |
| 22.65 to 23.68 | 0.0164 | 0.0141 | 0.0000 | 0.0021 | 0.0001 | 0.0000 | 0.0001 |
| 23.68 to 24.71 | 0.0112 | 0.0100 | 0.0000 | 0.0011 | 0.0001 | 0.0000 | 0.0000 |
| 24.71 to 25.74 | 0.0502 | 0.0476 | 0.0001 | 0.0010 | 0.0008 | 0.0003 | 0.0005 |
| 25.74 to 26.77 | 0.0506 | 0.0478 | 0.0001 | 0.0008 | 0.0011 | 0.0006 | 0.0002 |
| 26.77 to 27.80 | 0.0583 | 0.0518 | 0.0000 | 0.0053 | 0.0005 | 0.0003 | 0.0002 |
| 27.80 to 28.83 | 0.0359 | 0.0291 | 0.0000 | 0.0064 | 0.0002 | 0.0000 | 0.0001 |
| 28.83 to 29.86 | 0.0029 | 0.0020 | 0.0000 | 0.0009 | 0.0000 | 0.0000 | 0.0000 |
| 29.86 to 30.89 | 0.0250 | 0.0184 | 0.0000 | 0.0065 | 0.0000 | 0.0000 | 0.0000 |

#### Heat capacity and entropy

With x = hν/kT, a mode adds k·x²eˣ/(eˣ − 1)² to the heat capacity, k[x/(eˣ − 1) − ln(1 − e⁻ˣ)] to the entropy, and hν/2 + kT ln(1 − e⁻ˣ) to the free energy. These are averaged over the mesh, and given per atom. The mean square frequency is 156.51 THz², which corresponds to a Debye temperature of (h/k)·√(5⟨ν²⟩/3) = 775 K.

| T (K) | Free energy (meV) | Energy (meV) | Entropy (k) | Cv (k) | Cv (J/(g K)) |
| --- | --- | --- | --- | --- | --- |
| 0 | 64.71 | 64.71 | 0.0000 | 0.0000 | 0.0000 |
| 30 | 64.69 | 64.77 | 0.0292 | 0.0939 | 0.0196 |
| 40 | 64.65 | 64.89 | 0.0705 | 0.2041 | 0.0427 |
| 50 | 64.57 | 65.13 | 0.1304 | 0.3409 | 0.0713 |
| 75 | 64.07 | 66.26 | 0.3388 | 0.7120 | 0.1489 |
| 100 | 63.08 | 68.17 | 0.5913 | 1.0505 | 0.2198 |
| 125 | 61.52 | 70.75 | 0.8571 | 1.3336 | 0.2790 |
| 150 | 59.38 | 73.88 | 1.1215 | 1.5659 | 0.3276 |
| 200 | 53.46 | 81.43 | 1.6230 | 1.9155 | 0.4007 |
| 250 | 45.46 | 90.24 | 2.0783 | 2.1605 | 0.4520 |
| 300 | 35.61 | 99.95 | 2.4886 | 2.3372 | 0.4889 |
| 350 | 24.08 | 110.31 | 2.8592 | 2.4674 | 0.5162 |
| 400 | 11.02 | 121.16 | 3.1953 | 2.5651 | 0.5366 |
| 450 | −3.42 | 132.38 | 3.5020 | 2.6396 | 0.5522 |
| 500 | −19.12 | 143.89 | 3.7832 | 2.6974 | 0.5643 |
| 600 | −53.93 | 167.51 | 4.2828 | 2.7792 | 0.5814 |
| 700 | −92.74 | 191.70 | 4.7155 | 2.8325 | 0.5925 |
| 800 | −135.05 | 216.28 | 5.0962 | 2.8690 | 0.6002 |
| 900 | −180.45 | 241.12 | 5.4357 | 2.8949 | 0.6056 |
| 1000 | −228.63 | 266.15 | 5.7418 | 2.9140 | 0.6096 |

#### Stiffness

The cell was strained by ±0.6% in each of the six Voigt directions, with shears as engineering strains, and its atoms were relaxed each time. x, y and z are the Cartesian axes in which the conventional cell's unit vectors are a = (1.000, 0.000, −0.001), b = (−0.007, 1.000, 0.001), c = (−0.047, −0.009, 0.999). Stresses are in GPa, and positive in tension.

| Strain | xx | yy | zz | yz | xz | xy | Energy (meV/atom) | Largest shift (Å) |
| --- | --- | --- | --- | --- | --- | --- | --- | --- |
| +xx | 1.434 | 0.479 | 0.327 | 0.015 | 0.069 | 0.059 | 0.356 | 0.016 |
| −xx | −1.485 | −0.507 | −0.342 | −0.015 | −0.070 | −0.057 | 0.365 | 0.016 |
| +yy | 0.479 | 1.386 | 0.289 | 0.033 | 0.019 | 0.057 | 0.345 | 0.020 |
| −yy | −0.507 | −1.438 | −0.301 | −0.033 | −0.017 | −0.056 | 0.355 | 0.020 |
| +zz | 0.325 | 0.289 | 1.132 | 0.078 | 0.077 | 0.041 | 0.282 | 0.027 |
| −zz | −0.344 | −0.302 | −1.195 | −0.074 | −0.083 | −0.042 | 0.293 | 0.026 |
| +yz | 0.014 | 0.032 | 0.074 | 0.343 | 0.043 | −0.009 | 0.086 | 0.023 |
| −yz | −0.016 | −0.034 | −0.078 | −0.343 | −0.043 | 0.009 | 0.086 | 0.023 |
| +xz | 0.067 | 0.017 | 0.076 | 0.044 | 0.366 | 0.026 | 0.092 | 0.022 |
| −xz | −0.072 | −0.019 | −0.084 | −0.041 | −0.368 | −0.025 | 0.093 | 0.021 |
| +xy | 0.048 | 0.046 | 0.039 | −0.009 | 0.026 | 0.615 | 0.154 | 0.009 |
| −xy | −0.068 | −0.067 | −0.043 | 0.009 | −0.025 | −0.612 | 0.152 | 0.008 |

Each column of the stiffness is the difference between two such stresses over 0.012. So C₁₁ = (1.434 − (−1.485))/0.012 = 243.2 GPa. Making the matrix symmetric and giving it the relaxed structure's symmetry changes no entry by more than 0.1 GPa.

| C (GPa) | xx | yy | zz | yz | xz | xy |
| --- | --- | --- | --- | --- | --- | --- |
| xx | 243.2 | 82.1 | 55.7 | 2.5 | 11.7 | 9.7 |
| yy | 82.1 | 235.3 | 49.2 | 5.5 | 3.0 | 9.5 |
| zz | 55.7 | 49.2 | 193.9 | 12.7 | 13.3 | 6.9 |
| yz | 2.5 | 5.5 | 12.7 | 57.1 | 7.1 | −1.5 |
| xz | 11.7 | 3.0 | 13.3 | 7.1 | 61.2 | 4.2 |
| xy | 9.7 | 9.5 | 6.9 | −1.5 | 4.2 | 102.3 |

Its least eigenvalue is 51.1 GPa, so it resists every strain. Its inverse is the compliance S, and one over the sum of S's upper left nine entries is the static bulk modulus under even pressure, 110.7 GPa.

#### Grüneisen parameters

The force constants were calculated again in each of the twelve strained cells. A mode with eigenvector e and angular frequency ω then has γᵢ = −⟨e|∂D/∂εᵢ|e⟩/(2ω²) = −∂ln ω/∂εᵢ, where D is the dynamical matrix, and its volume parameter is the mean of γ along x, y and z. The optical modes at Γ are these. Modes within 0.005 THz share their mean. No separate long-range electric term is added to the phonons, so the splitting of longitudinal from transverse optical modes is missing at Γ and rough near it.

| Mode | THz | Mostly | γ xx | γ yy | γ zz | γ volume |
| --- | --- | --- | --- | --- | --- | --- |
| 4 | 1.73 | O 52% | 1.15 | 0.98 | 2.87 | 1.66 |
| 5 | 1.93 | Ta 23% | 1.12 | 0.83 | 0.70 | 0.88 |
| 6 | 2.00 | O 32% | 1.08 | 0.76 | 0.40 | 0.75 |
| 7 | 2.15 | O 41% | 1.51 | 0.47 | 1.74 | 1.24 |
| 8 | 2.50 | Ta 28% | 1.11 | 0.63 | 0.17 | 0.64 |
| 9 | 2.84 | Ta 31% | 1.24 | 1.81 | 0.07 | 1.04 |
| 10 | 3.01 | O 39% | 1.28 | 0.37 | 1.97 | 1.21 |
| 11 | 3.10 | Ta 27% | 1.32 | 0.85 | 1.46 | 1.21 |
| 12 | 3.43 | K 36% | 0.94 | 1.44 | 2.12 | 1.50 |
| 13 | 3.57 | K 44% | 1.22 | 0.54 | 2.06 | 1.27 |
| 14 | 3.66 | K 43% | 1.23 | 1.60 | 2.01 | 1.61 |
| 15 | 3.74 | Ta 39% | −0.12 | 0.15 | 2.48 | 0.84 |
| 16 | 3.88 | K 51% | 1.29 | 0.38 | 1.01 | 0.89 |
| 17 | 4.02 | K 47% | 1.18 | 1.10 | 2.69 | 1.66 |
| 18 | 4.11 | K 61% | 1.19 | 2.19 | 1.56 | 1.64 |
| 19 | 4.39 | K 67% | 1.17 | 1.16 | 2.44 | 1.59 |
| 20 | 4.40 | K 46% | −0.39 | −1.15 | 1.33 | −0.07 |
| 21 | 4.52 | O 59% | −0.82 | −0.98 | 1.80 | 0.00 |
| 22 | 4.60 | K 52% | 1.02 | 0.93 | 1.57 | 1.17 |
| 23 | 4.65 | K 50% | −0.28 | −0.36 | 1.15 | 0.17 |
| 24 | 4.73 | O 55% | 1.19 | 0.51 | −0.09 | 0.54 |
| 25 | 4.80 | K 45% | 0.91 | 1.20 | 0.59 | 0.90 |
| 26 | 4.87 | K 70% | −0.03 | 1.46 | 1.53 | 0.99 |
| 27 | 4.92 | O 69% | −2.03 | −2.15 | 1.16 | −1.01 |
| 28 | 5.03 | K 48% | 0.66 | 0.07 | 0.72 | 0.49 |
| 29 | 5.05 | K 57% | 1.21 | 1.31 | 1.14 | 1.22 |
| 30 | 5.13 | O 50% | −0.09 | −0.22 | 0.88 | 0.19 |
| 31 | 5.27 | K 87% | 1.17 | 1.49 | 1.08 | 1.24 |
| 32 | 5.29 | K 69% | 1.49 | 0.84 | 3.48 | 1.93 |
| 33 | 5.35 | K 60% | 1.00 | 1.94 | 1.48 | 1.47 |
| 34 | 5.38 | K 80% | 2.05 | 1.12 | 0.73 | 1.30 |
| 35 | 5.45 | K 79% | 2.40 | 0.41 | 1.35 | 1.39 |
| 36 | 5.51 | K 77% | 1.27 | 1.74 | 1.22 | 1.41 |
| 37 | 5.57 | K 84% | 1.67 | 1.59 | 1.62 | 1.63 |
| 38 | 5.61 | K 89% | 0.70 | 2.28 | 0.99 | 1.32 |
| 39 | 5.66 | K 77% | 1.79 | 1.30 | 0.92 | 1.34 |
| 40 | 5.70 | K 77% | 1.22 | 2.14 | 1.25 | 1.54 |
| 41 | 5.74 | K 56% | 1.51 | 0.54 | 1.67 | 1.24 |
| 42 | 5.89 | K 56% | 1.09 | 1.97 | 1.73 | 1.60 |
| 43 | 5.95 | K 52% | 2.46 | 0.42 | 0.82 | 1.23 |
| 44 | 6.05 | K 55% | 1.35 | 0.78 | 2.26 | 1.47 |
| 45 | 6.16 | O 59% | 1.92 | 0.82 | 0.60 | 1.11 |
| 46 | 6.21 | O 40% | 1.17 | 1.76 | 0.93 | 1.29 |
| 47 | 6.44 | O 42% | 1.22 | 1.16 | 1.98 | 1.45 |
| 48 | 6.51 | O 37% | 1.06 | 1.11 | 1.86 | 1.34 |
| 49 | 6.61 | O 58% | 1.82 | 0.56 | 0.86 | 1.08 |
| 50 | 6.77 | Sb 35% | 0.79 | 0.32 | 2.33 | 1.15 |
| 51 | 7.12 | O 53% | 2.20 | 1.33 | 1.97 | 1.83 |
| 52 | 7.24 | O 71% | 1.77 | 1.96 | −0.26 | 1.16 |
| 53 | 7.40 | O 66% | 1.98 | 1.89 | −0.14 | 1.24 |
| 54 | 7.47 | O 72% | 1.73 | 2.31 | 0.35 | 1.47 |
| 55 | 7.67 | O 66% | 1.12 | 1.51 | 0.67 | 1.10 |
| 56 | 7.81 | O 59% | 1.41 | 1.46 | 1.01 | 1.30 |
| 57 | 7.84 | O 75% | 1.31 | 0.62 | 0.41 | 0.78 |
| 58 | 8.14 | O 72% | 1.57 | 1.21 | 0.81 | 1.20 |
| 59 | 8.23 | O 73% | 0.75 | 1.10 | 0.70 | 0.85 |
| 60 | 8.36 | O 71% | 1.15 | 0.99 | 0.74 | 0.96 |
| 61 | 8.39 | O 70% | 1.19 | 1.21 | 0.51 | 0.97 |
| 62 | 8.57 | O 69% | 0.90 | 0.92 | 1.12 | 0.98 |
| 63 | 8.68 | O 58% | 0.34 | 0.50 | 1.79 | 0.88 |
| 64 | 8.70 | O 88% | 0.08 | 0.08 | 1.22 | 0.46 |
| 65 | 8.88 | O 83% | 0.27 | 0.72 | 0.72 | 0.57 |
| 66 | 8.93 | O 86% | 0.70 | 0.62 | 0.16 | 0.49 |
| 67 | 9.05 | O 89% | 0.84 | 0.58 | 0.11 | 0.51 |
| 68 | 9.25 | O 99% | −0.28 | −0.26 | 0.69 | 0.05 |
| 69 | 9.33 | O 71% | 1.24 | 1.06 | 0.00 | 0.77 |
| 70 | 9.51 | O 49% | 1.04 | 1.26 | 0.19 | 0.83 |
| 71 | 9.58 | O 58% | 0.91 | 0.82 | 0.21 | 0.65 |
| 72 | 9.70 | O 75% | 0.54 | 0.61 | 0.35 | 0.50 |
| 73 | 9.84 | O 67% | 1.06 | 0.85 | 0.04 | 0.65 |
| 74 | 9.93 | O 67% | 0.81 | 0.63 | 0.45 | 0.63 |
| 75 | 10.01 | O 89% | 0.27 | 0.59 | 0.21 | 0.36 |
| 76 | 10.13 | O 77% | 0.49 | 0.45 | 0.26 | 0.40 |
| 77 | 10.32 | O 76% | 0.80 | 0.41 | 0.38 | 0.53 |
| 78 | 10.51 | O 73% | 0.29 | 0.07 | 0.20 | 0.19 |
| 79 | 10.58 | O 72% | 0.19 | 0.12 | 1.06 | 0.46 |
| 80 | 10.94 | O 72% | 0.45 | 0.33 | 0.13 | 0.30 |
| 81 | 11.18 | O 81% | 0.60 | 0.42 | 0.49 | 0.50 |
| 82 | 11.34 | O 73% | 0.82 | 0.88 | 0.27 | 0.66 |
| 83 | 11.56 | O 75% | 0.68 | 0.74 | 0.18 | 0.53 |
| 84 | 11.80 | O 71% | 0.54 | 0.69 | 0.32 | 0.51 |
| 85 | 11.90 | O 87% | 0.47 | 0.46 | 0.39 | 0.44 |
| 86 | 12.10 | O 90% | 0.57 | 0.55 | 0.31 | 0.48 |
| 87 | 12.51 | O 94% | 0.54 | 0.55 | 0.37 | 0.49 |
| 88 | 12.76 | O 98% | 0.68 | 0.65 | 0.36 | 0.56 |
| 89 | 12.76 | O 98% | 0.68 | 0.65 | 0.36 | 0.56 |
| 90 | 12.96 | O 100% | 0.81 | 0.77 | 0.29 | 0.63 |
| 91 | 13.21 | O 98% | 0.81 | 0.64 | 0.45 | 0.63 |
| 92 | 13.25 | O 84% | 0.25 | 0.58 | 2.14 | 0.99 |
| 93 | 13.39 | O 80% | 0.30 | 0.29 | 0.91 | 0.50 |
| 94 | 14.26 | O 84% | 0.10 | −0.08 | 1.69 | 0.57 |
| 95 | 15.12 | O 84% | 0.55 | 0.24 | 2.97 | 1.26 |
| 96 | 16.10 | O 99% | 4.53 | 4.56 | 0.51 | 3.20 |
| 97 | 16.63 | O 90% | 2.12 | 1.91 | 1.09 | 1.71 |
| 98 | 17.08 | O 94% | 1.86 | 1.92 | 1.42 | 1.73 |
| 99 | 17.30 | O 97% | 3.25 | 3.30 | 0.78 | 2.44 |
| 100 | 17.73 | O 91% | 0.52 | 0.45 | 1.91 | 0.96 |
| 101 | 18.29 | O 99% | 3.54 | 3.62 | 0.36 | 2.50 |
| 102 | 18.76 | O 96% | 1.06 | 1.08 | 2.37 | 1.50 |
| 103 | 18.98 | O 97% | 3.23 | 3.37 | 0.24 | 2.28 |
| 104 | 19.00 | O 98% | 3.58 | 3.46 | 0.38 | 2.47 |
| 105 | 19.18 | O 86% | 1.00 | 0.72 | 1.18 | 0.97 |
| 106 | 19.59 | O 97% | 3.46 | 3.35 | 0.23 | 2.35 |
| 107 | 19.89 | O 93% | 0.12 | 0.00 | 0.65 | 0.25 |
| 108 | 20.42 | O 76% | 0.84 | 0.93 | 0.50 | 0.75 |
| 109 | 20.78 | O 93% | 0.60 | 0.50 | 0.97 | 0.69 |
| 110 | 21.88 | O 85% | 0.61 | 0.65 | 2.17 | 1.14 |
| 111 | 23.15 | O 89% | 0.20 | 0.37 | 0.75 | 0.44 |
| 112 | 23.44 | O 84% | 0.20 | 0.36 | 1.10 | 0.55 |
| 113 | 24.98 | O 97% | 0.56 | 0.50 | 1.71 | 0.92 |
| 114 | 25.67 | O 89% | 0.44 | 0.51 | 1.92 | 0.96 |
| 115 | 26.41 | O 97% | 1.43 | 1.40 | 0.52 | 1.12 |
| 116 | 26.88 | O 98% | 1.29 | 1.31 | 0.82 | 1.14 |
| 117 | 27.27 | O 71% | 0.36 | 0.17 | 0.51 | 0.35 |
| 118 | 28.22 | O 92% | 0.68 | 0.62 | 0.37 | 0.56 |
| 119 | 28.26 | O 84% | 0.44 | 0.41 | 0.33 | 0.39 |
| 120 | 30.40 | O 74% | 0.19 | 0.13 | 0.39 | 0.23 |

Over the whole mesh, with the branches numbered by frequency at each wave vector:

| Branch | Range (THz) | Mean γ | Its standard deviation | Heat capacity at 300 K (k) | Mostly |
| --- | --- | --- | --- | --- | --- |
| 1 | 0.07 to 2.07 | 2.32 | 1.11 | 0.989 | O 43% |
| 2 | 0.56 to 2.70 | 1.38 | 0.41 | 0.990 | Ta 26% |
| 3 | 0.89 to 2.90 | 1.77 | 0.41 | 0.988 | O 31% |
| 4 | 1.51 to 3.00 | 1.50 | 0.33 | 0.986 | O 28% |
| 5 | 1.67 to 3.11 | 1.37 | 0.34 | 0.984 | K 27% |
| 6 | 1.89 to 3.31 | 1.43 | 0.28 | 0.982 | K 30% |
| 7 | 2.25 to 3.38 | 1.42 | 0.30 | 0.980 | K 34% |
| 8 | 2.52 to 3.47 | 1.41 | 0.33 | 0.978 | K 35% |
| 9 | 2.74 to 3.61 | 1.39 | 0.33 | 0.976 | K 35% |
| 10 | 2.84 to 3.70 | 1.49 | 0.23 | 0.975 | K 38% |
| 11 | 3.03 to 3.79 | 1.47 | 0.25 | 0.973 | K 41% |
| 12 | 3.18 to 3.90 | 1.54 | 0.23 | 0.971 | K 44% |
| 13 | 3.58 to 3.96 | 1.61 | 0.24 | 0.970 | K 46% |
| 14 | 3.63 to 4.12 | 1.51 | 0.21 | 0.968 | K 46% |
| 15 | 3.77 to 4.20 | 1.46 | 0.25 | 0.966 | K 48% |
| 16 | 3.88 to 4.31 | 1.51 | 0.24 | 0.964 | K 51% |
| 17 | 4.01 to 4.40 | 1.49 | 0.18 | 0.962 | K 53% |
| 18 | 4.13 to 4.47 | 1.44 | 0.16 | 0.961 | K 55% |
| 19 | 4.25 to 4.58 | 1.40 | 0.15 | 0.959 | K 55% |
| 20 | 4.37 to 4.66 | 1.23 | 0.29 | 0.957 | K 54% |
| 21 | 4.48 to 4.73 | 1.25 | 0.22 | 0.956 | K 52% |
| 22 | 4.60 to 4.80 | 1.22 | 0.24 | 0.954 | K 54% |
| 23 | 4.66 to 4.86 | 1.30 | 0.28 | 0.953 | K 54% |
| 24 | 4.74 to 4.95 | 1.29 | 0.31 | 0.951 | K 55% |
| 25 | 4.79 to 5.03 | 1.28 | 0.27 | 0.950 | K 58% |
| 26 | 4.86 to 5.08 | 1.26 | 0.26 | 0.949 | K 60% |
| 27 | 4.91 to 5.19 | 1.21 | 0.37 | 0.947 | K 61% |
| 28 | 4.94 to 5.26 | 1.25 | 0.35 | 0.946 | K 65% |
| 29 | 5.00 to 5.30 | 1.27 | 0.22 | 0.945 | K 66% |
| 30 | 5.05 to 5.36 | 1.30 | 0.27 | 0.943 | K 68% |
| 31 | 5.10 to 5.48 | 1.34 | 0.15 | 0.942 | K 68% |
| 32 | 5.21 to 5.53 | 1.33 | 0.17 | 0.941 | K 69% |
| 33 | 5.28 to 5.67 | 1.33 | 0.15 | 0.939 | K 65% |
| 34 | 5.32 to 5.73 | 1.30 | 0.18 | 0.938 | K 65% |
| 35 | 5.36 to 5.79 | 1.30 | 0.22 | 0.937 | K 63% |
| 36 | 5.46 to 5.85 | 1.27 | 0.17 | 0.935 | K 59% |
| 37 | 5.50 to 5.94 | 1.26 | 0.20 | 0.934 | K 55% |
| 38 | 5.59 to 6.01 | 1.23 | 0.20 | 0.931 | K 51% |
| 39 | 5.64 to 6.13 | 1.18 | 0.23 | 0.929 | K 48% |
| 40 | 5.68 to 6.25 | 1.13 | 0.22 | 0.927 | K 43% |
| 41 | 5.74 to 6.33 | 1.14 | 0.23 | 0.924 | K 42% |
| 42 | 5.82 to 6.43 | 1.09 | 0.28 | 0.922 | O 43% |
| 43 | 5.90 to 6.52 | 1.11 | 0.33 | 0.920 | O 45% |
| 44 | 6.05 to 6.66 | 1.12 | 0.19 | 0.917 | O 48% |
| 45 | 6.19 to 6.78 | 1.13 | 0.21 | 0.915 | O 50% |
| 46 | 6.24 to 6.84 | 1.20 | 0.22 | 0.913 | O 47% |
| 47 | 6.38 to 7.04 | 1.16 | 0.22 | 0.910 | O 50% |
| 48 | 6.53 to 7.15 | 1.13 | 0.20 | 0.907 | O 51% |
| 49 | 6.65 to 7.28 | 1.16 | 0.16 | 0.904 | O 47% |
| 50 | 6.77 to 7.39 | 1.13 | 0.14 | 0.901 | O 49% |
| 51 | 7.00 to 7.55 | 1.15 | 0.18 | 0.897 | O 53% |
| 52 | 7.12 to 7.59 | 1.18 | 0.17 | 0.894 | O 54% |
| 53 | 7.18 to 7.64 | 1.14 | 0.20 | 0.891 | O 57% |
| 54 | 7.31 to 7.76 | 1.20 | 0.22 | 0.888 | O 57% |
| 55 | 7.45 to 7.85 | 1.06 | 0.21 | 0.884 | O 63% |
| 56 | 7.58 to 8.03 | 0.99 | 0.21 | 0.880 | O 65% |
| 57 | 7.67 to 8.14 | 1.03 | 0.21 | 0.877 | O 67% |
| 58 | 7.77 to 8.32 | 0.89 | 0.18 | 0.873 | O 72% |
| 59 | 7.87 to 8.56 | 0.91 | 0.19 | 0.869 | O 72% |
| 60 | 7.99 to 8.65 | 0.83 | 0.17 | 0.864 | O 76% |
| 61 | 8.08 to 8.77 | 0.83 | 0.16 | 0.861 | O 73% |
| 62 | 8.15 to 8.85 | 0.80 | 0.18 | 0.858 | O 72% |
| 63 | 8.37 to 9.02 | 0.76 | 0.16 | 0.853 | O 71% |
| 64 | 8.64 to 9.27 | 0.68 | 0.14 | 0.847 | O 74% |
| 65 | 8.79 to 9.40 | 0.60 | 0.14 | 0.843 | O 76% |
| 66 | 8.88 to 9.45 | 0.58 | 0.13 | 0.839 | O 74% |
| 67 | 8.99 to 9.59 | 0.56 | 0.11 | 0.835 | O 75% |
| 68 | 9.20 to 9.74 | 0.56 | 0.11 | 0.831 | O 73% |
| 69 | 9.30 to 9.78 | 0.52 | 0.11 | 0.828 | O 75% |
| 70 | 9.35 to 9.86 | 0.49 | 0.11 | 0.824 | O 74% |
| 71 | 9.46 to 9.93 | 0.47 | 0.11 | 0.820 | O 76% |
| 72 | 9.68 to 10.02 | 0.46 | 0.09 | 0.816 | O 80% |
| 73 | 9.81 to 10.18 | 0.46 | 0.08 | 0.811 | O 81% |
| 74 | 9.90 to 10.37 | 0.42 | 0.09 | 0.806 | O 84% |
| 75 | 10.06 to 10.49 | 0.40 | 0.09 | 0.801 | O 84% |
| 76 | 10.20 to 10.64 | 0.43 | 0.09 | 0.797 | O 85% |
| 77 | 10.37 to 10.77 | 0.44 | 0.10 | 0.792 | O 85% |
| 78 | 10.46 to 10.87 | 0.42 | 0.07 | 0.788 | O 84% |
| 79 | 10.64 to 11.01 | 0.42 | 0.06 | 0.782 | O 85% |
| 80 | 10.78 to 11.18 | 0.44 | 0.07 | 0.777 | O 85% |
| 81 | 10.95 to 11.31 | 0.46 | 0.08 | 0.772 | O 84% |
| 82 | 11.08 to 11.56 | 0.47 | 0.08 | 0.767 | O 85% |
| 83 | 11.20 to 11.78 | 0.45 | 0.07 | 0.761 | O 86% |
| 84 | 11.29 to 11.89 | 0.47 | 0.05 | 0.755 | O 87% |
| 85 | 11.51 to 12.11 | 0.51 | 0.06 | 0.748 | O 90% |
| 86 | 11.89 to 12.49 | 0.55 | 0.06 | 0.739 | O 90% |
| 87 | 12.03 to 12.65 | 0.52 | 0.04 | 0.733 | O 90% |
| 88 | 12.32 to 12.75 | 0.55 | 0.07 | 0.725 | O 89% |
| 89 | 12.47 to 12.78 | 0.54 | 0.03 | 0.719 | O 92% |
| 90 | 12.91 to 13.15 | 0.70 | 0.18 | 0.705 | O 88% |
| 91 | 13.16 to 13.39 | 0.65 | 0.10 | 0.697 | O 87% |
| 92 | 13.18 to 13.61 | 0.61 | 0.10 | 0.694 | O 82% |
| 93 | 13.33 to 13.69 | 0.71 | 0.12 | 0.688 | O 79% |
| 94 | 13.67 to 14.31 | 0.60 | 0.03 | 0.674 | O 85% |
| 95 | 14.67 to 15.17 | 1.16 | 0.06 | 0.639 | O 91% |
| 96 | 15.73 to 16.48 | 2.42 | 0.58 | 0.590 | O 97% |
| 97 | 15.82 to 16.97 | 2.25 | 0.56 | 0.578 | O 96% |
| 98 | 16.50 to 17.38 | 1.63 | 0.31 | 0.563 | O 94% |
| 99 | 16.96 to 18.00 | 1.71 | 0.38 | 0.549 | O 95% |
| 100 | 17.15 to 18.16 | 1.62 | 0.30 | 0.539 | O 94% |
| 101 | 18.02 to 18.61 | 1.81 | 0.40 | 0.512 | O 95% |
| 102 | 18.45 to 19.22 | 1.73 | 0.37 | 0.495 | O 94% |
| 103 | 18.72 to 19.42 | 2.10 | 0.38 | 0.485 | O 95% |
| 104 | 19.04 to 19.50 | 1.99 | 0.38 | 0.477 | O 94% |
| 105 | 19.32 to 19.69 | 1.65 | 0.42 | 0.469 | O 93% |
| 106 | 19.59 to 20.24 | 0.77 | 0.29 | 0.452 | O 91% |
| 107 | 20.04 to 20.57 | 0.78 | 0.16 | 0.441 | O 86% |
| 108 | 20.60 to 20.77 | 0.77 | 0.06 | 0.431 | O 83% |
| 109 | 20.78 to 21.84 | 1.22 | 0.09 | 0.404 | O 87% |
| 110 | 21.90 to 22.72 | 0.89 | 0.06 | 0.379 | O 87% |
| 111 | 23.10 to 24.04 | 0.56 | 0.04 | 0.343 | O 86% |
| 112 | 23.48 to 25.26 | 1.27 | 0.16 | 0.307 | O 96% |
| 113 | 24.92 to 25.83 | 1.32 | 0.22 | 0.295 | O 94% |
| 114 | 25.48 to 26.55 | 0.94 | 0.15 | 0.277 | O 93% |
| 115 | 26.16 to 26.73 | 1.01 | 0.07 | 0.268 | O 95% |
| 116 | 26.67 to 27.10 | 1.06 | 0.10 | 0.258 | O 97% |
| 117 | 27.16 to 27.88 | 0.44 | 0.14 | 0.243 | O 83% |
| 118 | 27.32 to 28.29 | 0.52 | 0.16 | 0.237 | O 90% |
| 119 | 28.28 to 28.89 | 0.32 | 0.02 | 0.218 | O 73% |
| 120 | 30.41 to 30.89 | 0.26 | 0.01 | 0.180 | O 74% |

#### Expansion to first order

Warming at a fixed cell builds up a thermal pressure, positive in compression, whose slope with temperature is Σ c·γᵢ/V over the modes, where c is a mode's heat capacity. Letting the cell yield turns that into α = S·Σ c·γ/V. At 300 K, Cv = 2.3372 k per atom and V = 13.204 Å³ per atom, so Cv/V = 2.4439 MPa/K.

| Direction | γ, weighted by heat capacity | Thermal pressure's slope (MPa/K) | α (10⁻⁶/K) |
| --- | --- | --- | --- |
| xx | 1.147 | 2.804 | 7.02 |
| yy | 1.099 | 2.687 | 7.12 |
| zz | 1.026 | 2.507 | 9.41 |
| yz | −0.041 | −0.100 | −4.89 |
| xz | 0.086 | 0.210 | 0.29 |
| xy | 0.071 | 0.174 | −0.33 |

The first three add up to a volume coefficient of 23.6×10⁻⁶/K, and the shears are engineering strains. The tensor's principal values are 5.6, 7.0, 11.0×10⁻⁶/K. Zero-point motion alone swells the static cell by 0.67% in volume. The heat capacity at constant pressure adds T·V·α·C·α, which is 0.0180 k per atom at 300 K.

| T (K) | γ = αBV/Cv | α along a (10⁻⁶/K) | along b | along c | α volume | Volume over the static one (%) | Cp (J/(K mol of atoms)) |
| --- | --- | --- | --- | --- | --- | --- | --- |
| 30 | 1.683 | 0.32 | 0.47 | 0.73 | 1.49 | 0.670 | 0.781 |
| 40 | 1.561 | 0.71 | 0.92 | 1.43 | 3.01 | 0.672 | 1.697 |
| 50 | 1.475 | 1.19 | 1.42 | 2.20 | 4.75 | 0.676 | 2.836 |
| 75 | 1.330 | 2.42 | 2.64 | 3.95 | 8.94 | 0.693 | 5.925 |
| 100 | 1.236 | 3.44 | 3.63 | 5.26 | 12.26 | 0.720 | 8.748 |
| 125 | 1.176 | 4.23 | 4.39 | 6.24 | 14.81 | 0.754 | 11.113 |
| 150 | 1.138 | 4.86 | 5.00 | 7.01 | 16.83 | 0.794 | 13.058 |
| 200 | 1.097 | 5.82 | 5.94 | 8.12 | 19.85 | 0.886 | 15.997 |
| 250 | 1.078 | 6.51 | 6.62 | 8.89 | 22.00 | 0.991 | 18.073 |
| 300 | 1.067 | 7.02 | 7.12 | 9.44 | 23.55 | 1.105 | 19.583 |
| 350 | 1.060 | 7.39 | 7.50 | 9.84 | 24.70 | 1.226 | 20.708 |
| 400 | 1.055 | 7.67 | 7.78 | 10.13 | 25.57 | 1.351 | 21.563 |
| 450 | 1.052 | 7.89 | 7.99 | 10.36 | 26.22 | 1.481 | 22.226 |
| 500 | 1.049 | 8.05 | 8.16 | 10.54 | 26.73 | 1.613 | 22.750 |
| 600 | 1.046 | 8.28 | 8.39 | 10.78 | 27.44 | 1.884 | 23.515 |
| 700 | 1.043 | 8.44 | 8.54 | 10.94 | 27.91 | 2.161 | 24.044 |
| 800 | 1.042 | 8.54 | 8.65 | 11.05 | 28.22 | 2.442 | 24.430 |
| 900 | 1.040 | 8.61 | 8.72 | 11.13 | 28.45 | 2.725 | 24.728 |
| 1000 | 1.040 | 8.67 | 8.77 | 11.18 | 28.61 | 3.011 | 24.968 |

Under 30 K the mesh is too coarse for the few modes that count.

#### The quasi-harmonic approximation over volume

At each of these volumes the cell's shape and the atoms were relaxed in the static potential, and the phonons were calculated again. Energies are in meV per atom, the static one being measured from the static minimum.

| Change (%) | Volume (Å³/atom) | Static energy | Static pressure (GPa) | Lowest mode (THz) | Mean (THz) | Phonons' free energy at 0 K | 300 K | 600 K | 900 K | In the fit |
| --- | --- | --- | --- | --- | --- | --- | --- | --- | --- | --- |
| −3.5 | 12.742 | 6.03 | 4.350 | 0.10 | 10.792 | 66.95 | 39.21 | −47.85 | −171.69 | yes |
| −2.0 | 12.940 | 1.91 | 2.363 | 0.08 | 10.633 | 65.96 | 37.65 | −50.47 | −175.46 | yes |
| −1.0 | 13.072 | 0.47 | 1.144 | 0.11 | 10.531 | 65.33 | 36.61 | −52.24 | −178.02 | yes |
| 0.0 | 13.204 | 0.00 | 0.000 | 0.07 | 10.431 | 64.71 | 35.61 | −53.93 | −180.45 | yes |
| 1.0 | 13.336 | 0.45 | −1.072 | 0.05 | 10.334 | 64.11 | 34.60 | −55.65 | −182.95 | yes |
| 2.0 | 13.468 | 1.75 | −2.077 | 0.07i | 10.239 | 63.52 | 33.60 | −57.37 | −185.45 | no |
| 3.5 | 13.666 | 5.19 | −3.467 | 0.08 | 10.099 | 62.65 | 32.09 | −59.99 | −189.24 | no |
| 5.0 | 13.864 | 10.27 | −4.729 | 0.08i | 9.962 | 61.80 | 30.57 | −62.66 | −193.13 | no |
| 7.0 | 14.128 | 19.32 | −6.223 | 0.08i | 9.784 | 60.69 | 28.45 | −66.42 | −198.63 | no |
| 9.5 | 14.458 | 33.80 | −7.756 | 0.15i | 9.570 | 59.37 | 25.56 | −71.67 | −206.34 | no |

Modes that are imaginary or under 0.1 THz are left out of the sums, and take their entropy with them. So the fit uses the longest run of volumes round the static one in which a real lowest mode keeps a third of its frequency, the share that is left out changes by under 0.05%, the cell relaxed, and the results lie on smooth curves.

The static energy is fitted by a third-order Birch–Murnaghan curve, which gives the calculated pressures within 0.01 GPa, and the phonons' free energy by a parabola, which misses it at 300 K by at most 0.008 meV per atom. Their sum F is least at the equilibrium volume. There B = V·∂²F/∂V², α = (∂s/∂V)/B with s the entropy, and Cp = Cv + T·V·B·α².

| T (K) | Volume (Å³/atom) | B (GPa) | α volume (10⁻⁶/K) | The same to first order | Cp (J/(K mol of atoms)) |
| --- | --- | --- | --- | --- | --- |
| 0 | 13.2925 | 108.8 | 0.0 | 0.0 | 0.000 |
| 50 | 13.2935 | 108.7 | 4.9 | 4.8 | 2.890 |
| 75 | 13.2959 | 108.5 | 9.2 | 8.9 | 5.995 |
| 100 | 13.2996 | 108.3 | 12.6 | 12.3 | 8.822 |
| 125 | 13.3042 | 108.1 | 15.3 | 14.8 | 11.189 |
| 150 | 13.3096 | 107.8 | 17.3 | 16.8 | 13.135 |
| 200 | 13.3224 | 107.1 | 20.5 | 19.9 | 16.078 |

By 250 K the least free energy has left the volumes in the fit, and no value is given.

#### Error bars

The first-order calculation was repeated with a supercell of 1440 atoms, a mesh of 8×8×2 and strains of ±1.0%. Its lowest mode is 1.12i THz. At 300 K the two runs give the following.

| Run | α along a (10⁻⁶/K) | along b | along c | α volume | γ = αBV/Cv | Static B (GPa) | Cp (J/(K mol of atoms)) | Entropy (J/(K mol of atoms)) |
| --- | --- | --- | --- | --- | --- | --- | --- | --- |
| Main | 7.02 | 7.12 | 9.44 | 23.55 | 1.07 | 110.72 | 19.58 | 20.69 |
| Repeated | 7.05 | 7.17 | 9.49 | 23.68 | 1.07 | 110.73 | 19.58 | 20.68 |

The route over volume ends at 200 K, so the two theories' difference there is carried to 300 K in proportion to the temperature.

| Value | Source | Arithmetic | Change |
| --- | --- | --- | --- |
| Volume expansion, first order (10⁻⁶/K) | supercell, mesh and strain | 23.68 − 23.55 | 0.13 |
| Volume expansion, first order (10⁻⁶/K) | the two theories | (20.54 − 19.85) × 300/200 | 1.03 |
| Grüneisen parameter, αBV/Cv | supercell, mesh and strain | 1.07 − 1.07 | 0.00 |
| Grüneisen parameter, αBV/Cv | the two theories | 1.03 × 0.0453, which is BV/Cv in 10⁶ K | 0.05 |
| Cp (J/(K mol of atoms)) | supercell, mesh and strain | 19.58 − 19.58 | 0.00 |
| Cp (J/(K mol of atoms)) | the expansion's bar | 2 × 1.04/23.55 × 0.15, which is Cp − Cv | 0.01 |
| Vibrational entropy (J/(K mol of atoms)) | supercell, mesh and strain | 20.68 − 20.69 | −0.01 |
| Static bulk modulus (GPa) | supercell, mesh and strain | 110.73 − 110.72 | 0.01 |

A value's bar is the root of the sum of the squares of its changes, and at least one in the last place that is printed.

### Ordering F2-26

The ordering (P1, 40 atoms) was taken from DFT and relaxed again in the learned potential, since phonons need a structure at rest in the forces that are used. Its volume went from 13.301 to 13.232 Å³ per atom, a change of −0.5%, and the furthest that an atom moved within the cell was 0.053 Å. The conventional cell is then a = 5.602, b = 5.617 and c = 16.843 Å, with α = 89.6°, β = 87.2° and γ = 89.8°.

The force constants come from moving each of the 40 atoms of the primitive cell by ±0.02 Å along three axes, in a supercell of 2880 atoms whose shortest repeat is 36.3 Å. On a mesh of 10×10×4 wave vectors, which avoids Γ, the frequencies reach 30.91 THz and average 10.39 THz. The lowest is 0.23 THz, so none on this mesh is imaginary.

The softest interpolated modes were calculated again in supercells that hold their wave vectors, which are given in the conventional cell's reciprocal axes.

| q | Atoms in the supercell | Lowest mode as interpolated (THz) | Calculated directly (THz) |
| --- | --- | --- | --- |
| (1/29, −1/29, −4/29) | 1160 | 0.19i | 0.44 |
| (0, 0, 1/5) | 200 | 0.17i | 0.37 |

The mesh's modes are spread as follows, per atom of the crystal. Each mode is divided among the elements by their shares of its kinetic energy.

| Frequency (THz) | All | K | V | Nb | Sb | O | Ta |
| --- | --- | --- | --- | --- | --- | --- | --- |
| 0.00 to 1.03 | 0.0033 | 0.0006 | 0.0002 | 0.0004 | 0.0005 | 0.0008 | 0.0008 |
| 1.03 to 2.06 | 0.0422 | 0.0115 | 0.0039 | 0.0026 | 0.0025 | 0.0160 | 0.0058 |
| 2.06 to 3.09 | 0.1113 | 0.0305 | 0.0100 | 0.0125 | 0.0078 | 0.0275 | 0.0230 |
| 3.09 to 4.12 | 0.2254 | 0.0930 | 0.0152 | 0.0181 | 0.0162 | 0.0511 | 0.0317 |
| 4.12 to 5.15 | 0.3382 | 0.1925 | 0.0123 | 0.0163 | 0.0171 | 0.0735 | 0.0265 |
| 5.15 to 6.18 | 0.3414 | 0.1843 | 0.0103 | 0.0138 | 0.0165 | 0.1050 | 0.0115 |
| 6.18 to 7.21 | 0.2278 | 0.0594 | 0.0088 | 0.0151 | 0.0183 | 0.1109 | 0.0153 |
| 7.21 to 8.24 | 0.1936 | 0.0166 | 0.0084 | 0.0148 | 0.0166 | 0.1270 | 0.0102 |
| 8.24 to 9.28 | 0.1927 | 0.0056 | 0.0061 | 0.0148 | 0.0209 | 0.1348 | 0.0105 |
| 9.28 to 10.31 | 0.1809 | 0.0022 | 0.0067 | 0.0091 | 0.0144 | 0.1441 | 0.0045 |
| 10.31 to 11.34 | 0.1805 | 0.0014 | 0.0110 | 0.0093 | 0.0048 | 0.1519 | 0.0021 |
| 11.34 to 12.37 | 0.1329 | 0.0008 | 0.0051 | 0.0049 | 0.0038 | 0.1163 | 0.0019 |
| 12.37 to 13.40 | 0.1198 | 0.0007 | 0.0012 | 0.0062 | 0.0030 | 0.1064 | 0.0021 |
| 13.40 to 14.43 | 0.0351 | 0.0002 | 0.0002 | 0.0021 | 0.0023 | 0.0291 | 0.0012 |
| 14.43 to 15.46 | 0.0252 | 0.0001 | 0.0059 | 0.0001 | 0.0003 | 0.0188 | 0.0002 |
| 15.46 to 16.49 | 0.0609 | 0.0001 | 0.0027 | 0.0006 | 0.0002 | 0.0569 | 0.0004 |
| 16.49 to 17.52 | 0.0781 | 0.0001 | 0.0016 | 0.0013 | 0.0006 | 0.0742 | 0.0003 |
| 17.52 to 18.55 | 0.0805 | 0.0001 | 0.0043 | 0.0018 | 0.0011 | 0.0729 | 0.0003 |
| 18.55 to 19.58 | 0.0725 | 0.0000 | 0.0049 | 0.0003 | 0.0005 | 0.0663 | 0.0005 |
| 19.58 to 20.61 | 0.0332 | 0.0000 | 0.0014 | 0.0001 | 0.0007 | 0.0309 | 0.0001 |
| 20.61 to 21.64 | 0.0251 | 0.0000 | 0.0015 | 0.0000 | 0.0003 | 0.0232 | 0.0002 |
| 21.64 to 22.67 | 0.0494 | 0.0001 | 0.0051 | 0.0030 | 0.0001 | 0.0410 | 0.0000 |
| 22.67 to 23.70 | 0.0255 | 0.0000 | 0.0023 | 0.0004 | 0.0002 | 0.0225 | 0.0000 |
| 23.70 to 24.73 | 0.0165 | 0.0000 | 0.0004 | 0.0001 | 0.0002 | 0.0155 | 0.0003 |
| 24.73 to 25.76 | 0.0350 | 0.0001 | 0.0006 | 0.0001 | 0.0003 | 0.0333 | 0.0004 |
| 25.76 to 26.79 | 0.0504 | 0.0001 | 0.0009 | 0.0012 | 0.0005 | 0.0476 | 0.0001 |
| 26.79 to 27.83 | 0.0689 | 0.0000 | 0.0058 | 0.0007 | 0.0003 | 0.0620 | 0.0001 |
| 27.83 to 28.86 | 0.0288 | 0.0000 | 0.0067 | 0.0001 | 0.0000 | 0.0220 | 0.0000 |
| 29.89 to 30.92 | 0.0250 | 0.0000 | 0.0065 | 0.0000 | 0.0000 | 0.0184 | 0.0000 |

#### Heat capacity and entropy

With x = hν/kT, a mode adds k·x²eˣ/(eˣ − 1)² to the heat capacity, k[x/(eˣ − 1) − ln(1 − e⁻ˣ)] to the entropy, and hν/2 + kT ln(1 − e⁻ˣ) to the free energy. These are averaged over the mesh, and given per atom. The mean square frequency is 155.19 THz², which corresponds to a Debye temperature of (h/k)·√(5⟨ν²⟩/3) = 772 K.

| T (K) | Free energy (meV) | Energy (meV) | Entropy (k) | Cv (k) | Cv (J/(g K)) |
| --- | --- | --- | --- | --- | --- |
| 0 | 64.44 | 64.44 | 0.0000 | 0.0000 | 0.0000 |
| 30 | 64.42 | 64.50 | 0.0302 | 0.0958 | 0.0200 |
| 40 | 64.37 | 64.62 | 0.0722 | 0.2074 | 0.0434 |
| 50 | 64.29 | 64.86 | 0.1330 | 0.3458 | 0.0723 |
| 75 | 63.79 | 66.01 | 0.3439 | 0.7190 | 0.1504 |
| 100 | 62.77 | 67.93 | 0.5984 | 1.0573 | 0.2212 |
| 125 | 61.20 | 70.52 | 0.8656 | 1.3394 | 0.2802 |
| 150 | 59.05 | 73.67 | 1.1310 | 1.5709 | 0.3286 |
| 200 | 53.07 | 81.23 | 1.6338 | 1.9198 | 0.4016 |
| 250 | 45.04 | 90.06 | 2.0900 | 2.1645 | 0.4528 |
| 300 | 35.13 | 99.79 | 2.5011 | 2.3409 | 0.4897 |
| 350 | 23.54 | 110.17 | 2.8722 | 2.4707 | 0.5168 |
| 400 | 10.43 | 121.03 | 3.2087 | 2.5680 | 0.5372 |
| 450 | −4.07 | 132.26 | 3.5157 | 2.6421 | 0.5527 |
| 500 | −19.83 | 143.78 | 3.7972 | 2.6996 | 0.5647 |
| 600 | −54.76 | 167.42 | 4.2971 | 2.7809 | 0.5817 |
| 700 | −93.70 | 191.62 | 4.7300 | 2.8339 | 0.5928 |
| 800 | −136.13 | 216.21 | 5.1110 | 2.8702 | 0.6004 |
| 900 | −181.67 | 241.06 | 5.4506 | 2.8959 | 0.6058 |
| 1000 | −229.98 | 266.10 | 5.7567 | 2.9148 | 0.6097 |

#### Stiffness

The cell was strained by ±0.6% in each of the six Voigt directions, with shears as engineering strains, and its atoms were relaxed each time. x, y and z are the Cartesian axes in which the conventional cell's unit vectors are a = (−1.000, −0.008, 0.000), b = (0.004, −1.000, 0.000), c = (−0.049, −0.008, 0.999). Stresses are in GPa, and positive in tension.

| Strain | xx | yy | zz | yz | xz | xy | Energy (meV/atom) | Largest shift (Å) |
| --- | --- | --- | --- | --- | --- | --- | --- | --- |
| +xx | 1.444 | 0.475 | 0.324 | 0.017 | 0.058 | 0.000 | 0.362 | 0.016 |
| −xx | −1.505 | −0.513 | −0.336 | −0.017 | −0.059 | 0.004 | 0.372 | 0.017 |
| +yy | 0.474 | 1.376 | 0.288 | 0.040 | 0.012 | 0.012 | 0.346 | 0.018 |
| −yy | −0.514 | −1.443 | −0.295 | −0.042 | −0.011 | −0.015 | 0.355 | 0.018 |
| +zz | 0.323 | 0.287 | 0.995 | 0.076 | 0.092 | 0.025 | 0.251 | 0.041 |
| −zz | −0.338 | −0.297 | −1.101 | −0.073 | −0.095 | −0.026 | 0.270 | 0.038 |
| +yz | 0.016 | 0.040 | 0.073 | 0.337 | 0.044 | −0.013 | 0.085 | 0.024 |
| −yz | −0.018 | −0.041 | −0.076 | −0.337 | −0.044 | 0.013 | 0.085 | 0.024 |
| +xz | 0.056 | 0.011 | 0.089 | 0.046 | 0.363 | 0.035 | 0.092 | 0.021 |
| −xz | −0.061 | −0.012 | −0.098 | −0.043 | −0.365 | −0.035 | 0.092 | 0.021 |
| +xy | −0.010 | 0.017 | 0.023 | −0.016 | 0.038 | 0.481 | 0.121 | 0.030 |
| −xy | −0.009 | −0.017 | −0.028 | 0.012 | −0.034 | −0.493 | 0.122 | 0.020 |

Each column of the stiffness is the difference between two such stresses over 0.012. So C₁₁ = (1.444 − (−1.505))/0.012 = 245.8 GPa. Making the matrix symmetric and giving it the relaxed structure's symmetry changes no entry by more than 0.4 GPa.

| C (GPa) | xx | yy | zz | yz | xz | xy |
| --- | --- | --- | --- | --- | --- | --- |
| xx | 245.8 | 82.3 | 55.0 | 2.9 | 9.7 | −0.2 |
| yy | 82.3 | 235.0 | 48.6 | 6.8 | 2.0 | 2.6 |
| zz | 55.0 | 48.6 | 174.7 | 12.4 | 15.6 | 4.3 |
| yz | 2.9 | 6.8 | 12.4 | 56.2 | 7.4 | −2.2 |
| xz | 9.7 | 2.0 | 15.6 | 7.4 | 60.7 | 5.9 |
| xy | −0.2 | 2.6 | 4.3 | −2.2 | 5.9 | 81.2 |

Its least eigenvalue is 49.5 GPa, so it resists every strain. Its inverse is the compliance S, and one over the sum of S's upper left nine entries is the static bulk modulus under even pressure, 106.8 GPa.

#### Grüneisen parameters

The force constants were calculated again in each of the twelve strained cells. A mode with eigenvector e and angular frequency ω then has γᵢ = −⟨e|∂D/∂εᵢ|e⟩/(2ω²) = −∂ln ω/∂εᵢ, where D is the dynamical matrix, and its volume parameter is the mean of γ along x, y and z. The optical modes at Γ are these. Modes within 0.005 THz share their mean. No separate long-range electric term is added to the phonons, so the splitting of longitudinal from transverse optical modes is missing at Γ and rough near it.

| Mode | THz | Mostly | γ xx | γ yy | γ zz | γ volume |
| --- | --- | --- | --- | --- | --- | --- |
| 4 | 1.70 | O 38% | 0.11 | −1.13 | 2.44 | 0.47 |
| 5 | 1.93 | Nb 29% | −0.36 | −1.74 | 1.29 | −0.27 |
| 6 | 1.98 | O 31% | −0.39 | −0.67 | 0.46 | −0.20 |
| 7 | 2.16 | O 45% | 1.76 | 0.38 | 1.55 | 1.23 |
| 8 | 2.48 | Ta 26% | 0.80 | 0.04 | 0.24 | 0.36 |
| 9 | 2.75 | Ta 36% | −1.74 | −3.24 | 0.44 | −1.51 |
| 10 | 2.94 | Ta 29% | −0.19 | −0.40 | 5.37 | 1.59 |
| 11 | 3.20 | K 29% | 0.09 | −0.06 | 1.06 | 0.36 |
| 12 | 3.35 | O 38% | 0.25 | −0.25 | 3.03 | 1.01 |
| 13 | 3.48 | K 44% | −0.38 | 0.10 | 2.09 | 0.60 |
| 14 | 3.61 | O 48% | −1.19 | −1.66 | 0.55 | −0.77 |
| 15 | 3.69 | K 54% | 1.54 | 1.09 | 2.44 | 1.69 |
| 16 | 3.80 | O 46% | −0.28 | −0.84 | 2.22 | 0.37 |
| 17 | 3.95 | O 64% | −5.50 | −7.48 | 1.43 | −3.85 |
| 18 | 4.10 | K 47% | 1.27 | 1.81 | 1.86 | 1.65 |
| 19 | 4.23 | O 42% | −0.81 | −1.05 | 1.91 | 0.02 |
| 20 | 4.29 | K 64% | 0.42 | −0.02 | 0.82 | 0.41 |
| 21 | 4.35 | K 52% | −1.40 | −2.71 | 2.00 | −0.70 |
| 22 | 4.50 | K 62% | −0.59 | −1.55 | 1.85 | −0.10 |
| 23 | 4.65 | K 59% | −0.72 | −1.33 | 0.42 | −0.55 |
| 24 | 4.74 | O 46% | 0.22 | −0.08 | 2.38 | 0.84 |
| 25 | 4.75 | K 54% | 0.25 | 0.46 | 1.71 | 0.80 |
| 26 | 4.78 | K 68% | 0.55 | 2.00 | 0.84 | 1.13 |
| 27 | 4.82 | O 57% | −0.32 | 0.23 | 0.63 | 0.18 |
| 28 | 4.86 | O 72% | −2.19 | −2.68 | 1.24 | −1.21 |
| 29 | 4.89 | K 54% | 0.47 | 1.13 | 1.11 | 0.90 |
| 30 | 4.93 | K 54% | 0.55 | −1.47 | 0.95 | 0.01 |
| 31 | 5.09 | K 40% | 0.55 | 0.20 | 3.03 | 1.26 |
| 32 | 5.12 | K 77% | 1.16 | 0.67 | 1.06 | 0.97 |
| 33 | 5.25 | K 76% | 0.40 | 1.37 | 0.59 | 0.79 |
| 34 | 5.31 | K 78% | 0.88 | 1.01 | 0.92 | 0.94 |
| 35 | 5.43 | K 76% | 1.47 | 1.18 | 1.21 | 1.29 |
| 36 | 5.49 | K 67% | 1.04 | 0.55 | 1.24 | 0.94 |
| 37 | 5.55 | K 87% | 1.55 | 1.30 | 0.93 | 1.26 |
| 38 | 5.60 | K 61% | 1.06 | 0.98 | 0.81 | 0.95 |
| 39 | 5.71 | K 69% | 0.29 | 2.40 | 1.43 | 1.37 |
| 40 | 5.72 | K 79% | 0.72 | 1.53 | 0.55 | 0.94 |
| 41 | 5.77 | K 77% | 1.94 | 1.10 | 0.99 | 1.34 |
| 42 | 5.80 | K 68% | 1.99 | 1.03 | 1.35 | 1.46 |
| 43 | 5.83 | K 70% | 2.42 | 0.49 | 1.70 | 1.54 |
| 44 | 5.94 | K 57% | 2.30 | 0.36 | 1.13 | 1.26 |
| 45 | 5.99 | O 46% | −0.04 | 1.91 | 0.40 | 0.76 |
| 46 | 6.09 | O 55% | 0.49 | −0.59 | 0.89 | 0.26 |
| 47 | 6.13 | K 67% | 1.46 | 1.14 | 1.17 | 1.26 |
| 48 | 6.34 | O 42% | 1.18 | 0.47 | 2.36 | 1.34 |
| 49 | 6.44 | O 55% | 0.61 | 0.68 | 0.94 | 0.74 |
| 50 | 6.47 | O 64% | −1.53 | −2.04 | 1.32 | −0.75 |
| 51 | 6.84 | O 45% | −0.21 | −0.46 | 2.12 | 0.49 |
| 52 | 7.05 | O 45% | 1.43 | 1.47 | 1.11 | 1.34 |
| 53 | 7.21 | O 59% | 1.45 | 0.84 | 1.23 | 1.17 |
| 54 | 7.34 | O 68% | 1.83 | 1.07 | 0.52 | 1.14 |
| 55 | 7.42 | O 65% | −0.33 | −0.02 | 1.31 | 0.32 |
| 56 | 7.73 | O 75% | −0.21 | 0.85 | 1.09 | 0.58 |
| 57 | 7.94 | O 84% | 1.62 | 1.49 | 0.01 | 1.04 |
| 58 | 8.12 | O 78% | 1.26 | 0.49 | 0.37 | 0.71 |
| 59 | 8.20 | O 75% | 0.64 | 1.00 | 1.56 | 1.07 |
| 60 | 8.23 | O 74% | −0.46 | −0.48 | 1.37 | 0.14 |
| 61 | 8.26 | O 56% | −0.07 | 0.21 | 1.22 | 0.45 |
| 62 | 8.37 | O 70% | 0.76 | 0.87 | 0.87 | 0.83 |
| 63 | 8.45 | O 89% | 1.31 | 0.22 | 0.42 | 0.65 |
| 64 | 8.66 | O 73% | 1.11 | 0.73 | 0.45 | 0.77 |
| 65 | 8.76 | O 51% | 1.53 | 1.69 | −0.02 | 1.06 |
| 66 | 8.91 | O 67% | 1.35 | 1.41 | 0.20 | 0.99 |
| 67 | 9.02 | O 74% | 0.58 | 0.67 | 0.89 | 0.71 |
| 68 | 9.14 | O 77% | 1.07 | 1.00 | 0.29 | 0.78 |
| 69 | 9.20 | O 88% | 0.68 | 1.17 | 0.03 | 0.63 |
| 70 | 9.25 | O 94% | 0.46 | 0.18 | 0.40 | 0.35 |
| 71 | 9.52 | O 57% | 0.85 | 0.66 | 0.42 | 0.64 |
| 72 | 9.56 | O 80% | 0.80 | 1.00 | 0.13 | 0.64 |
| 73 | 9.61 | O 44% | 1.40 | 1.16 | 0.18 | 0.92 |
| 74 | 9.75 | O 66% | 0.99 | 1.16 | −0.10 | 0.68 |
| 75 | 10.11 | O 89% | 0.37 | 0.28 | 0.23 | 0.29 |
| 76 | 10.18 | O 73% | 0.08 | 0.15 | 0.71 | 0.31 |
| 77 | 10.43 | O 66% | 1.61 | 1.76 | 0.01 | 1.13 |
| 78 | 10.49 | O 77% | 0.02 | −0.18 | 1.11 | 0.32 |
| 79 | 10.69 | O 71% | 0.76 | 0.61 | −0.29 | 0.36 |
| 80 | 10.91 | O 76% | 0.66 | 0.59 | 0.27 | 0.51 |
| 81 | 11.14 | O 82% | 0.60 | 0.38 | 0.53 | 0.51 |
| 82 | 11.51 | O 76% | 0.87 | 0.85 | 0.24 | 0.65 |
| 83 | 11.67 | O 77% | 0.83 | 0.83 | 0.35 | 0.67 |
| 84 | 11.85 | O 90% | 0.38 | 0.39 | 0.63 | 0.47 |
| 85 | 11.92 | O 71% | 0.97 | 0.95 | 0.26 | 0.73 |
| 86 | 12.24 | O 87% | 0.74 | 0.77 | 0.32 | 0.61 |
| 87 | 12.42 | O 96% | 0.53 | 0.54 | 0.43 | 0.50 |
| 88 | 12.70 | O 96% | 0.66 | 0.67 | 0.32 | 0.55 |
| 89 | 12.78 | O 99% | 0.90 | 0.80 | 0.27 | 0.66 |
| 90 | 13.05 | O 100% | 0.77 | 0.72 | 0.17 | 0.55 |
| 91 | 13.19 | O 81% | −0.13 | −0.19 | 1.09 | 0.26 |
| 92 | 13.27 | O 98% | 0.63 | 0.62 | 0.30 | 0.52 |
| 93 | 13.91 | O 82% | 0.08 | 0.14 | 1.05 | 0.43 |
| 94 | 14.88 | O 78% | 0.57 | 0.41 | 1.34 | 0.77 |
| 95 | 15.82 | O 99% | 0.83 | 2.21 | 0.58 | 1.21 |
| 96 | 16.35 | O 86% | 0.81 | 0.46 | 1.38 | 0.88 |
| 97 | 16.84 | O 95% | 0.61 | −1.15 | 1.05 | 0.17 |
| 98 | 17.02 | O 95% | 1.18 | 1.05 | 2.24 | 1.49 |
| 99 | 17.12 | O 94% | 0.84 | 0.49 | 1.63 | 0.99 |
| 100 | 17.49 | O 99% | 4.20 | 4.20 | 0.21 | 2.87 |
| 101 | 17.68 | O 80% | 1.50 | 1.16 | 0.95 | 1.20 |
| 102 | 18.23 | O 94% | 2.09 | 2.16 | 0.92 | 1.72 |
| 103 | 18.54 | O 87% | −0.61 | −1.07 | 0.94 | −0.24 |
| 104 | 18.55 | O 98% | 3.25 | 3.45 | 0.36 | 2.35 |
| 105 | 18.98 | O 97% | 2.86 | 2.89 | 0.65 | 2.13 |
| 106 | 19.06 | O 98% | 3.68 | 3.48 | 0.34 | 2.50 |
| 107 | 19.26 | O 79% | 1.11 | 1.25 | 1.00 | 1.12 |
| 108 | 19.59 | O 92% | 0.85 | 0.76 | 2.04 | 1.21 |
| 109 | 20.78 | O 95% | 1.67 | 1.50 | 0.49 | 1.22 |
| 110 | 22.39 | O 82% | 0.42 | 0.41 | 1.00 | 0.61 |
| 111 | 22.74 | O 89% | 0.29 | 0.47 | 0.70 | 0.49 |
| 112 | 23.36 | O 83% | 0.23 | 0.32 | 0.79 | 0.45 |
| 113 | 24.79 | O 97% | 0.51 | 0.46 | 1.61 | 0.86 |
| 114 | 25.69 | O 88% | 0.29 | 0.34 | 1.52 | 0.72 |
| 115 | 26.40 | O 98% | 1.77 | 1.73 | 0.34 | 1.28 |
| 116 | 27.00 | O 74% | 0.37 | 0.18 | 0.65 | 0.40 |
| 117 | 27.25 | O 97% | 1.21 | 1.17 | 0.63 | 1.00 |
| 118 | 27.88 | O 97% | 1.05 | 0.97 | 0.56 | 0.86 |
| 119 | 28.23 | O 80% | 0.32 | 0.37 | 0.41 | 0.37 |
| 120 | 30.46 | O 74% | 0.20 | 0.12 | 0.40 | 0.24 |

Over the whole mesh, with the branches numbered by frequency at each wave vector:

| Branch | Range (THz) | Mean γ | Its standard deviation | Heat capacity at 300 K (k) | Mostly |
| --- | --- | --- | --- | --- | --- |
| 1 | 0.23 to 2.00 | 2.26 | 1.00 | 0.994 | O 42% |
| 2 | 0.53 to 2.48 | 1.51 | 0.49 | 0.991 | Ta 41% |
| 3 | 0.92 to 2.79 | 2.00 | 1.34 | 0.988 | O 34% |
| 4 | 1.48 to 3.01 | 1.13 | 1.72 | 0.986 | K 30% |
| 5 | 1.66 to 3.20 | 1.13 | 1.16 | 0.984 | K 31% |
| 6 | 1.89 to 3.28 | 1.39 | 0.53 | 0.982 | K 32% |
| 7 | 2.22 to 3.43 | 1.36 | 0.49 | 0.980 | K 32% |
| 8 | 2.45 to 3.51 | 1.18 | 0.55 | 0.978 | K 31% |
| 9 | 2.73 to 3.59 | 1.30 | 0.48 | 0.976 | K 36% |
| 10 | 2.82 to 3.69 | 1.42 | 0.37 | 0.975 | K 40% |
| 11 | 3.10 to 3.80 | 1.33 | 0.33 | 0.973 | K 41% |
| 12 | 3.24 to 3.89 | 1.36 | 0.38 | 0.972 | K 42% |
| 13 | 3.45 to 3.99 | 1.41 | 0.30 | 0.970 | K 43% |
| 14 | 3.63 to 4.12 | 1.29 | 0.46 | 0.968 | K 48% |
| 15 | 3.70 to 4.23 | 1.40 | 0.33 | 0.966 | K 51% |
| 16 | 3.80 to 4.31 | 1.32 | 0.41 | 0.964 | K 51% |
| 17 | 4.03 to 4.42 | 1.34 | 0.48 | 0.962 | K 54% |
| 18 | 4.13 to 4.47 | 1.34 | 0.38 | 0.961 | K 54% |
| 19 | 4.20 to 4.57 | 1.23 | 0.33 | 0.960 | K 54% |
| 20 | 4.32 to 4.65 | 1.12 | 0.41 | 0.958 | K 54% |
| 21 | 4.40 to 4.74 | 1.20 | 0.38 | 0.956 | K 54% |
| 22 | 4.53 to 4.80 | 1.26 | 0.30 | 0.954 | K 55% |
| 23 | 4.65 to 4.86 | 1.25 | 0.31 | 0.953 | K 55% |
| 24 | 4.69 to 4.93 | 1.26 | 0.32 | 0.952 | K 57% |
| 25 | 4.77 to 5.04 | 1.22 | 0.27 | 0.950 | K 59% |
| 26 | 4.81 to 5.06 | 1.26 | 0.28 | 0.949 | K 60% |
| 27 | 4.84 to 5.12 | 1.26 | 0.31 | 0.948 | K 61% |
| 28 | 4.90 to 5.17 | 1.21 | 0.37 | 0.947 | K 63% |
| 29 | 4.94 to 5.28 | 1.17 | 0.43 | 0.946 | K 64% |
| 30 | 5.01 to 5.36 | 1.25 | 0.33 | 0.944 | K 65% |
| 31 | 5.10 to 5.46 | 1.21 | 0.29 | 0.943 | K 63% |
| 32 | 5.12 to 5.53 | 1.22 | 0.27 | 0.941 | K 64% |
| 33 | 5.26 to 5.61 | 1.15 | 0.35 | 0.940 | K 59% |
| 34 | 5.30 to 5.67 | 1.10 | 0.31 | 0.938 | K 60% |
| 35 | 5.38 to 5.74 | 1.12 | 0.22 | 0.937 | K 59% |
| 36 | 5.44 to 5.84 | 1.12 | 0.17 | 0.935 | K 59% |
| 37 | 5.49 to 5.91 | 1.11 | 0.22 | 0.934 | K 56% |
| 38 | 5.57 to 5.99 | 1.10 | 0.19 | 0.932 | K 49% |
| 39 | 5.64 to 6.06 | 1.13 | 0.22 | 0.930 | K 46% |
| 40 | 5.71 to 6.14 | 1.07 | 0.24 | 0.928 | K 42% |
| 41 | 5.76 to 6.21 | 1.07 | 0.23 | 0.926 | O 42% |
| 42 | 5.81 to 6.29 | 1.00 | 0.25 | 0.924 | O 45% |
| 43 | 5.86 to 6.39 | 0.96 | 0.27 | 0.922 | O 45% |
| 44 | 5.92 to 6.53 | 0.98 | 0.39 | 0.920 | O 48% |
| 45 | 5.97 to 6.59 | 0.95 | 0.33 | 0.918 | O 46% |
| 46 | 6.13 to 6.75 | 0.97 | 0.25 | 0.915 | O 47% |
| 47 | 6.20 to 6.93 | 1.01 | 0.22 | 0.912 | O 47% |
| 48 | 6.36 to 7.02 | 1.12 | 0.20 | 0.910 | O 43% |
| 49 | 6.46 to 7.21 | 1.00 | 0.25 | 0.908 | O 50% |
| 50 | 6.57 to 7.30 | 0.79 | 0.43 | 0.904 | O 52% |
| 51 | 6.89 to 7.65 | 0.86 | 0.35 | 0.899 | O 54% |
| 52 | 7.05 to 7.74 | 1.04 | 0.25 | 0.896 | O 56% |
| 53 | 7.13 to 7.78 | 1.02 | 0.26 | 0.893 | O 58% |
| 54 | 7.28 to 7.85 | 0.79 | 0.33 | 0.889 | O 61% |
| 55 | 7.36 to 7.93 | 0.78 | 0.41 | 0.886 | O 62% |
| 56 | 7.44 to 8.01 | 0.72 | 0.32 | 0.882 | O 67% |
| 57 | 7.55 to 8.07 | 0.70 | 0.21 | 0.878 | O 69% |
| 58 | 7.73 to 8.20 | 0.77 | 0.17 | 0.874 | O 72% |
| 59 | 7.80 to 8.28 | 0.75 | 0.17 | 0.871 | O 72% |
| 60 | 8.01 to 8.45 | 0.79 | 0.19 | 0.866 | O 70% |
| 61 | 8.22 to 8.54 | 0.72 | 0.16 | 0.863 | O 69% |
| 62 | 8.29 to 8.83 | 0.73 | 0.20 | 0.859 | O 67% |
| 63 | 8.40 to 9.02 | 0.73 | 0.22 | 0.854 | O 65% |
| 64 | 8.53 to 9.13 | 0.61 | 0.19 | 0.849 | O 68% |
| 65 | 8.69 to 9.31 | 0.59 | 0.21 | 0.845 | O 73% |
| 66 | 8.87 to 9.43 | 0.49 | 0.17 | 0.841 | O 76% |
| 67 | 8.99 to 9.56 | 0.56 | 0.15 | 0.837 | O 75% |
| 68 | 9.07 to 9.62 | 0.56 | 0.19 | 0.833 | O 74% |
| 69 | 9.22 to 9.74 | 0.54 | 0.18 | 0.830 | O 74% |
| 70 | 9.36 to 9.81 | 0.47 | 0.17 | 0.826 | O 76% |
| 71 | 9.52 to 9.90 | 0.42 | 0.21 | 0.821 | O 77% |
| 72 | 9.60 to 9.99 | 0.40 | 0.16 | 0.817 | O 80% |
| 73 | 9.65 to 10.21 | 0.32 | 0.16 | 0.812 | O 83% |
| 74 | 9.77 to 10.36 | 0.29 | 0.13 | 0.807 | O 85% |
| 75 | 10.09 to 10.49 | 0.30 | 0.09 | 0.800 | O 85% |
| 76 | 10.26 to 10.64 | 0.39 | 0.16 | 0.796 | O 83% |
| 77 | 10.42 to 10.77 | 0.36 | 0.11 | 0.791 | O 83% |
| 78 | 10.55 to 10.92 | 0.39 | 0.10 | 0.786 | O 83% |
| 79 | 10.62 to 11.02 | 0.39 | 0.09 | 0.782 | O 83% |
| 80 | 10.83 to 11.19 | 0.38 | 0.08 | 0.777 | O 85% |
| 81 | 10.91 to 11.49 | 0.39 | 0.10 | 0.771 | O 85% |
| 82 | 11.09 to 11.62 | 0.44 | 0.11 | 0.765 | O 86% |
| 83 | 11.24 to 11.86 | 0.44 | 0.09 | 0.759 | O 86% |
| 84 | 11.38 to 11.93 | 0.47 | 0.10 | 0.754 | O 87% |
| 85 | 11.64 to 12.25 | 0.46 | 0.06 | 0.747 | O 88% |
| 86 | 11.76 to 12.42 | 0.43 | 0.06 | 0.741 | O 90% |
| 87 | 12.09 to 12.52 | 0.47 | 0.06 | 0.732 | O 89% |
| 88 | 12.28 to 12.71 | 0.49 | 0.07 | 0.725 | O 90% |
| 89 | 12.40 to 12.79 | 0.52 | 0.06 | 0.720 | O 91% |
| 90 | 12.78 to 13.31 | 0.53 | 0.05 | 0.705 | O 90% |
| 91 | 13.03 to 13.46 | 0.53 | 0.08 | 0.698 | O 86% |
| 92 | 13.10 to 13.55 | 0.57 | 0.10 | 0.693 | O 85% |
| 93 | 13.51 to 13.93 | 0.51 | 0.13 | 0.681 | O 84% |
| 94 | 14.48 to 15.19 | 0.89 | 0.04 | 0.643 | O 74% |
| 95 | 15.41 to 16.17 | 1.09 | 0.25 | 0.602 | O 92% |
| 96 | 15.79 to 16.58 | 1.35 | 0.73 | 0.593 | O 94% |
| 97 | 16.14 to 16.98 | 1.56 | 0.60 | 0.576 | O 96% |
| 98 | 16.36 to 17.12 | 1.30 | 0.40 | 0.564 | O 95% |
| 99 | 16.98 to 17.39 | 1.26 | 0.47 | 0.553 | O 95% |
| 100 | 17.28 to 17.75 | 1.27 | 0.31 | 0.540 | O 93% |
| 101 | 17.57 to 18.03 | 0.97 | 0.35 | 0.530 | O 92% |
| 102 | 17.93 to 18.58 | 1.00 | 0.59 | 0.515 | O 90% |
| 103 | 18.25 to 18.73 | 1.29 | 0.65 | 0.506 | O 90% |
| 104 | 18.54 to 18.95 | 1.64 | 0.29 | 0.494 | O 92% |
| 105 | 18.80 to 19.70 | 1.96 | 0.35 | 0.478 | O 92% |
| 106 | 19.02 to 19.84 | 1.89 | 0.43 | 0.472 | O 91% |
| 107 | 19.33 to 20.03 | 1.14 | 0.13 | 0.457 | O 92% |
| 108 | 20.09 to 21.02 | 1.23 | 0.08 | 0.427 | O 92% |
| 109 | 20.79 to 22.25 | 0.70 | 0.08 | 0.395 | O 81% |
| 110 | 22.38 to 22.64 | 0.47 | 0.05 | 0.376 | O 85% |
| 111 | 22.70 to 23.46 | 0.64 | 0.09 | 0.356 | O 88% |
| 112 | 23.41 to 25.11 | 1.22 | 0.16 | 0.314 | O 94% |
| 113 | 24.76 to 25.57 | 1.15 | 0.13 | 0.303 | O 96% |
| 114 | 25.59 to 26.46 | 1.15 | 0.18 | 0.277 | O 94% |
| 115 | 26.33 to 26.87 | 0.97 | 0.17 | 0.266 | O 95% |
| 116 | 26.65 to 27.28 | 0.82 | 0.21 | 0.255 | O 91% |
| 117 | 27.06 to 27.61 | 0.72 | 0.17 | 0.248 | O 90% |
| 118 | 27.43 to 27.98 | 0.74 | 0.17 | 0.240 | O 90% |
| 119 | 28.24 to 28.78 | 0.35 | 0.02 | 0.220 | O 74% |
| 120 | 30.47 to 30.91 | 0.27 | 0.01 | 0.179 | O 74% |

#### Expansion to first order

Warming at a fixed cell builds up a thermal pressure, positive in compression, whose slope with temperature is Σ c·γᵢ/V over the modes, where c is a mode's heat capacity. Letting the cell yield turns that into α = S·Σ c·γ/V. At 300 K, Cv = 2.3409 k per atom and V = 13.232 Å³ per atom, so Cv/V = 2.4425 MPa/K.

| Direction | γ, weighted by heat capacity | Thermal pressure's slope (MPa/K) | α (10⁻⁶/K) |
| --- | --- | --- | --- |
| xx | 0.991 | 2.422 | 5.61 |
| yy | 0.919 | 2.244 | 5.35 |
| zz | 1.018 | 2.486 | 11.23 |
| yz | −0.011 | −0.026 | −3.76 |
| xz | 0.083 | 0.203 | −0.35 |
| xy | 0.092 | 0.226 | 1.96 |

The first three add up to a volume coefficient of 22.2×10⁻⁶/K, and the shears are engineering strains. The tensor's principal values are 4.2, 6.2, 11.8×10⁻⁶/K. Zero-point motion alone swells the static cell by 0.62% in volume. The heat capacity at constant pressure adds T·V·α·C·α, which is 0.0155 k per atom at 300 K.

| T (K) | γ = αBV/Cv | α along a (10⁻⁶/K) | along b | along c | α volume | Volume over the static one (%) | Cp (J/(K mol of atoms)) |
| --- | --- | --- | --- | --- | --- | --- | --- |
| 30 | 1.716 | 0.14 | 0.27 | 1.24 | 1.61 | 0.618 | 0.797 |
| 40 | 1.550 | 0.40 | 0.57 | 2.24 | 3.14 | 0.620 | 1.725 |
| 50 | 1.437 | 0.76 | 0.93 | 3.24 | 4.85 | 0.624 | 2.876 |
| 75 | 1.261 | 1.75 | 1.86 | 5.34 | 8.86 | 0.642 | 5.984 |
| 100 | 1.157 | 2.58 | 2.62 | 6.83 | 11.95 | 0.668 | 8.804 |
| 125 | 1.092 | 3.24 | 3.20 | 7.91 | 14.28 | 0.701 | 11.159 |
| 150 | 1.050 | 3.77 | 3.68 | 8.73 | 16.11 | 0.739 | 13.096 |
| 200 | 1.005 | 4.58 | 4.40 | 9.90 | 18.84 | 0.826 | 16.025 |
| 250 | 0.983 | 5.18 | 4.94 | 10.70 | 20.77 | 0.926 | 18.091 |
| 300 | 0.971 | 5.62 | 5.34 | 11.27 | 22.19 | 1.033 | 19.592 |
| 350 | 0.963 | 5.95 | 5.65 | 11.68 | 23.24 | 1.147 | 20.707 |
| 400 | 0.958 | 6.20 | 5.88 | 11.98 | 24.02 | 1.265 | 21.553 |
| 450 | 0.954 | 6.40 | 6.05 | 12.21 | 24.62 | 1.387 | 22.206 |
| 500 | 0.952 | 6.55 | 6.19 | 12.39 | 25.09 | 1.511 | 22.720 |
| 600 | 0.948 | 6.76 | 6.39 | 12.64 | 25.75 | 1.766 | 23.469 |
| 700 | 0.946 | 6.90 | 6.51 | 12.80 | 26.18 | 2.026 | 23.981 |
| 800 | 0.944 | 6.99 | 6.60 | 12.91 | 26.47 | 2.289 | 24.352 |
| 900 | 0.943 | 7.06 | 6.66 | 12.99 | 26.68 | 2.555 | 24.636 |
| 1000 | 0.942 | 7.11 | 6.71 | 13.05 | 26.83 | 2.822 | 24.862 |

Under 30 K the mesh is too coarse for the few modes that count.

#### The quasi-harmonic approximation over volume

At each of these volumes the cell's shape and the atoms were relaxed in the static potential, and the phonons were calculated again. Energies are in meV per atom, the static one being measured from the static minimum.

| Change (%) | Volume (Å³/atom) | Static energy | Static pressure (GPa) | Lowest mode (THz) | Mean (THz) | Phonons' free energy at 0 K | 300 K | 600 K | 900 K | In the fit |
| --- | --- | --- | --- | --- | --- | --- | --- | --- | --- | --- |
| −3.5 | 12.769 | 5.89 | 4.285 | 0.26 | 10.718 | 66.49 | 38.45 | −49.15 | −173.57 | yes |
| −2.0 | 12.968 | 1.86 | 2.306 | 0.25 | 10.568 | 65.56 | 36.95 | −51.67 | −177.20 | yes |
| −1.0 | 13.100 | 0.45 | 1.111 | 0.23 | 10.476 | 64.99 | 36.04 | −53.21 | −179.42 | yes |
| 0.0 | 13.232 | 0.00 | 0.000 | 0.24 | 10.387 | 64.43 | 35.13 | −54.76 | −181.67 | yes |
| 1.0 | 13.365 | 0.43 | −1.028 | 0.23 | 10.300 | 63.90 | 34.22 | −56.33 | −183.93 | yes |
| 2.0 | 13.497 | 1.67 | −1.970 | 0.22 | 10.218 | 63.39 | 33.32 | −57.88 | −186.19 | yes |
| 3.5 | 13.695 | 4.90 | −3.193 | 0.17 | 10.104 | 62.68 | 32.01 | −60.17 | −189.52 | yes |
| 5.0 | 13.894 | 9.39 | −3.884 | 0.45i | 10.027 | 62.20 | 30.93 | −62.15 | −192.43 | no |
| 7.0 | 14.158 | 15.20 | −3.258 | 0.57i | 10.027 | 62.21 | 30.04 | −64.16 | −195.51 | no |
| 9.5 | 14.489 | 22.27 | −3.604 | 0.50i | 9.950 | 61.73 | 28.34 | −67.47 | −200.46 | no |

Modes that are imaginary or under 0.1 THz are left out of the sums, and take their entropy with them. So the fit uses the longest run of volumes round the static one in which a real lowest mode keeps a third of its frequency, the share that is left out changes by under 0.05%, the cell relaxed, and the results lie on smooth curves.

The static energy is fitted by a third-order Birch–Murnaghan curve, which gives the calculated pressures within 0.05 GPa, and the phonons' free energy by a parabola, which misses it at 300 K by at most 0.031 meV per atom. Their sum F is least at the equilibrium volume. There B = V·∂²F/∂V², α = (∂s/∂V)/B with s the entropy, and Cp = Cv + T·V·B·α².

| T (K) | Volume (Å³/atom) | B (GPa) | α volume (10⁻⁶/K) | The same to first order | Cp (J/(K mol of atoms)) |
| --- | --- | --- | --- | --- | --- |
| 0 | 13.3140 | 104.6 | 0.0 | 0.0 | 0.000 |
| 50 | 13.3151 | 104.4 | 5.4 | 4.9 | 2.925 |
| 75 | 13.3177 | 104.2 | 9.6 | 8.9 | 6.045 |
| 100 | 13.3214 | 103.9 | 12.8 | 11.9 | 8.867 |
| 125 | 13.3262 | 103.5 | 15.2 | 14.3 | 11.223 |
| 150 | 13.3316 | 103.2 | 17.2 | 16.1 | 13.161 |
| 200 | 13.3441 | 102.4 | 20.1 | 18.8 | 16.094 |
| 250 | 13.3582 | 101.5 | 22.3 | 20.8 | 18.164 |
| 300 | 13.3737 | 100.6 | 23.9 | 22.2 | 19.667 |
| 350 | 13.3902 | 99.8 | 25.2 | 23.2 | 20.783 |
| 400 | 13.4073 | 98.9 | 26.2 | 24.0 | 21.630 |
| 450 | 13.4251 | 98.0 | 27.0 | 24.6 | 22.284 |
| 500 | 13.4434 | 97.1 | 27.7 | 25.1 | 22.801 |
| 600 | 13.4816 | 95.3 | 28.9 | 25.7 | 23.556 |
| 700 | 13.5212 | 93.5 | 29.8 | 26.2 | 24.078 |
| 800 | 13.5620 | 91.7 | 30.6 | 26.5 | 24.463 |
| 900 | 13.6041 | 89.9 | 31.4 | 26.7 | 24.764 |
| 1000 | 13.6474 | 88.1 | 32.1 | 26.8 | 25.011 |

#### Error bars

The first-order calculation was repeated with a supercell of 1440 atoms, a mesh of 8×8×2 and strains of ±1.0%. Its lowest mode is 1.14i THz. At 300 K the two runs give the following.

| Run | α along a (10⁻⁶/K) | along b | along c | α volume | γ = αBV/Cv | Static B (GPa) | Cp (J/(K mol of atoms)) | Entropy (J/(K mol of atoms)) |
| --- | --- | --- | --- | --- | --- | --- | --- | --- |
| Main | 5.62 | 5.34 | 11.27 | 22.19 | 0.97 | 106.83 | 19.59 | 20.80 |
| Repeated | 5.62 | 5.45 | 11.19 | 22.25 | 0.97 | 106.61 | 19.59 | 20.78 |

The fit over volume was repeated without an outer volume.

| Fit | B (GPa) | α volume (10⁻⁶/K) |
| --- | --- | --- |
| All volumes | 100.65 | 23.89 |
| Without the smallest | 99.67 | 24.10 |
| Without the largest | 102.30 | 23.20 |

| Value | Source | Arithmetic | Change |
| --- | --- | --- | --- |
| Volume expansion, first order (10⁻⁶/K) | supercell, mesh and strain | 22.25 − 22.19 | 0.06 |
| Volume expansion, first order (10⁻⁶/K) | the two theories | 23.89 − 22.19 | 1.70 |
| Volume expansion, quasi-harmonic over volume (10⁻⁶/K) | the two theories | 22.19 − 23.89 | −1.70 |
| Volume expansion, quasi-harmonic over volume (10⁻⁶/K) | the fit's range | 23.20 − 23.89 | −0.69 |
| Grüneisen parameter, αBV/Cv | supercell, mesh and strain | 0.97 − 0.97 | 0.00 |
| Grüneisen parameter, αBV/Cv | the two theories | 1.70 × 0.0437, which is BV/Cv in 10⁶ K | 0.07 |
| Cp (J/(K mol of atoms)) | supercell, mesh and strain | 19.59 − 19.59 | 0.00 |
| Cp (J/(K mol of atoms)) | the expansion's bar | 2 × 1.70/22.19 × 0.13, which is Cp − Cv | 0.02 |
| Vibrational entropy (J/(K mol of atoms)) | supercell, mesh and strain | 20.78 − 20.80 | −0.02 |
| Static bulk modulus (GPa) | supercell, mesh and strain | 106.61 − 106.83 | −0.22 |
| Bulk modulus, quasi-harmonic over volume (GPa) | the fit's range | 102.30 − 100.65 | 1.65 |

A value's bar is the root of the sum of the squares of its changes, and at least one in the last place that is printed.

### The polymorph's values

| At 300 K | Value | Error bar | The bar covers | Spread among orderings |
| --- | --- | --- | --- | --- |
| Volume expansion, first order (10⁻⁶/K) | 22.6 | ±1.8 | supercell, mesh and strain; the two theories | 0.7 |
| Grüneisen parameter, αBV/Cv | 1.00 | ±0.08 | supercell, mesh and strain; the two theories | 0.05 |
| Cp (J/(K mol of atoms)) | 19.58 | ±0.02 | supercell, mesh and strain; the expansion's bar | 0.01 |
| Vibrational entropy (J/(K mol of atoms)) | 20.71 | ±0.01 | supercell, mesh and strain | 0.03 |
| Static bulk modulus (GPa) | 108.1 | ±0.1 | supercell, mesh and strain | 1.8 |
| Cp (J/(g K)) | 0.493 | ±0.001 | supercell, mesh and strain; the expansion's bar | 0.000 |
| Debye temperature of the hot limit, from the mean square frequency (K) | 774 | not calculated | nothing | 1 |

The linear expansion of ordering F2-1 at 300 K, to first order and in 10⁻⁶/K, is:

| Run | Along a | Along b | Along c | Least principal value | Middle | Greatest |
| --- | --- | --- | --- | --- | --- | --- |
| Main | 5.7 | 5.3 | 11.1 | 4.1 | 6.2 | 11.9 |
| Repeated with other settings | 5.6 | 5.4 | 11.3 | 3.7 | 6.5 | 12.2 |

As a test, six supercells were drawn from the harmonic phonons' own distribution of displacements, with zero-point motion. This is the rms force that the harmonic constants miss in them, as a share of the whole, at the first of 100, 300 and 600 K where it passes 40%. The test's supercell is smaller than the phonons', and has harmonic constants of its own. A large share need not shift an element's mean frequency much.

| T (K) | All atoms of ordering F2-1 | O | K | V | Nb | Sb | Ta |
| --- | --- | --- | --- | --- | --- | --- | --- |
| 600 | 32% | 32% | 35% | 31% | 41% | 25% | 26% |

Each error bar is the weighted mean of the orderings' own. No bar covers anharmonicity beyond the quasi-harmonic level or the functional's error. With the force constants interpolated between the supercell's own wave vectors, ordering F2-1 has imaginary modes down to 0.07i THz, which are left out of any sum that meets them. At q = (0, 0, 1/8) in the conventional cell's reciprocal axes, interpolation gives 0.07i THz, and a supercell that holds that wave vector gives 0.24 THz. So that mode is an artefact of the interpolation. With the force constants interpolated between the supercell's own wave vectors, ordering F2-8 has imaginary modes down to 0.17i THz, which are left out of any sum that meets them. At q = (−1/27, 1/27, −1/9) in the conventional cell's reciprocal axes, interpolation gives 0.17i THz, and a supercell that holds that wave vector gives 0.43 THz. So that mode is an artefact of the interpolation. With the force constants interpolated between the supercell's own wave vectors, ordering F2-26 has imaginary modes down to 0.19i THz, which are left out of any sum that meets them. At q = (1/29, −1/29, −4/29) in the conventional cell's reciprocal axes, interpolation gives 0.19i THz, and a supercell that holds that wave vector gives 0.44 THz. So that mode is an artefact of the interpolation. For Nb in ordering F2-1 41% of the rms force isn't harmonic at 600 K, so that element's motion is rough from there. No separate long-range electric term is added to the phonons, so the splitting of longitudinal from transverse optical modes is missing at Γ and rough near it. Values above room temperature assume that the phase survives.

## Thermal conductivity of the lattice of polymorph F2

The phonons here are calculated in the learned interatomic potential that was used for the structure search.

Phonons carry heat in two ways. Each mode travels as a particle until it is scattered, which gives κ = Σ c·v·v·τ/V from its heat capacity c, group velocity v and lifetime τ. Where branches lie closer together than their widths, heat also passes between them like a wave. That second part, the coherence, comes from the terms of the Green–Kubo formula that join two different branches at one wave vector, each weighted by a Lorentzian of their difference in frequency with the sum of their widths. It is negligible in simple crystals, but its share grows with temperature, and it can dominate in large or soft cells. Both need the modes' widths, and so the cubic part of the energy.

Polymorph F2 is an ensemble of orderings. The values are for ordering F2-1 (P1, 40 atoms), ordering F2-8 (P1, 40 atoms) and ordering F2-26 (P1, 40 atoms), which stand for 55%, 30% and 12% of its weight at 300 K, each for itself and for any uncalculated orderings that are assigned to it. Its values are their averages with those weights, scaled to add up to one, at every temperature, and a spread is their weighted standard deviation. Each is a periodic ordering, so disorder within a crystal isn't included.

### Ordering F2-1

The structure (40 atoms in the primitive cell) is at rest in the potential, and its harmonic constants come from a supercell of 3120 atoms.

#### How anharmonic it is

Six supercells were drawn at each temperature from the harmonic phonons' own distribution of displacements, with zero-point motion and without modes under 0.3 THz. The measure is the rms of the force that the harmonic constants miss, over the rms of the whole force. The test's supercell is smaller than the phonons', and has harmonic constants of its own. Perturbation theory is taken here to be rough where that passes 0.4.

| T (K) | All atoms | O | K | V | Nb | Sb | Ta |
| --- | --- | --- | --- | --- | --- | --- | --- |
| 100 | 0.169 | 0.151 | 0.164 | 0.172 | 0.227 | 0.201 | 0.188 |
| 300 | 0.244 | 0.242 | 0.234 | 0.239 | 0.289 | 0.224 | 0.239 |
| 600 | 0.320 | 0.319 | 0.355 | 0.310 | 0.409 | 0.248 | 0.264 |

#### Third-order force constants

Each atom of the primitive cell was moved by ±0.03 Å along each axis, together with each atom within 5.26 Å of it, in a supercell of 200 atoms. That took 68,976 supercells. From the force F on a third atom, Φ = −[F(+,+) − F(+,−) − F(−,+) + F(−,−)]/(4h²), where h is the step. The constants were kept for the 45,328 ordered sets of three atoms, the first in the primitive cell, that all lie within that range of one another. They should not depend on the order of the three, and averaging over the orders changed them by 0.35%. They should also sum to zero over any one atom, since moving the whole crystal costs nothing. The cut-off breaks that rule slightly, and restoring it changed them by 1.92%.

#### Widths

A mode decays into two others, or merges with one, at a rate given by the golden rule, and its width is that rate over 2π. The sum runs over a mesh of 147 wave vectors, of which 74 are distinct, with tetrahedra for the conservation of energy. Natural isotopes add a width that doesn't depend on temperature. Widths here are full widths in THz, and a lifetime is τ = 1/(2π × width). These are the optical modes at Γ. The rule fails for a mode that is wider than its frequency, and overstates the isotopes' width in a flat branch. No separate long-range electric term is added to the phonons, so the splitting of longitudinal from transverse optical modes is missing at Γ and rough near it.

| Mode | THz | Width at 100 K | 300 K | 600 K | From isotopes | Lifetime at 300 K (ps) |
| --- | --- | --- | --- | --- | --- | --- |
| 4 | 1.72 | 0.0174 | 0.0674 | 0.1390 | 0.0000 | 2.36 |
| 5 | 1.95 | 0.0098 | 0.0425 | 0.0891 | 0.0000 | 3.74 |
| 6 | 2.00 | 0.0104 | 0.0433 | 0.0903 | 0.0000 | 3.67 |
| 7 | 2.19 | 0.0188 | 0.0752 | 0.1556 | 0.0000 | 2.12 |
| 8 | 2.48 | 0.0065 | 0.0292 | 0.0616 | 0.0000 | 5.44 |
| 9 | 2.75 | 0.0197 | 0.0865 | 0.1819 | 0.0000 | 1.84 |
| 10 | 3.10 | 0.0172 | 0.0691 | 0.1436 | 0.0002 | 2.30 |
| 11 | 3.23 | 0.0102 | 0.0438 | 0.0919 | 0.0004 | 3.60 |
| 12 | 3.40 | 0.0353 | 0.1283 | 0.2643 | 0.0006 | 1.23 |
| 13 | 3.61 | 0.0224 | 0.0922 | 0.1928 | 0.0011 | 1.71 |
| 14 | 3.64 | 0.0176 | 0.0796 | 0.1676 | 0.0006 | 1.99 |
| 15 | 3.78 | 0.0120 | 0.0552 | 0.1183 | 0.0005 | 2.85 |
| 16 | 3.83 | 0.0219 | 0.0911 | 0.1916 | 0.0006 | 1.74 |
| 17 | 4.00 | 0.0382 | 0.1772 | 0.3816 | 0.0002 | 0.897 |
| 18 | 4.15 | 0.0190 | 0.0862 | 0.1845 | 0.0010 | 1.83 |
| 19 | 4.19 | 0.0265 | 0.0998 | 0.2080 | 0.0010 | 1.58 |
| 20 | 4.36 | 0.0350 | 0.1539 | 0.3342 | 0.0013 | 1.03 |
| 21 | 4.48 | 0.0240 | 0.0884 | 0.1837 | 0.0017 | 1.77 |
| 22 | 4.58 | 0.0287 | 0.1228 | 0.2605 | 0.0010 | 1.29 |
| 23 | 4.67 | 0.0230 | 0.0965 | 0.2039 | 0.0006 | 1.64 |
| 24 | 4.69 | 0.0283 | 0.1176 | 0.2514 | 0.0017 | 1.33 |
| 25 | 4.78 | 0.0148 | 0.0662 | 0.1412 | 0.0014 | 2.35 |
| 26 | 4.79 | 0.0104 | 0.0515 | 0.1105 | 0.0019 | 2.98 |
| 27 | 4.83 | 0.0134 | 0.0665 | 0.1430 | 0.0008 | 2.36 |
| 28 | 4.94 | 0.0361 | 0.1414 | 0.2979 | 0.0007 | 1.12 |
| 29 | 5.02 | 0.0140 | 0.0622 | 0.1330 | 0.0016 | 2.49 |
| 30 | 5.04 | 0.0125 | 0.0645 | 0.1401 | 0.0014 | 2.42 |
| 31 | 5.06 | 0.0236 | 0.0961 | 0.2028 | 0.0019 | 1.63 |
| 32 | 5.21 | 0.0253 | 0.0956 | 0.2016 | 0.0051 | 1.58 |
| 33 | 5.31 | 0.0144 | 0.0566 | 0.1191 | 0.0057 | 2.56 |
| 34 | 5.33 | 0.0300 | 0.1130 | 0.2372 | 0.0039 | 1.36 |
| 35 | 5.44 | 0.0251 | 0.0884 | 0.1826 | 0.0039 | 1.72 |
| 36 | 5.49 | 0.0199 | 0.0725 | 0.1521 | 0.0037 | 2.09 |
| 37 | 5.53 | 0.0143 | 0.0570 | 0.1223 | 0.0034 | 2.64 |
| 38 | 5.61 | 0.0258 | 0.0937 | 0.1958 | 0.0039 | 1.63 |
| 39 | 5.64 | 0.0106 | 0.0458 | 0.0982 | 0.0035 | 3.23 |
| 40 | 5.66 | 0.0240 | 0.0906 | 0.1906 | 0.0034 | 1.69 |
| 41 | 5.76 | 0.0256 | 0.0935 | 0.1951 | 0.0021 | 1.66 |
| 42 | 5.78 | 0.0265 | 0.0906 | 0.1865 | 0.0022 | 1.72 |
| 43 | 5.85 | 0.0124 | 0.0500 | 0.1062 | 0.0029 | 3.01 |
| 44 | 5.92 | 0.0289 | 0.1013 | 0.2093 | 0.0013 | 1.55 |
| 45 | 6.00 | 0.0127 | 0.0560 | 0.1202 | 0.0014 | 2.77 |
| 46 | 6.09 | 0.0385 | 0.1488 | 0.3147 | 0.0007 | 1.07 |
| 47 | 6.28 | 0.0307 | 0.1104 | 0.2315 | 0.0011 | 1.43 |
| 48 | 6.34 | 0.0418 | 0.1547 | 0.3252 | 0.0007 | 1.02 |
| 49 | 6.49 | 0.0600 | 0.2079 | 0.4357 | 0.0007 | 0.763 |
| 50 | 6.53 | 0.0418 | 0.1458 | 0.3050 | 0.0004 | 1.09 |
| 51 | 6.74 | 0.0318 | 0.1141 | 0.2455 | 0.0005 | 1.39 |
| 52 | 6.99 | 0.0585 | 0.2047 | 0.4329 | 0.0005 | 0.775 |
| 53 | 7.26 | 0.0462 | 0.1458 | 0.2999 | 0.0008 | 1.09 |
| 54 | 7.36 | 0.0446 | 0.1511 | 0.3176 | 0.0007 | 1.05 |
| 55 | 7.47 | 0.0488 | 0.1615 | 0.3398 | 0.0004 | 0.983 |
| 56 | 7.74 | 0.0415 | 0.1369 | 0.2887 | 0.0004 | 1.16 |
| 57 | 7.98 | 0.0311 | 0.1399 | 0.3095 | 0.0007 | 1.13 |
| 58 | 8.06 | 0.0337 | 0.1399 | 0.3063 | 0.0003 | 1.14 |
| 59 | 8.21 | 0.0838 | 0.2570 | 0.5355 | 0.0005 | 0.618 |
| 60 | 8.25 | 0.0516 | 0.1653 | 0.3422 | 0.0004 | 0.960 |
| 61 | 8.36 | 0.0518 | 0.1862 | 0.4014 | 0.0007 | 0.851 |
| 62 | 8.38 | 0.0497 | 0.1676 | 0.3592 | 0.0003 | 0.948 |
| 63 | 8.51 | 0.0452 | 0.1456 | 0.3112 | 0.0004 | 1.09 |
| 64 | 8.74 | 0.0336 | 0.1112 | 0.2368 | 0.0004 | 1.43 |
| 65 | 8.85 | 0.0371 | 0.1225 | 0.2629 | 0.0006 | 1.29 |
| 66 | 9.02 | 0.0431 | 0.1354 | 0.2848 | 0.0007 | 1.17 |
| 67 | 9.03 | 0.0385 | 0.1234 | 0.2629 | 0.0012 | 1.28 |
| 68 | 9.16 | 0.0321 | 0.1077 | 0.2307 | 0.0008 | 1.47 |
| 69 | 9.26 | 0.0459 | 0.1397 | 0.2913 | 0.0005 | 1.13 |
| 70 | 9.35 | 0.0431 | 0.1279 | 0.2671 | 0.0010 | 1.23 |
| 71 | 9.49 | 0.0572 | 0.1714 | 0.3600 | 0.0012 | 0.922 |
| 72 | 9.62 | 0.0401 | 0.1309 | 0.2870 | 0.0008 | 1.21 |
| 73 | 9.69 | 0.0490 | 0.1532 | 0.3295 | 0.0007 | 1.03 |
| 74 | 9.91 | 0.0577 | 0.1592 | 0.3248 | 0.0008 | 0.995 |
| 75 | 10.14 | 0.0724 | 0.1817 | 0.3641 | 0.0005 | 0.873 |
| 76 | 10.18 | 0.0590 | 0.1612 | 0.3306 | 0.0004 | 0.984 |
| 77 | 10.41 | 0.0866 | 0.2369 | 0.4805 | 0.0006 | 0.670 |
| 78 | 10.44 | 0.0885 | 0.2359 | 0.4759 | 0.0007 | 0.673 |
| 79 | 10.73 | 0.0621 | 0.1850 | 0.3884 | 0.0010 | 0.856 |
| 80 | 10.95 | 0.0948 | 0.2534 | 0.5186 | 0.0012 | 0.625 |
| 81 | 11.15 | 0.0694 | 0.1762 | 0.3533 | 0.0020 | 0.893 |
| 82 | 11.66 | 0.0704 | 0.1855 | 0.3765 | 0.0005 | 0.856 |
| 83 | 11.67 | 0.0693 | 0.1781 | 0.3593 | 0.0005 | 0.891 |
| 84 | 11.87 | 0.0604 | 0.1575 | 0.3210 | 0.0015 | 1.00 |
| 85 | 11.95 | 0.0850 | 0.2294 | 0.4675 | 0.0007 | 0.692 |
| 86 | 12.29 | 0.0617 | 0.1558 | 0.3125 | 0.0009 | 1.02 |
| 87 | 12.50 | 0.0439 | 0.1044 | 0.2068 | 0.0010 | 1.51 |
| 88 | 12.79 | 0.0370 | 0.0874 | 0.1731 | 0.0004 | 1.81 |
| 89 | 12.81 | 0.0411 | 0.1021 | 0.2040 | 0.0000 | 1.56 |
| 90 | 13.05 | 0.0536 | 0.1155 | 0.2237 | 0.0023 | 1.35 |
| 91 | 13.21 | 0.1130 | 0.2770 | 0.5501 | 0.0012 | 0.572 |
| 92 | 13.28 | 0.0777 | 0.1670 | 0.3229 | 0.0030 | 0.936 |
| 93 | 13.84 | 0.1345 | 0.3036 | 0.5949 | 0.0015 | 0.522 |
| 94 | 14.69 | 0.1260 | 0.3369 | 0.6899 | 0.0176 | 0.449 |
| 95 | 15.76 | 0.2589 | 0.5405 | 1.0487 | 0.0035 | 0.293 |
| 96 | 15.94 | 0.1438 | 0.3278 | 0.6484 | 0.0004 | 0.485 |
| 97 | 16.83 | 0.2340 | 0.5172 | 1.0422 | 0.0023 | 0.306 |
| 98 | 17.16 | 0.2521 | 0.4970 | 0.9579 | 0.0045 | 0.317 |
| 99 | 17.42 | 0.1570 | 0.3360 | 0.6580 | 0.0039 | 0.468 |
| 100 | 17.51 | 0.3259 | 0.6168 | 1.1787 | 0.0046 | 0.256 |
| 101 | 18.03 | 0.2247 | 0.4598 | 0.8979 | 0.0020 | 0.345 |
| 102 | 18.49 | 0.3515 | 0.7223 | 1.4025 | 0.0013 | 0.220 |
| 103 | 18.62 | 0.1318 | 0.3236 | 0.6676 | 0.0044 | 0.485 |
| 104 | 18.85 | 0.1463 | 0.3953 | 0.8344 | 0.0018 | 0.401 |
| 105 | 19.01 | 0.1511 | 0.3396 | 0.6805 | 0.0010 | 0.467 |
| 106 | 19.11 | 0.1252 | 0.3198 | 0.6667 | 0.0054 | 0.489 |
| 107 | 19.24 | 0.1562 | 0.3899 | 0.8031 | 0.0033 | 0.405 |
| 108 | 19.51 | 0.1516 | 0.3161 | 0.6115 | 0.0029 | 0.499 |
| 109 | 20.64 | 0.1641 | 0.3576 | 0.6963 | 0.0046 | 0.439 |
| 110 | 22.50 | 0.1928 | 0.3578 | 0.6661 | 0.0143 | 0.428 |
| 111 | 22.70 | 0.2497 | 0.4351 | 0.7879 | 0.0000 | 0.366 |
| 112 | 23.54 | 0.2950 | 0.5040 | 0.9074 | 0.0044 | 0.313 |
| 113 | 24.99 | 0.5765 | 0.9058 | 1.5756 | 0.0042 | 0.175 |
| 114 | 25.79 | 0.2696 | 0.4384 | 0.7678 | 0.0005 | 0.363 |
| 115 | 26.48 | 0.5391 | 0.7826 | 1.3227 | 0.0354 | 0.195 |
| 116 | 27.00 | 0.3974 | 0.5677 | 0.9528 | 0.0129 | 0.274 |
| 117 | 27.09 | 0.0252 | 0.0407 | 0.0713 | 0.0177 | 2.72 |
| 118 | 27.82 | 0.2766 | 0.3760 | 0.6192 | 0.0095 | 0.413 |
| 119 | 28.22 | 0.0518 | 0.0726 | 0.1206 | 0.0000 | 2.19 |
| 120 | 30.48 | 0.0427 | 0.0558 | 0.0896 | 0.0000 | 2.85 |

Over the whole mesh at 300 K, with the branches numbered by frequency and the means weighted by heat capacity:

| Branch | Mean THz | Heat capacity (kJ/(m³ K)) | Mean speed (km/s) | Mean width (THz) | Particle conductivity (mW/(m K)) |
| --- | --- | --- | --- | --- | --- |
| 1 | 1.65 | 25.8 | 1.186 | 0.0936 | 201.1 |
| 2 | 2.15 | 25.7 | 2.015 | 0.0451 | 282.4 |
| 3 | 2.38 | 25.6 | 1.658 | 0.0640 | 167.4 |
| 4 | 2.59 | 25.7 | 1.433 | 0.0669 | 114.3 |
| 5 | 2.77 | 25.7 | 1.311 | 0.0596 | 65.8 |
| 6 | 2.93 | 25.6 | 1.361 | 0.0590 | 68.6 |
| 7 | 3.10 | 25.6 | 1.229 | 0.0625 | 53.5 |
| 8 | 3.23 | 25.5 | 1.033 | 0.0613 | 42.0 |
| 9 | 3.36 | 25.5 | 0.915 | 0.0651 | 28.9 |
| 10 | 3.47 | 25.4 | 0.843 | 0.0867 | 24.1 |
| 11 | 3.59 | 25.4 | 0.832 | 0.0826 | 18.3 |
| 12 | 3.70 | 25.4 | 0.682 | 0.0819 | 11.7 |
| 13 | 3.82 | 25.3 | 0.696 | 0.0686 | 15.1 |
| 14 | 3.93 | 25.3 | 0.690 | 0.0660 | 14.3 |
| 15 | 4.04 | 25.2 | 0.725 | 0.0654 | 21.6 |
| 16 | 4.14 | 25.2 | 0.750 | 0.0632 | 17.7 |
| 17 | 4.26 | 25.1 | 0.547 | 0.0687 | 7.5 |
| 18 | 4.35 | 25.1 | 0.513 | 0.0738 | 6.3 |
| 19 | 4.46 | 25.0 | 0.601 | 0.0738 | 9.2 |
| 20 | 4.54 | 25.0 | 0.531 | 0.0704 | 9.6 |
| 21 | 4.63 | 24.9 | 0.479 | 0.0704 | 6.1 |
| 22 | 4.71 | 24.9 | 0.410 | 0.0715 | 3.8 |
| 23 | 4.79 | 24.9 | 0.408 | 0.0705 | 4.0 |
| 24 | 4.85 | 24.8 | 0.395 | 0.0698 | 3.8 |
| 25 | 4.92 | 24.8 | 0.373 | 0.0685 | 3.3 |
| 26 | 4.99 | 24.8 | 0.380 | 0.0698 | 3.2 |
| 27 | 5.05 | 24.7 | 0.379 | 0.0722 | 3.2 |
| 28 | 5.12 | 24.7 | 0.416 | 0.0700 | 4.0 |
| 29 | 5.19 | 24.7 | 0.476 | 0.0722 | 5.6 |
| 30 | 5.25 | 24.6 | 0.486 | 0.0726 | 5.8 |
| 31 | 5.30 | 24.6 | 0.494 | 0.0728 | 5.2 |
| 32 | 5.37 | 24.6 | 0.492 | 0.0666 | 6.7 |
| 33 | 5.42 | 24.5 | 0.439 | 0.0700 | 4.6 |
| 34 | 5.48 | 24.5 | 0.509 | 0.0694 | 5.8 |
| 35 | 5.54 | 24.5 | 0.493 | 0.0737 | 5.5 |
| 36 | 5.60 | 24.4 | 0.562 | 0.0802 | 7.0 |
| 37 | 5.67 | 24.4 | 0.556 | 0.0827 | 6.2 |
| 38 | 5.76 | 24.3 | 0.566 | 0.0854 | 6.4 |
| 39 | 5.85 | 24.3 | 0.723 | 0.0867 | 11.7 |
| 40 | 5.95 | 24.2 | 0.589 | 0.0940 | 6.4 |
| 41 | 6.05 | 24.2 | 0.618 | 0.0989 | 6.9 |
| 42 | 6.14 | 24.1 | 0.636 | 0.1037 | 7.9 |
| 43 | 6.22 | 24.0 | 0.759 | 0.1000 | 11.9 |
| 44 | 6.33 | 24.0 | 0.749 | 0.1164 | 9.0 |
| 45 | 6.41 | 23.9 | 0.707 | 0.1080 | 9.8 |
| 46 | 6.51 | 23.9 | 0.717 | 0.1044 | 7.8 |
| 47 | 6.61 | 23.8 | 0.664 | 0.1084 | 7.3 |
| 48 | 6.73 | 23.7 | 0.759 | 0.1103 | 10.5 |
| 49 | 6.84 | 23.6 | 0.686 | 0.1282 | 7.7 |
| 50 | 6.94 | 23.6 | 0.739 | 0.1224 | 8.1 |
| 51 | 7.10 | 23.5 | 0.779 | 0.1456 | 7.0 |
| 52 | 7.24 | 23.4 | 0.754 | 0.1272 | 9.3 |
| 53 | 7.35 | 23.3 | 0.806 | 0.1346 | 8.3 |
| 54 | 7.47 | 23.2 | 0.802 | 0.1396 | 7.3 |
| 55 | 7.60 | 23.1 | 0.849 | 0.1573 | 6.4 |
| 56 | 7.73 | 23.0 | 0.894 | 0.1554 | 8.4 |
| 57 | 7.90 | 22.9 | 0.717 | 0.1560 | 5.4 |
| 58 | 8.04 | 22.8 | 0.787 | 0.1659 | 5.8 |
| 59 | 8.17 | 22.7 | 0.719 | 0.1734 | 4.4 |
| 60 | 8.31 | 22.6 | 0.715 | 0.1598 | 4.9 |
| 61 | 8.42 | 22.5 | 0.665 | 0.1553 | 4.4 |
| 62 | 8.54 | 22.4 | 0.706 | 0.1608 | 4.7 |
| 63 | 8.71 | 22.3 | 0.766 | 0.1714 | 4.9 |
| 64 | 8.88 | 22.1 | 0.767 | 0.1695 | 5.0 |
| 65 | 9.01 | 22.0 | 0.639 | 0.1567 | 4.0 |
| 66 | 9.15 | 21.9 | 0.695 | 0.1475 | 4.6 |
| 67 | 9.27 | 21.8 | 0.757 | 0.1444 | 6.4 |
| 68 | 9.37 | 21.7 | 0.595 | 0.1422 | 4.0 |
| 69 | 9.49 | 21.6 | 0.567 | 0.1570 | 2.8 |
| 70 | 9.60 | 21.5 | 0.570 | 0.1692 | 2.8 |
| 71 | 9.73 | 21.4 | 0.610 | 0.1787 | 2.9 |
| 72 | 9.86 | 21.3 | 0.579 | 0.1799 | 2.6 |
| 73 | 10.00 | 21.2 | 0.662 | 0.1931 | 3.1 |
| 74 | 10.19 | 21.0 | 0.770 | 0.1952 | 5.2 |
| 75 | 10.36 | 20.9 | 0.626 | 0.1893 | 3.2 |
| 76 | 10.51 | 20.7 | 0.634 | 0.1956 | 2.7 |
| 77 | 10.64 | 20.6 | 0.573 | 0.2047 | 2.1 |
| 78 | 10.78 | 20.5 | 0.531 | 0.1900 | 1.9 |
| 79 | 10.91 | 20.4 | 0.691 | 0.1922 | 3.4 |
| 80 | 11.07 | 20.2 | 0.601 | 0.1915 | 2.5 |
| 81 | 11.23 | 20.1 | 0.692 | 0.1793 | 3.6 |
| 82 | 11.40 | 19.9 | 0.720 | 0.1893 | 3.5 |
| 83 | 11.54 | 19.8 | 0.732 | 0.1964 | 3.4 |
| 84 | 11.72 | 19.6 | 0.678 | 0.1838 | 3.5 |
| 85 | 11.90 | 19.5 | 0.929 | 0.1733 | 7.2 |
| 86 | 12.07 | 19.3 | 0.788 | 0.1815 | 4.9 |
| 87 | 12.33 | 19.1 | 0.703 | 0.1810 | 3.6 |
| 88 | 12.51 | 18.9 | 0.552 | 0.1751 | 2.5 |
| 89 | 12.62 | 18.8 | 0.474 | 0.2017 | 1.4 |
| 90 | 13.12 | 18.3 | 0.500 | 0.1865 | 1.6 |
| 91 | 13.25 | 18.2 | 0.452 | 0.1898 | 1.3 |
| 92 | 13.39 | 18.1 | 0.497 | 0.2182 | 1.5 |
| 93 | 13.69 | 17.8 | 0.405 | 0.2706 | 0.8 |
| 94 | 14.68 | 16.8 | 0.211 | 0.3560 | 0.1 |
| 95 | 15.33 | 16.2 | 0.838 | 0.3501 | 2.2 |
| 96 | 16.01 | 15.5 | 1.392 | 0.5829 | 3.7 |
| 97 | 16.58 | 15.0 | 1.146 | 0.5023 | 2.8 |
| 98 | 16.91 | 14.7 | 0.964 | 0.5093 | 2.1 |
| 99 | 17.28 | 14.3 | 0.855 | 0.4561 | 2.2 |
| 100 | 17.53 | 14.1 | 0.682 | 0.3895 | 1.2 |
| 101 | 17.83 | 13.8 | 0.886 | 0.4329 | 1.9 |
| 102 | 18.21 | 13.4 | 0.968 | 0.4962 | 1.8 |
| 103 | 18.53 | 13.2 | 0.889 | 0.3921 | 2.0 |
| 104 | 19.18 | 12.6 | 1.206 | 0.3546 | 4.7 |
| 105 | 19.38 | 12.4 | 0.954 | 0.3660 | 2.4 |
| 106 | 19.64 | 12.2 | 0.699 | 0.4295 | 1.1 |
| 107 | 20.06 | 11.8 | 0.644 | 0.3951 | 1.0 |
| 108 | 20.72 | 11.2 | 0.546 | 0.4171 | 0.7 |
| 109 | 22.00 | 10.2 | 0.877 | 0.4153 | 3.3 |
| 110 | 22.49 | 9.8 | 0.344 | 0.5128 | 0.2 |
| 111 | 23.23 | 9.2 | 1.011 | 0.4220 | 1.7 |
| 112 | 24.77 | 8.1 | 1.672 | 0.7756 | 4.4 |
| 113 | 25.12 | 7.9 | 0.984 | 0.7977 | 1.3 |
| 114 | 26.24 | 7.1 | 1.145 | 0.6628 | 1.7 |
| 115 | 26.49 | 7.0 | 0.729 | 0.7507 | 0.4 |
| 116 | 26.87 | 6.7 | 0.515 | 0.6249 | 0.2 |
| 117 | 27.25 | 6.5 | 0.775 | 0.2756 | 1.6 |
| 118 | 27.65 | 6.3 | 0.567 | 0.2461 | 0.5 |
| 119 | 28.60 | 5.7 | 0.561 | 0.1038 | 2.2 |
| 120 | 30.76 | 4.7 | 0.435 | 0.1451 | 0.8 |

The heat capacity comes to 2.44 MJ/(m³ K), and the last column to 1.60 W/(m K). The mean mode moves at 0.72 km/s and has a width of 0.16 THz, against a mean spacing between branches of 31.01/120 = 0.26 THz. Weighted by the particle conductivity, the median speed is 2.22 km/s, the median lifetime 3.4 ps and the median mean free path 7.1 nm.

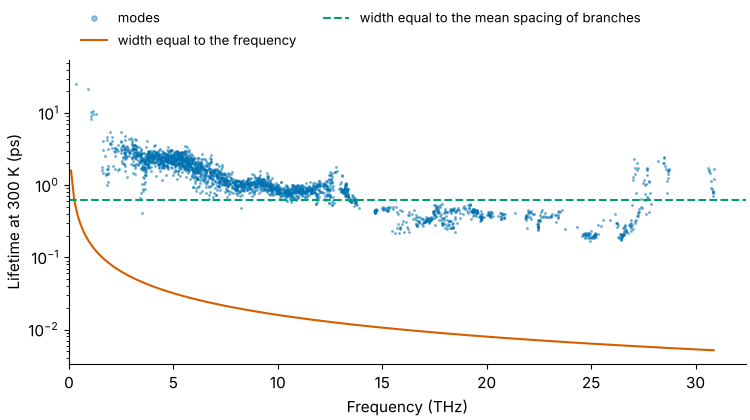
The lifetimes at 300 K of 2,500 modes of ordering F2-1, picked at random from the mesh's distinct wave vectors. Modes below the dashed line overlap their neighbours, as do some above it where branches crowd. Below the solid line a mode would hardly oscillate, and none of those drawn lies there.

#### The conductivity

Conductivities are in W/(m K). x, y and z are the Cartesian axes in which the conventional cell's unit vectors are a = (1.000, 0.000, 0.001), b = (0.004, 1.000, −0.001), c = (0.048, 0.005, 0.999).

| T (K) | xx | yy | zz | yz | xz | xy | Mean as particles | Mean between branches | Mean in total | Width ÷ frequency, capped at 100%, mean by heat capacity |
| --- | --- | --- | --- | --- | --- | --- | --- | --- | --- | --- |
| 50 | 20.957 | 17.827 | 7.567 | −1.794 | 1.029 | −0.506 | 15.428 | 0.023 | 15.450 | 0.2% |
| 100 | 7.388 | 6.542 | 2.489 | −0.453 | 0.245 | −0.299 | 5.296 | 0.177 | 5.473 | 0.5% |
| 150 | 4.876 | 4.381 | 1.684 | −0.262 | 0.125 | −0.210 | 3.283 | 0.365 | 3.647 | 0.8% |
| 200 | 3.869 | 3.513 | 1.414 | −0.192 | 0.080 | −0.171 | 2.413 | 0.518 | 2.932 | 1.2% |
| 300 | 2.985 | 2.751 | 1.236 | −0.134 | 0.042 | −0.134 | 1.602 | 0.723 | 2.324 | 1.8% |
| 400 | 2.571 | 2.392 | 1.184 | −0.107 | 0.025 | −0.114 | 1.207 | 0.842 | 2.049 | 2.5% |
| 500 | 2.322 | 2.175 | 1.164 | −0.091 | 0.015 | −0.101 | 0.971 | 0.916 | 1.887 | 3.1% |
| 600 | 2.152 | 2.025 | 1.156 | −0.080 | 0.008 | −0.092 | 0.813 | 0.965 | 1.778 | 3.7% |
| 750 | 1.977 | 1.871 | 1.151 | −0.069 | 0.001 | −0.081 | 0.654 | 1.013 | 1.666 | 4.7% |
| 900 | 1.856 | 1.763 | 1.151 | −0.062 | −0.003 | −0.073 | 0.547 | 1.043 | 1.590 | 5.6% |

At 300 K the principal values are 1.22, 2.70 and 3.05, and the terms between branches give 31% of the mean. From 300 to 600 K the mean goes as T to the power −0.39, where particles with a classical heat capacity would give −1. The value at 50 K hangs on few modes, and is the least sure.

With the heat capacity C, the mean conductivity gives the diffusivity κ/C, which sets how fast a change of temperature spreads, and the effusivity √(κC), which sets how much heat a surface takes up.

| T (K) | κ (W/(m K)) | C (MJ/(m³ K)) | Diffusivity (mm²/s) | Effusivity (W √s/(m² K)) |
| --- | --- | --- | --- | --- |
| 100 | 5.47 | 1.10 | 4.99 | 2450 |
| 300 | 2.32 | 2.44 | 0.952 | 2380 |
| 600 | 1.78 | 2.90 | 0.613 | 2270 |

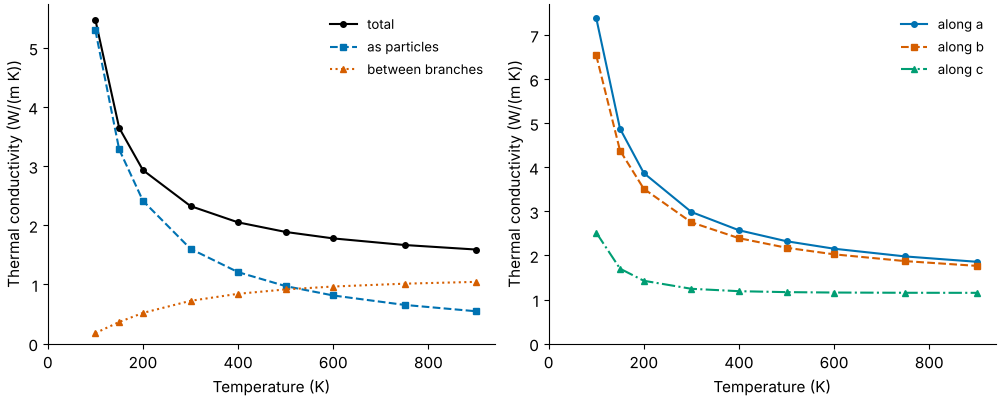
The lattice's thermal conductivity of ordering F2-1, from the first run (on a mesh, with Lorentzian lines), as the mean over directions with its two parts (left), and in total along the conventional cell's axes (right).

#### Which phonons carry it

| Frequency (THz) | Particle conductivity at 300 K (mW/(m K)) |
| --- | --- |
| 0.00 to 1.55 | 418.3 |
| 1.55 to 3.10 | 538.7 |
| 3.10 to 4.65 | 226.8 |
| 4.65 to 6.20 | 123.4 |
| 6.20 to 7.74 | 109.8 |
| 7.74 to 9.29 | 55.6 |
| 9.29 to 10.84 | 36.0 |
| 10.84 to 12.39 | 34.6 |
| 12.39 to 13.94 | 10.0 |
| 13.94 to 15.49 | 1.4 |
| 15.49 to 17.04 | 9.0 |
| 17.04 to 18.59 | 8.8 |
| 18.59 to 20.14 | 9.8 |
| 20.14 to 21.68 | 2.5 |
| 21.68 to 23.23 | 2.5 |
| 23.23 to 24.78 | 4.7 |
| 24.78 to 26.33 | 3.6 |
| 26.33 to 27.88 | 2.9 |
| 27.88 to 29.43 | 2.2 |
| 29.43 to 30.98 | 0.8 |

| Mean free path up to (nm) | Share of the particle conductivity |
| --- | --- |
| 0.24 | 0.3% |
| 0.48 | 1.9% |
| 0.96 | 9.4% |
| 1.9 | 23.1% |
| 3.9 | 36.6% |
| 7.7 | 52.7% |
| 15 | 64.2% |
| 31 | 74.8% |
| 62 | 90.4% |

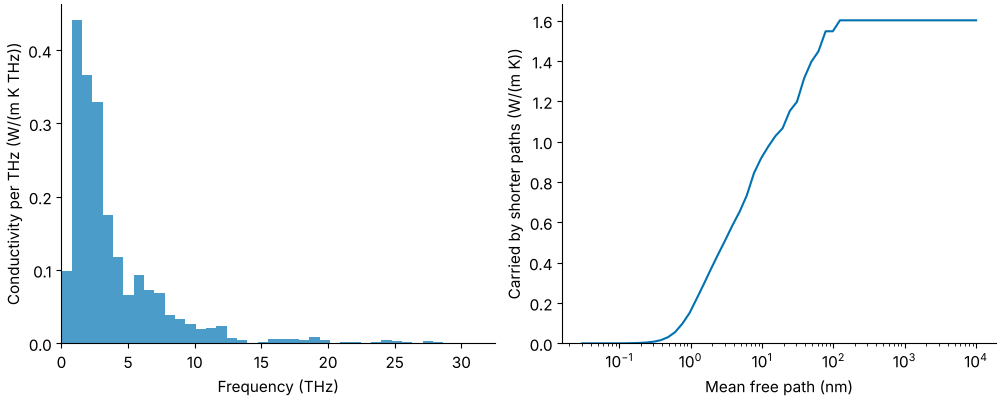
Which phonons of ordering F2-1 carry the particle part of the conductivity at 300 K, by frequency (left) and accumulated over mean free path (right). Half of it comes from under 2.6 THz, and half from paths shorter than 7.1 nm.

Walls a distance L apart add a rate of about v/L to each mode. This is the mean conductivity with them, taking the terms between branches as unchanged, beside that of an isotopically pure crystal.

| T (K) | Large crystal | L = 10 nm | L = 30 nm | L = 100 nm | L = 1,000 nm | No isotopes |
| --- | --- | --- | --- | --- | --- | --- |
| 100 | 5.47 | 1.40 | 2.28 | 3.40 | 5.00 | 5.55 |
| 300 | 2.32 | 1.60 | 1.87 | 2.11 | 2.29 | 2.33 |
| 600 | 1.78 | 1.52 | 1.64 | 1.72 | 1.77 | 1.78 |

#### Convergence

At 300 K, as means over directions in W/(m K):

| Run | Wave vectors | Range of the constants (Å) | As particles | Between branches | Total |
| --- | --- | --- | --- | --- | --- |
| Main | 147 | 5.26 | 1.602 | 0.723 | 2.324 |
| Coarser mesh | 50 | 5.26 | 1.240 | 0.713 | 1.953 |
| Coarser mesh and shorter range | 50 | 4.31 | 1.191 | 0.719 | 1.910 |

The runs' differences give an error bar on the mean at 300 K. Where the finer mesh gives more, what a mesh misses is taken to go as its spacing.

| Source | Arithmetic | Change (W/(m K)) |
| --- | --- | --- |
| Mesh, carried on to an endless one | (2.324 − 1.953)/(∛(147/50) − 1) | 0.858 |
| Range of the constants | 1.910 − 1.953 | −0.043 |

The root of the sum of their squares is 0.859 W/(m K).

A finite mesh misses the longest sound waves, and relaxation times treat collisions that keep the crystal momentum as if they resisted the flow. Both tend to make the value too low, and leaving out four-phonon scattering and defects makes it too high.

### Ordering F2-8

The structure (40 atoms in the primitive cell) is at rest in the potential, and its harmonic constants come from a supercell of 2880 atoms.

#### How anharmonic it is

Six supercells were drawn at each temperature from the harmonic phonons' own distribution of displacements, with zero-point motion and without modes under 0.3 THz. The measure is the rms of the force that the harmonic constants miss, over the rms of the whole force. The test's supercell is smaller than the phonons', and has harmonic constants of its own. Perturbation theory is taken here to be rough where that passes 0.4.

| T (K) | All atoms | O | K | V | Nb | Sb | Ta |
| --- | --- | --- | --- | --- | --- | --- | --- |
| 100 | 0.169 | 0.151 | 0.168 | 0.183 | 0.178 | 0.219 | 0.211 |
| 300 | 0.221 | 0.215 | 0.228 | 0.239 | 0.212 | 0.235 | 0.212 |
| 600 | 0.313 | 0.314 | 0.334 | 0.318 | 0.331 | 0.277 | 0.301 |

#### Third-order force constants

Each atom of the primitive cell was moved by ±0.03 Å along each axis, together with each atom within 5.11 Å of it, in a supercell of 200 atoms. That took 67,104 supercells. From the force F on a third atom, Φ = −[F(+,+) − F(+,−) − F(−,+) + F(−,−)]/(4h²), where h is the step. The constants were kept for the 42,916 ordered sets of three atoms, the first in the primitive cell, that all lie within that range of one another. They should not depend on the order of the three, and averaging over the orders changed them by 0.34%. They should also sum to zero over any one atom, since moving the whole crystal costs nothing. The cut-off breaks that rule slightly, and restoring it changed them by 1.82%.

#### Widths

A mode decays into two others, or merges with one, at a rate given by the golden rule, and its width is that rate over 2π. The sum runs over a mesh of 147 wave vectors, of which 74 are distinct, with tetrahedra for the conservation of energy. Natural isotopes add a width that doesn't depend on temperature. Widths here are full widths in THz, and a lifetime is τ = 1/(2π × width). These are the optical modes at Γ. The rule fails for a mode that is wider than its frequency, and overstates the isotopes' width in a flat branch. No separate long-range electric term is added to the phonons, so the splitting of longitudinal from transverse optical modes is missing at Γ and rough near it.

| Mode | THz | Width at 100 K | 300 K | 600 K | From isotopes | Lifetime at 300 K (ps) |
| --- | --- | --- | --- | --- | --- | --- |
| 4 | 1.73 | 0.0193 | 0.0745 | 0.1535 | 0.0001 | 2.13 |
| 5 | 1.93 | 0.0046 | 0.0205 | 0.0430 | 0.0000 | 7.76 |
| 6 | 2.00 | 0.0072 | 0.0302 | 0.0628 | 0.0000 | 5.27 |
| 7 | 2.15 | 0.0138 | 0.0570 | 0.1186 | 0.0000 | 2.79 |
| 8 | 2.50 | 0.0046 | 0.0213 | 0.0449 | 0.0000 | 7.46 |
| 9 | 2.84 | 0.0062 | 0.0287 | 0.0609 | 0.0001 | 5.53 |
| 10 | 3.01 | 0.0166 | 0.0673 | 0.1405 | 0.0003 | 2.35 |
| 11 | 3.10 | 0.0100 | 0.0438 | 0.0928 | 0.0001 | 3.62 |
| 12 | 3.43 | 0.0128 | 0.0551 | 0.1171 | 0.0003 | 2.88 |
| 13 | 3.57 | 0.0210 | 0.0847 | 0.1767 | 0.0005 | 1.87 |
| 14 | 3.66 | 0.0181 | 0.0765 | 0.1610 | 0.0008 | 2.06 |
| 15 | 3.74 | 0.0099 | 0.0534 | 0.1200 | 0.0003 | 2.96 |
| 16 | 3.88 | 0.0193 | 0.0811 | 0.1703 | 0.0013 | 1.93 |
| 17 | 4.02 | 0.0153 | 0.0696 | 0.1490 | 0.0004 | 2.27 |
| 18 | 4.11 | 0.0178 | 0.0688 | 0.1432 | 0.0008 | 2.29 |
| 19 | 4.39 | 0.0222 | 0.0882 | 0.1843 | 0.0065 | 1.68 |
| 20 | 4.40 | 0.0171 | 0.0789 | 0.1674 | 0.0011 | 1.99 |
| 21 | 4.52 | 0.0226 | 0.0972 | 0.2047 | 0.0006 | 1.63 |
| 22 | 4.60 | 0.0149 | 0.0683 | 0.1470 | 0.0011 | 2.29 |
| 23 | 4.65 | 0.0193 | 0.0848 | 0.1788 | 0.0008 | 1.86 |
| 24 | 4.73 | 0.0126 | 0.0622 | 0.1331 | 0.0013 | 2.51 |
| 25 | 4.80 | 0.0119 | 0.0586 | 0.1263 | 0.0012 | 2.66 |
| 26 | 4.87 | 0.0129 | 0.0591 | 0.1255 | 0.0021 | 2.60 |
| 27 | 4.92 | 0.0088 | 0.0498 | 0.1076 | 0.0007 | 3.16 |
| 28 | 5.03 | 0.0132 | 0.0622 | 0.1327 | 0.0018 | 2.49 |
| 29 | 5.05 | 0.0181 | 0.0737 | 0.1547 | 0.0026 | 2.09 |
| 30 | 5.13 | 0.0118 | 0.0591 | 0.1269 | 0.0021 | 2.60 |
| 31 | 5.27 | 0.0079 | 0.0393 | 0.0842 | 0.0061 | 3.50 |
| 32 | 5.29 | 0.0173 | 0.0667 | 0.1396 | 0.0035 | 2.27 |
| 33 | 5.35 | 0.0274 | 0.0980 | 0.2039 | 0.0020 | 1.59 |
| 34 | 5.38 | 0.0091 | 0.0410 | 0.0874 | 0.0055 | 3.43 |
| 35 | 5.45 | 0.0092 | 0.0427 | 0.0918 | 0.0040 | 3.41 |
| 36 | 5.51 | 0.0127 | 0.0507 | 0.1065 | 0.0023 | 3.00 |
| 37 | 5.57 | 0.0129 | 0.0496 | 0.1039 | 0.0048 | 2.93 |
| 38 | 5.61 | 0.0124 | 0.0472 | 0.0985 | 0.0042 | 3.10 |
| 39 | 5.66 | 0.0098 | 0.0415 | 0.0880 | 0.0047 | 3.44 |
| 40 | 5.70 | 0.0170 | 0.0607 | 0.1264 | 0.0043 | 2.45 |
| 41 | 5.74 | 0.0145 | 0.0573 | 0.1217 | 0.0016 | 2.70 |
| 42 | 5.89 | 0.0228 | 0.0852 | 0.1779 | 0.0016 | 1.83 |
| 43 | 5.95 | 0.0231 | 0.0837 | 0.1745 | 0.0013 | 1.87 |
| 44 | 6.05 | 0.0186 | 0.0748 | 0.1589 | 0.0013 | 2.09 |
| 45 | 6.16 | 0.0325 | 0.1213 | 0.2558 | 0.0004 | 1.31 |
| 46 | 6.21 | 0.0221 | 0.0897 | 0.1912 | 0.0011 | 1.75 |
| 47 | 6.44 | 0.0252 | 0.0898 | 0.1891 | 0.0009 | 1.75 |
| 48 | 6.51 | 0.0331 | 0.1290 | 0.2746 | 0.0010 | 1.22 |
| 49 | 6.61 | 0.0397 | 0.1358 | 0.2827 | 0.0011 | 1.16 |
| 50 | 6.77 | 0.0280 | 0.1058 | 0.2303 | 0.0007 | 1.49 |
| 51 | 7.12 | 0.0567 | 0.1951 | 0.4074 | 0.0004 | 0.814 |
| 52 | 7.24 | 0.0253 | 0.0956 | 0.2053 | 0.0007 | 1.65 |
| 53 | 7.40 | 0.0227 | 0.0852 | 0.1859 | 0.0005 | 1.86 |
| 54 | 7.47 | 0.0435 | 0.1585 | 0.3384 | 0.0003 | 1.00 |
| 55 | 7.67 | 0.0436 | 0.1552 | 0.3312 | 0.0003 | 1.02 |
| 56 | 7.81 | 0.0460 | 0.1575 | 0.3324 | 0.0004 | 1.01 |
| 57 | 7.84 | 0.0555 | 0.1820 | 0.3827 | 0.0004 | 0.873 |
| 58 | 8.14 | 0.0407 | 0.1573 | 0.3434 | 0.0004 | 1.01 |
| 59 | 8.23 | 0.0554 | 0.1652 | 0.3412 | 0.0006 | 0.960 |
| 60 | 8.36 | 0.0539 | 0.1780 | 0.3759 | 0.0005 | 0.892 |
| 61 | 8.39 | 0.0430 | 0.1381 | 0.2907 | 0.0005 | 1.15 |
| 62 | 8.57 | 0.0586 | 0.1904 | 0.4032 | 0.0006 | 0.833 |
| 63 | 8.68 | 0.0657 | 0.2083 | 0.4398 | 0.0004 | 0.763 |
| 64 | 8.70 | 0.0527 | 0.1577 | 0.3264 | 0.0007 | 1.00 |
| 65 | 8.88 | 0.0399 | 0.1245 | 0.2613 | 0.0005 | 1.27 |
| 66 | 8.93 | 0.0390 | 0.1219 | 0.2570 | 0.0008 | 1.30 |
| 67 | 9.05 | 0.0377 | 0.1125 | 0.2342 | 0.0005 | 1.41 |
| 68 | 9.25 | 0.0299 | 0.0848 | 0.1748 | 0.0006 | 1.86 |
| 69 | 9.33 | 0.0365 | 0.1185 | 0.2545 | 0.0010 | 1.33 |
| 70 | 9.51 | 0.0487 | 0.1634 | 0.3601 | 0.0007 | 0.970 |
| 71 | 9.58 | 0.0491 | 0.1550 | 0.3323 | 0.0008 | 1.02 |
| 72 | 9.70 | 0.0611 | 0.1848 | 0.3927 | 0.0007 | 0.858 |
| 73 | 9.84 | 0.0529 | 0.1578 | 0.3340 | 0.0011 | 1.00 |
| 74 | 9.93 | 0.0611 | 0.1685 | 0.3481 | 0.0006 | 0.941 |
| 75 | 10.01 | 0.0529 | 0.1451 | 0.2980 | 0.0005 | 1.09 |
| 76 | 10.13 | 0.0579 | 0.1673 | 0.3507 | 0.0005 | 0.949 |
| 77 | 10.32 | 0.0602 | 0.1706 | 0.3563 | 0.0007 | 0.929 |
| 78 | 10.51 | 0.0620 | 0.1833 | 0.3900 | 0.0006 | 0.865 |
| 79 | 10.58 | 0.1019 | 0.2910 | 0.5975 | 0.0007 | 0.546 |
| 80 | 10.94 | 0.0701 | 0.1899 | 0.3888 | 0.0011 | 0.833 |
| 81 | 11.18 | 0.0544 | 0.1370 | 0.2733 | 0.0020 | 1.15 |
| 82 | 11.34 | 0.0536 | 0.1544 | 0.3217 | 0.0006 | 1.03 |
| 83 | 11.56 | 0.0628 | 0.1647 | 0.3366 | 0.0006 | 0.963 |
| 84 | 11.80 | 0.0640 | 0.1724 | 0.3538 | 0.0006 | 0.920 |
| 85 | 11.90 | 0.0555 | 0.1368 | 0.2736 | 0.0004 | 1.16 |
| 86 | 12.10 | 0.0477 | 0.1206 | 0.2433 | 0.0005 | 1.31 |
| 87 | 12.51 | 0.0399 | 0.0981 | 0.1962 | 0.0011 | 1.61 |
| 88 | 12.76 | 0.0507 | 0.1261 | 0.2555 | 0.0006 | 1.26 |
| 89 | 12.76 | 0.0337 | 0.0839 | 0.1688 | 0.0005 | 1.89 |
| 90 | 12.96 | 0.0478 | 0.1037 | 0.2017 | 0.0022 | 1.50 |
| 91 | 13.21 | 0.0524 | 0.1128 | 0.2189 | 0.0060 | 1.34 |
| 92 | 13.25 | 0.1457 | 0.4042 | 0.8304 | 0.0022 | 0.392 |
| 93 | 13.39 | 0.0806 | 0.1834 | 0.3596 | 0.0008 | 0.864 |
| 94 | 14.26 | 0.2148 | 0.4843 | 0.9487 | 0.0009 | 0.328 |
| 95 | 15.12 | 0.1798 | 0.4324 | 0.8659 | 0.0003 | 0.368 |
| 96 | 16.10 | 0.4141 | 0.8470 | 1.6388 | 0.0065 | 0.186 |
| 97 | 16.63 | 0.1991 | 0.5136 | 1.0560 | 0.0033 | 0.308 |
| 98 | 17.08 | 0.2990 | 0.6073 | 1.1731 | 0.0036 | 0.261 |
| 99 | 17.30 | 0.3581 | 0.6879 | 1.3097 | 0.0030 | 0.230 |
| 100 | 17.73 | 0.2360 | 0.5191 | 1.0179 | 0.0009 | 0.306 |
| 101 | 18.29 | 0.1332 | 0.3324 | 0.6893 | 0.0046 | 0.472 |
| 102 | 18.76 | 0.2088 | 0.4389 | 0.8685 | 0.0047 | 0.359 |
| 103 | 18.98 | 0.1487 | 0.3761 | 0.7784 | 0.0068 | 0.416 |
| 104 | 19.00 | 0.1340 | 0.3284 | 0.6762 | 0.0062 | 0.476 |
| 105 | 19.18 | 0.1563 | 0.3254 | 0.6330 | 0.0023 | 0.486 |
| 106 | 19.59 | 0.1530 | 0.3615 | 0.7324 | 0.0036 | 0.436 |
| 107 | 19.89 | 0.2060 | 0.5151 | 1.0866 | 0.0046 | 0.306 |
| 108 | 20.42 | 0.1738 | 0.3900 | 0.7682 | 0.0040 | 0.404 |
| 109 | 20.78 | 0.2478 | 0.4851 | 0.9223 | 0.0013 | 0.327 |
| 110 | 21.88 | 0.1597 | 0.3433 | 0.6680 | 0.0000 | 0.464 |
| 111 | 23.15 | 0.3897 | 0.7084 | 1.2919 | 0.0027 | 0.224 |
| 112 | 23.44 | 0.3673 | 0.6238 | 1.1190 | 0.0049 | 0.253 |
| 113 | 24.98 | 0.5191 | 0.8482 | 1.4910 | 0.0108 | 0.185 |
| 114 | 25.67 | 0.3194 | 0.5141 | 0.8979 | 0.0019 | 0.308 |
| 115 | 26.41 | 0.4997 | 0.7478 | 1.2754 | 0.0195 | 0.207 |
| 116 | 26.88 | 0.5230 | 0.7450 | 1.2500 | 0.0326 | 0.205 |
| 117 | 27.27 | 0.0255 | 0.0396 | 0.0684 | 0.0166 | 2.83 |
| 118 | 28.22 | 0.2775 | 0.3866 | 0.6407 | 0.0012 | 0.410 |
| 119 | 28.26 | 0.1620 | 0.2238 | 0.3700 | 0.0004 | 0.710 |
| 120 | 30.40 | 0.0229 | 0.0314 | 0.0514 | 0.0000 | 5.06 |

Over the whole mesh at 300 K, with the branches numbered by frequency and the means weighted by heat capacity:

| Branch | Mean THz | Heat capacity (kJ/(m³ K)) | Mean speed (km/s) | Mean width (THz) | Particle conductivity (mW/(m K)) |
| --- | --- | --- | --- | --- | --- |
| 1 | 1.67 | 25.8 | 1.243 | 0.0772 | 221.6 |
| 2 | 2.14 | 25.7 | 1.953 | 0.0397 | 338.5 |
| 3 | 2.37 | 25.6 | 1.702 | 0.0521 | 184.7 |
| 4 | 2.59 | 25.8 | 1.372 | 0.0512 | 92.7 |
| 5 | 2.75 | 25.7 | 1.277 | 0.0487 | 78.8 |
| 6 | 2.92 | 25.7 | 1.321 | 0.0491 | 82.3 |
| 7 | 3.09 | 25.6 | 1.135 | 0.0512 | 56.5 |
| 8 | 3.22 | 25.6 | 0.967 | 0.0512 | 38.0 |
| 9 | 3.35 | 25.5 | 0.857 | 0.0598 | 25.5 |
| 10 | 3.46 | 25.5 | 0.885 | 0.0634 | 30.8 |
| 11 | 3.58 | 25.4 | 0.676 | 0.0687 | 13.6 |
| 12 | 3.69 | 25.4 | 0.765 | 0.0683 | 18.8 |
| 13 | 3.81 | 25.3 | 0.548 | 0.0660 | 8.9 |
| 14 | 3.92 | 25.3 | 0.615 | 0.0643 | 12.2 |
| 15 | 4.03 | 25.3 | 0.683 | 0.0615 | 18.5 |
| 16 | 4.12 | 25.2 | 0.629 | 0.0660 | 11.6 |
| 17 | 4.24 | 25.2 | 0.530 | 0.0679 | 7.3 |
| 18 | 4.34 | 25.1 | 0.471 | 0.0669 | 6.1 |
| 19 | 4.45 | 25.1 | 0.530 | 0.0695 | 7.8 |
| 20 | 4.54 | 25.0 | 0.456 | 0.0654 | 5.4 |
| 21 | 4.62 | 25.0 | 0.411 | 0.0664 | 4.4 |
| 22 | 4.70 | 24.9 | 0.404 | 0.0655 | 3.9 |
| 23 | 4.77 | 24.9 | 0.359 | 0.0667 | 3.2 |
| 24 | 4.86 | 24.9 | 0.383 | 0.0683 | 3.6 |
| 25 | 4.93 | 24.8 | 0.403 | 0.0663 | 3.9 |
| 26 | 4.99 | 24.8 | 0.358 | 0.0662 | 3.2 |
| 27 | 5.04 | 24.8 | 0.368 | 0.0665 | 3.3 |
| 28 | 5.11 | 24.7 | 0.398 | 0.0647 | 3.7 |
| 29 | 5.18 | 24.7 | 0.350 | 0.0609 | 3.3 |
| 30 | 5.24 | 24.7 | 0.391 | 0.0618 | 4.1 |
| 31 | 5.30 | 24.6 | 0.443 | 0.0625 | 5.3 |
| 32 | 5.37 | 24.6 | 0.424 | 0.0618 | 5.1 |
| 33 | 5.43 | 24.6 | 0.494 | 0.0651 | 7.1 |
| 34 | 5.48 | 24.5 | 0.521 | 0.0648 | 6.7 |
| 35 | 5.55 | 24.5 | 0.598 | 0.0672 | 9.0 |
| 36 | 5.62 | 24.4 | 0.539 | 0.0715 | 6.7 |
| 37 | 5.70 | 24.4 | 0.605 | 0.0790 | 7.3 |
| 38 | 5.79 | 24.4 | 0.663 | 0.0835 | 8.8 |
| 39 | 5.89 | 24.3 | 0.667 | 0.0803 | 9.8 |
| 40 | 6.00 | 24.2 | 0.738 | 0.0816 | 12.7 |
| 41 | 6.11 | 24.2 | 0.718 | 0.0804 | 12.4 |
| 42 | 6.19 | 24.1 | 0.717 | 0.0828 | 11.4 |
| 43 | 6.29 | 24.0 | 0.700 | 0.0880 | 12.3 |
| 44 | 6.39 | 24.0 | 0.688 | 0.0974 | 9.0 |
| 45 | 6.49 | 23.9 | 0.623 | 0.0970 | 7.7 |
| 46 | 6.58 | 23.9 | 0.643 | 0.0975 | 7.2 |
| 47 | 6.69 | 23.8 | 0.687 | 0.0997 | 9.1 |
| 48 | 6.80 | 23.7 | 0.694 | 0.1057 | 9.0 |
| 49 | 6.91 | 23.6 | 0.652 | 0.1079 | 8.1 |
| 50 | 7.03 | 23.6 | 0.692 | 0.1120 | 6.7 |
| 51 | 7.18 | 23.4 | 0.688 | 0.1112 | 7.3 |
| 52 | 7.28 | 23.4 | 0.696 | 0.1183 | 6.6 |
| 53 | 7.39 | 23.3 | 0.625 | 0.1239 | 4.7 |
| 54 | 7.50 | 23.2 | 0.719 | 0.1358 | 5.8 |
| 55 | 7.65 | 23.1 | 0.638 | 0.1450 | 4.2 |
| 56 | 7.79 | 23.0 | 0.708 | 0.1515 | 5.3 |
| 57 | 7.90 | 22.9 | 0.702 | 0.1571 | 4.7 |
| 58 | 8.03 | 22.8 | 0.773 | 0.1498 | 5.9 |
| 59 | 8.18 | 22.7 | 0.814 | 0.1591 | 5.7 |
| 60 | 8.32 | 22.6 | 0.808 | 0.1554 | 6.0 |
| 61 | 8.44 | 22.5 | 0.787 | 0.1562 | 5.9 |
| 62 | 8.55 | 22.4 | 0.883 | 0.1592 | 7.0 |
| 63 | 8.70 | 22.3 | 0.808 | 0.1595 | 6.2 |
| 64 | 8.88 | 22.2 | 0.801 | 0.1600 | 5.5 |
| 65 | 9.02 | 22.0 | 0.698 | 0.1512 | 4.5 |
| 66 | 9.14 | 21.9 | 0.728 | 0.1499 | 4.9 |
| 67 | 9.27 | 21.8 | 0.636 | 0.1430 | 4.1 |
| 68 | 9.39 | 21.7 | 0.677 | 0.1444 | 4.8 |
| 69 | 9.49 | 21.6 | 0.624 | 0.1562 | 3.5 |
| 70 | 9.62 | 21.5 | 0.691 | 0.1611 | 4.4 |
| 71 | 9.73 | 21.4 | 0.575 | 0.1654 | 2.8 |
| 72 | 9.86 | 21.3 | 0.539 | 0.1743 | 2.3 |
| 73 | 10.02 | 21.2 | 0.666 | 0.1744 | 3.4 |
| 74 | 10.17 | 21.1 | 0.798 | 0.1796 | 6.4 |
| 75 | 10.30 | 21.0 | 0.624 | 0.1801 | 3.0 |
| 76 | 10.44 | 20.8 | 0.695 | 0.1836 | 3.4 |
| 77 | 10.57 | 20.7 | 0.668 | 0.1867 | 3.1 |
| 78 | 10.71 | 20.6 | 0.565 | 0.1852 | 2.3 |
| 79 | 10.86 | 20.4 | 0.580 | 0.1736 | 2.7 |
| 80 | 11.02 | 20.3 | 0.593 | 0.1693 | 2.8 |
| 81 | 11.14 | 20.2 | 0.586 | 0.1759 | 2.5 |
| 82 | 11.29 | 20.1 | 0.624 | 0.1895 | 2.8 |
| 83 | 11.47 | 19.9 | 0.709 | 0.1786 | 3.6 |
| 84 | 11.64 | 19.7 | 0.721 | 0.1775 | 3.9 |
| 85 | 11.82 | 19.6 | 0.818 | 0.1671 | 5.5 |
| 86 | 12.08 | 19.3 | 0.761 | 0.1891 | 8.8 |
| 87 | 12.26 | 19.2 | 0.694 | 0.1770 | 4.1 |
| 88 | 12.48 | 18.9 | 0.571 | 0.1764 | 2.5 |
| 89 | 12.65 | 18.8 | 0.370 | 0.1519 | 1.0 |
| 90 | 13.03 | 18.4 | 0.368 | 0.1977 | 1.0 |
| 91 | 13.24 | 18.2 | 0.315 | 0.1989 | 0.6 |
| 92 | 13.34 | 18.1 | 0.475 | 0.1882 | 1.5 |
| 93 | 13.48 | 18.0 | 0.652 | 0.2133 | 2.4 |
| 94 | 13.87 | 17.6 | 0.642 | 0.4389 | 1.1 |
| 95 | 14.83 | 16.7 | 0.400 | 0.4503 | 0.5 |
| 96 | 16.15 | 15.4 | 0.966 | 0.4841 | 2.7 |
| 97 | 16.45 | 15.1 | 1.711 | 0.4687 | 6.9 |
| 98 | 16.88 | 14.7 | 1.247 | 0.4681 | 3.2 |
| 99 | 17.27 | 14.3 | 1.213 | 0.5092 | 3.6 |
| 100 | 17.55 | 14.1 | 1.258 | 0.5183 | 3.9 |
| 101 | 18.31 | 13.4 | 0.873 | 0.4435 | 1.6 |
| 102 | 18.79 | 12.9 | 1.001 | 0.4007 | 2.3 |
| 103 | 19.09 | 12.7 | 0.909 | 0.3525 | 2.2 |
| 104 | 19.32 | 12.5 | 0.702 | 0.3881 | 1.0 |
| 105 | 19.54 | 12.3 | 0.497 | 0.3791 | 0.5 |
| 106 | 20.05 | 11.8 | 0.597 | 0.4825 | 0.6 |
| 107 | 20.37 | 11.5 | 0.586 | 0.4808 | 0.7 |
| 108 | 20.68 | 11.3 | 0.216 | 0.4042 | 0.1 |
| 109 | 21.54 | 10.6 | 0.745 | 0.4490 | 2.2 |
| 110 | 22.36 | 9.9 | 0.979 | 0.4695 | 1.7 |
| 111 | 23.58 | 9.0 | 1.009 | 0.5173 | 1.3 |
| 112 | 24.90 | 8.0 | 1.418 | 0.7844 | 4.7 |
| 113 | 25.36 | 7.7 | 1.432 | 0.6445 | 2.6 |
| 114 | 26.08 | 7.2 | 1.635 | 0.7154 | 2.2 |
| 115 | 26.44 | 7.0 | 0.637 | 0.7329 | 0.3 |
| 116 | 26.88 | 6.7 | 0.597 | 0.6998 | 0.3 |
| 117 | 27.52 | 6.4 | 1.001 | 0.2379 | 3.2 |
| 118 | 27.81 | 6.2 | 0.904 | 0.4157 | 1.0 |
| 119 | 28.69 | 5.7 | 0.590 | 0.0959 | 2.5 |
| 120 | 30.71 | 4.7 | 0.488 | 0.1298 | 1.0 |

The heat capacity comes to 2.44 MJ/(m³ K), and the last column to 1.70 W/(m K). The mean mode moves at 0.71 km/s and has a width of 0.15 THz, against a mean spacing between branches of 30.89/120 = 0.26 THz. Weighted by the particle conductivity, the median speed is 2.25 km/s, the median lifetime 4.0 ps and the median mean free path 8.5 nm.

#### The conductivity

Conductivities are in W/(m K). x, y and z are the Cartesian axes in which the conventional cell's unit vectors are a = (1.000, 0.000, −0.001), b = (−0.007, 1.000, 0.001), c = (−0.047, −0.009, 0.999).

| T (K) | xx | yy | zz | yz | xz | xy | Mean as particles | Mean between branches | Mean in total | Width ÷ frequency, capped at 100%, mean by heat capacity |
| --- | --- | --- | --- | --- | --- | --- | --- | --- | --- | --- |
| 50 | 21.549 | 22.528 | 8.069 | 0.707 | −1.568 | 1.969 | 17.364 | 0.019 | 17.382 | 0.1% |
| 100 | 7.405 | 7.685 | 2.613 | 0.203 | −0.348 | 0.550 | 5.747 | 0.154 | 5.901 | 0.4% |
| 150 | 4.803 | 4.955 | 1.766 | 0.123 | −0.182 | 0.321 | 3.516 | 0.325 | 3.841 | 0.7% |
| 200 | 3.770 | 3.869 | 1.487 | 0.095 | −0.121 | 0.229 | 2.572 | 0.470 | 3.042 | 1.1% |
| 300 | 2.877 | 2.930 | 1.305 | 0.075 | −0.068 | 0.148 | 1.701 | 0.670 | 2.371 | 1.7% |
| 400 | 2.466 | 2.499 | 1.251 | 0.066 | −0.044 | 0.113 | 1.282 | 0.790 | 2.072 | 2.3% |
| 500 | 2.223 | 2.243 | 1.228 | 0.061 | −0.031 | 0.094 | 1.032 | 0.866 | 1.898 | 2.9% |
| 600 | 2.058 | 2.071 | 1.217 | 0.057 | −0.021 | 0.083 | 0.865 | 0.917 | 1.782 | 3.5% |
| 750 | 1.889 | 1.895 | 1.209 | 0.053 | −0.012 | 0.073 | 0.696 | 0.968 | 1.664 | 4.4% |
| 900 | 1.772 | 1.774 | 1.205 | 0.049 | −0.007 | 0.068 | 0.582 | 1.001 | 1.584 | 5.3% |

At 300 K the principal values are 1.30, 2.76 and 3.05, and the terms between branches give 28% of the mean. From 300 to 600 K the mean goes as T to the power −0.41, where particles with a classical heat capacity would give −1. The value at 50 K hangs on few modes, and is the least sure.

With the heat capacity C, the mean conductivity gives the diffusivity κ/C, which sets how fast a change of temperature spreads, and the effusivity √(κC), which sets how much heat a surface takes up.

| T (K) | κ (W/(m K)) | C (MJ/(m³ K)) | Diffusivity (mm²/s) | Effusivity (W √s/(m² K)) |
| --- | --- | --- | --- | --- |
| 100 | 5.90 | 1.10 | 5.37 | 2550 |
| 300 | 2.37 | 2.44 | 0.970 | 2410 |
| 600 | 1.78 | 2.91 | 0.613 | 2280 |

#### Which phonons carry it

| Frequency (THz) | Particle conductivity at 300 K (mW/(m K)) |
| --- | --- |
| 0.00 to 1.54 | 459.4 |
| 1.54 to 3.09 | 607.2 |
| 3.09 to 4.63 | 194.8 |
| 4.63 to 6.17 | 135.2 |
| 6.17 to 7.72 | 100.0 |
| 7.72 to 9.26 | 63.0 |
| 9.26 to 10.80 | 41.9 |
| 10.80 to 12.34 | 34.3 |
| 12.34 to 13.89 | 11.3 |
| 13.89 to 15.43 | 1.2 |
| 15.43 to 16.97 | 11.7 |
| 16.97 to 18.52 | 10.0 |
| 18.52 to 20.06 | 6.8 |
| 20.06 to 21.60 | 2.9 |
| 21.60 to 23.15 | 2.0 |
| 23.15 to 24.69 | 5.0 |
| 24.69 to 26.23 | 5.1 |
| 26.23 to 27.78 | 4.8 |
| 27.78 to 29.32 | 3.0 |
| 29.32 to 30.86 | 1.0 |

| Mean free path up to (nm) | Share of the particle conductivity |
| --- | --- |
| 0.24 | 0.3% |
| 0.48 | 1.7% |
| 0.96 | 8.3% |
| 1.9 | 21.7% |
| 3.9 | 33.5% |
| 7.7 | 47.4% |
| 15 | 63.4% |
| 31 | 72.1% |
| 62 | 90.6% |

Walls a distance L apart add a rate of about v/L to each mode. This is the mean conductivity with them, taking the terms between branches as unchanged, beside that of an isotopically pure crystal.

| T (K) | Large crystal | L = 10 nm | L = 30 nm | L = 100 nm | L = 1,000 nm | No isotopes |
| --- | --- | --- | --- | --- | --- | --- |
| 100 | 5.90 | 1.38 | 2.31 | 3.53 | 5.35 | 5.99 |
| 300 | 2.37 | 1.56 | 1.86 | 2.13 | 2.34 | 2.38 |
| 600 | 1.78 | 1.49 | 1.62 | 1.72 | 1.77 | 1.79 |

#### Convergence

At 300 K, as means over directions in W/(m K):

| Run | Wave vectors | Range of the constants (Å) | As particles | Between branches | Total |
| --- | --- | --- | --- | --- | --- |
| Main | 147 | 5.11 | 1.701 | 0.670 | 2.371 |
| Coarser mesh | 50 | 5.11 | 1.308 | 0.655 | 1.963 |
| Coarser mesh and shorter range | 50 | 4.20 | 1.281 | 0.660 | 1.941 |

The runs' differences give an error bar on the mean at 300 K. Where the finer mesh gives more, what a mesh misses is taken to go as its spacing.

| Source | Arithmetic | Change (W/(m K)) |
| --- | --- | --- |
| Mesh, carried on to an endless one | (2.371 − 1.963)/(∛(147/50) − 1) | 0.943 |
| Range of the constants | 1.941 − 1.963 | −0.022 |

The root of the sum of their squares is 0.943 W/(m K).

A finite mesh misses the longest sound waves, and relaxation times treat collisions that keep the crystal momentum as if they resisted the flow. Both tend to make the value too low, and leaving out four-phonon scattering and defects makes it too high.

### Ordering F2-26

The structure (40 atoms in the primitive cell) is at rest in the potential, and its harmonic constants come from a supercell of 2880 atoms.

#### How anharmonic it is

Six supercells were drawn at each temperature from the harmonic phonons' own distribution of displacements, with zero-point motion and without modes under 0.3 THz. The measure is the rms of the force that the harmonic constants miss, over the rms of the whole force. The test's supercell is smaller than the phonons', and has harmonic constants of its own. Perturbation theory is taken here to be rough where that passes 0.4.

| T (K) | All atoms | K | V | Nb | Sb | O | Ta |
| --- | --- | --- | --- | --- | --- | --- | --- |
| 100 | 0.169 | 0.154 | 0.168 | 0.221 | 0.219 | 0.149 | 0.218 |
| 300 | 0.251 | 0.270 | 0.248 | 0.302 | 0.220 | 0.246 | 0.230 |
| 600 | 0.332 | 0.331 | 0.329 | 0.378 | 0.274 | 0.332 | 0.332 |

#### Third-order force constants

Each atom of the primitive cell was moved by ±0.03 Å along each axis, together with each atom within 5.16 Å of it, in a supercell of 200 atoms. That took 67,680 supercells. From the force F on a third atom, Φ = −[F(+,+) − F(+,−) − F(−,+) + F(−,−)]/(4h²), where h is the step. The constants were kept for the 43,714 ordered sets of three atoms, the first in the primitive cell, that all lie within that range of one another. They should not depend on the order of the three, and averaging over the orders changed them by 0.36%. They should also sum to zero over any one atom, since moving the whole crystal costs nothing. The cut-off breaks that rule slightly, and restoring it changed them by 1.92%.

#### Widths

A mode decays into two others, or merges with one, at a rate given by the golden rule, and its width is that rate over 2π. The sum runs over a mesh of 147 wave vectors, of which 74 are distinct, with tetrahedra for the conservation of energy. Natural isotopes add a width that doesn't depend on temperature. Widths here are full widths in THz, and a lifetime is τ = 1/(2π × width). These are the optical modes at Γ. The rule fails for a mode that is wider than its frequency, and overstates the isotopes' width in a flat branch. No separate long-range electric term is added to the phonons, so the splitting of longitudinal from transverse optical modes is missing at Γ and rough near it.

| Mode | THz | Width at 100 K | 300 K | 600 K | From isotopes | Lifetime at 300 K (ps) |
| --- | --- | --- | --- | --- | --- | --- |
| 4 | 1.70 | 0.0158 | 0.0627 | 0.1297 | 0.0000 | 2.54 |
| 5 | 1.93 | 0.0117 | 0.0502 | 0.1052 | 0.0000 | 3.17 |
| 6 | 1.98 | 0.0109 | 0.0448 | 0.0931 | 0.0000 | 3.55 |
| 7 | 2.16 | 0.0160 | 0.0649 | 0.1347 | 0.0000 | 2.45 |
| 8 | 2.48 | 0.0068 | 0.0304 | 0.0639 | 0.0000 | 5.23 |
| 9 | 2.75 | 0.0234 | 0.0994 | 0.2079 | 0.0000 | 1.60 |
| 10 | 2.94 | 0.0165 | 0.0719 | 0.1516 | 0.0001 | 2.21 |
| 11 | 3.20 | 0.0106 | 0.0468 | 0.0992 | 0.0003 | 3.38 |
| 12 | 3.35 | 0.0183 | 0.0771 | 0.1624 | 0.0005 | 2.05 |
| 13 | 3.48 | 0.0449 | 0.1672 | 0.3451 | 0.0005 | 0.949 |
| 14 | 3.61 | 0.0191 | 0.0848 | 0.1780 | 0.0005 | 1.87 |
| 15 | 3.69 | 0.0364 | 0.1284 | 0.2649 | 0.0007 | 1.23 |
| 16 | 3.80 | 0.0223 | 0.0933 | 0.1970 | 0.0005 | 1.70 |
| 17 | 3.95 | 0.0514 | 0.2211 | 0.4689 | 0.0002 | 0.719 |
| 18 | 4.10 | 0.0294 | 0.1100 | 0.2291 | 0.0006 | 1.44 |
| 19 | 4.23 | 0.0164 | 0.0757 | 0.1631 | 0.0010 | 2.08 |
| 20 | 4.29 | 0.0254 | 0.0985 | 0.2064 | 0.0018 | 1.59 |
| 21 | 4.35 | 0.0467 | 0.1895 | 0.4023 | 0.0009 | 0.836 |
| 22 | 4.50 | 0.0337 | 0.1289 | 0.2690 | 0.0010 | 1.23 |
| 23 | 4.65 | 0.0324 | 0.1307 | 0.2770 | 0.0013 | 1.21 |
| 24 | 4.74 | 0.0246 | 0.0981 | 0.2054 | 0.0011 | 1.60 |
| 25 | 4.75 | 0.0149 | 0.0645 | 0.1366 | 0.0016 | 2.41 |
| 26 | 4.78 | 0.0130 | 0.0574 | 0.1216 | 0.0016 | 2.70 |
| 27 | 4.82 | 0.0145 | 0.0668 | 0.1425 | 0.0021 | 2.31 |
| 28 | 4.86 | 0.0119 | 0.0615 | 0.1323 | 0.0007 | 2.56 |
| 29 | 4.89 | 0.0166 | 0.0712 | 0.1513 | 0.0027 | 2.15 |
| 30 | 4.93 | 0.0462 | 0.1697 | 0.3540 | 0.0017 | 0.929 |
| 31 | 5.09 | 0.0271 | 0.1047 | 0.2210 | 0.0013 | 1.50 |
| 32 | 5.12 | 0.0274 | 0.0982 | 0.2037 | 0.0025 | 1.58 |
| 33 | 5.25 | 0.0164 | 0.0714 | 0.1544 | 0.0041 | 2.11 |
| 34 | 5.31 | 0.0221 | 0.0857 | 0.1808 | 0.0044 | 1.77 |
| 35 | 5.43 | 0.0437 | 0.1417 | 0.2890 | 0.0034 | 1.10 |
| 36 | 5.49 | 0.0447 | 0.1495 | 0.3080 | 0.0024 | 1.05 |
| 37 | 5.55 | 0.0129 | 0.0504 | 0.1057 | 0.0031 | 2.97 |
| 38 | 5.60 | 0.0234 | 0.0870 | 0.1820 | 0.0031 | 1.77 |
| 39 | 5.71 | 0.0228 | 0.0811 | 0.1679 | 0.0035 | 1.88 |
| 40 | 5.72 | 0.0145 | 0.0578 | 0.1220 | 0.0038 | 2.58 |
| 41 | 5.77 | 0.0160 | 0.0639 | 0.1351 | 0.0047 | 2.32 |
| 42 | 5.80 | 0.0222 | 0.0783 | 0.1626 | 0.0025 | 1.97 |
| 43 | 5.83 | 0.0176 | 0.0680 | 0.1431 | 0.0026 | 2.25 |
| 44 | 5.94 | 0.0238 | 0.0878 | 0.1832 | 0.0017 | 1.78 |
| 45 | 5.99 | 0.0247 | 0.0944 | 0.1990 | 0.0008 | 1.67 |
| 46 | 6.09 | 0.0411 | 0.1589 | 0.3368 | 0.0008 | 0.997 |
| 47 | 6.13 | 0.0181 | 0.0669 | 0.1397 | 0.0015 | 2.33 |
| 48 | 6.34 | 0.0423 | 0.1549 | 0.3251 | 0.0006 | 1.02 |
| 49 | 6.44 | 0.0367 | 0.1283 | 0.2678 | 0.0005 | 1.24 |
| 50 | 6.47 | 0.0703 | 0.2379 | 0.4960 | 0.0006 | 0.668 |
| 51 | 6.84 | 0.0524 | 0.1762 | 0.3700 | 0.0004 | 0.901 |
| 52 | 7.05 | 0.0415 | 0.1395 | 0.2923 | 0.0006 | 1.14 |
| 53 | 7.21 | 0.0493 | 0.1624 | 0.3390 | 0.0009 | 0.974 |
| 54 | 7.34 | 0.0370 | 0.1260 | 0.2651 | 0.0004 | 1.26 |
| 55 | 7.42 | 0.0697 | 0.2232 | 0.4620 | 0.0005 | 0.711 |
| 56 | 7.73 | 0.0432 | 0.1404 | 0.2945 | 0.0004 | 1.13 |
| 57 | 7.94 | 0.0337 | 0.1398 | 0.3052 | 0.0005 | 1.13 |
| 58 | 8.12 | 0.0347 | 0.1301 | 0.2802 | 0.0004 | 1.22 |
| 59 | 8.20 | 0.0926 | 0.2798 | 0.5765 | 0.0006 | 0.567 |
| 60 | 8.23 | 0.0529 | 0.1751 | 0.3678 | 0.0003 | 0.907 |
| 61 | 8.26 | 0.0479 | 0.1644 | 0.3512 | 0.0003 | 0.966 |
| 62 | 8.37 | 0.0557 | 0.1856 | 0.3907 | 0.0005 | 0.855 |
| 63 | 8.45 | 0.0300 | 0.1073 | 0.2297 | 0.0006 | 1.48 |
| 64 | 8.66 | 0.0420 | 0.1295 | 0.2735 | 0.0006 | 1.22 |
| 65 | 8.76 | 0.0391 | 0.1396 | 0.3068 | 0.0008 | 1.13 |
| 66 | 8.91 | 0.0365 | 0.1223 | 0.2644 | 0.0007 | 1.29 |
| 67 | 9.02 | 0.0428 | 0.1327 | 0.2802 | 0.0010 | 1.19 |
| 68 | 9.14 | 0.0415 | 0.1266 | 0.2639 | 0.0004 | 1.25 |
| 69 | 9.20 | 0.0469 | 0.1382 | 0.2863 | 0.0012 | 1.14 |
| 70 | 9.25 | 0.0390 | 0.1111 | 0.2284 | 0.0007 | 1.42 |
| 71 | 9.52 | 0.0567 | 0.1703 | 0.3578 | 0.0011 | 0.929 |
| 72 | 9.56 | 0.0469 | 0.1357 | 0.2834 | 0.0009 | 1.17 |
| 73 | 9.61 | 0.0406 | 0.1344 | 0.2962 | 0.0010 | 1.18 |
| 74 | 9.75 | 0.0531 | 0.1578 | 0.3291 | 0.0006 | 1.00 |
| 75 | 10.11 | 0.0769 | 0.1955 | 0.3924 | 0.0007 | 0.811 |
| 76 | 10.18 | 0.0703 | 0.1958 | 0.4031 | 0.0004 | 0.811 |
| 77 | 10.43 | 0.0813 | 0.2254 | 0.4597 | 0.0004 | 0.705 |
| 78 | 10.49 | 0.1065 | 0.2853 | 0.5769 | 0.0010 | 0.556 |
| 79 | 10.69 | 0.0638 | 0.1904 | 0.3977 | 0.0010 | 0.832 |
| 80 | 10.91 | 0.0881 | 0.2322 | 0.4723 | 0.0016 | 0.681 |
| 81 | 11.14 | 0.0720 | 0.1868 | 0.3751 | 0.0006 | 0.849 |
| 82 | 11.51 | 0.0739 | 0.1977 | 0.4057 | 0.0008 | 0.802 |
| 83 | 11.67 | 0.0644 | 0.1728 | 0.3526 | 0.0009 | 0.916 |
| 84 | 11.85 | 0.0675 | 0.1653 | 0.3300 | 0.0017 | 0.953 |
| 85 | 11.92 | 0.0900 | 0.2575 | 0.5352 | 0.0009 | 0.616 |
| 86 | 12.24 | 0.0633 | 0.1582 | 0.3165 | 0.0009 | 1.00 |
| 87 | 12.42 | 0.0453 | 0.1083 | 0.2147 | 0.0013 | 1.45 |
| 88 | 12.70 | 0.0466 | 0.1134 | 0.2254 | 0.0008 | 1.39 |
| 89 | 12.78 | 0.0419 | 0.0971 | 0.1913 | 0.0005 | 1.63 |
| 90 | 13.05 | 0.0538 | 0.1162 | 0.2253 | 0.0013 | 1.35 |
| 91 | 13.19 | 0.1309 | 0.3204 | 0.6363 | 0.0021 | 0.494 |
| 92 | 13.27 | 0.0760 | 0.1623 | 0.3134 | 0.0023 | 0.967 |
| 93 | 13.91 | 0.1334 | 0.3159 | 0.6240 | 0.0008 | 0.503 |
| 94 | 14.88 | 0.1429 | 0.3689 | 0.7441 | 0.0011 | 0.430 |
| 95 | 15.82 | 0.2543 | 0.5278 | 1.0219 | 0.0016 | 0.301 |
| 96 | 16.35 | 0.1368 | 0.3048 | 0.5982 | 0.0011 | 0.520 |
| 97 | 16.84 | 0.2239 | 0.4942 | 0.9910 | 0.0033 | 0.320 |
| 98 | 17.02 | 0.2049 | 0.4456 | 0.8760 | 0.0030 | 0.355 |
| 99 | 17.12 | 0.2579 | 0.5080 | 0.9798 | 0.0064 | 0.309 |
| 100 | 17.49 | 0.3969 | 0.7309 | 1.3847 | 0.0016 | 0.217 |
| 101 | 17.68 | 0.1579 | 0.3596 | 0.7085 | 0.0077 | 0.433 |
| 102 | 18.23 | 0.2005 | 0.4555 | 0.9163 | 0.0020 | 0.348 |
| 103 | 18.54 | 0.3289 | 0.7329 | 1.4518 | 0.0043 | 0.216 |
| 104 | 18.55 | 0.1444 | 0.3689 | 0.7704 | 0.0030 | 0.428 |
| 105 | 18.98 | 0.1449 | 0.3873 | 0.8083 | 0.0007 | 0.410 |
| 106 | 19.06 | 0.1090 | 0.3318 | 0.7188 | 0.0051 | 0.472 |
| 107 | 19.26 | 0.1531 | 0.3615 | 0.7253 | 0.0027 | 0.437 |
| 108 | 19.59 | 0.1521 | 0.3715 | 0.7524 | 0.0022 | 0.426 |
| 109 | 20.78 | 0.2049 | 0.4466 | 0.8673 | 0.0466 | 0.323 |
| 110 | 22.39 | 0.2046 | 0.3837 | 0.7162 | 0.0016 | 0.413 |
| 111 | 22.74 | 0.2728 | 0.4811 | 0.8737 | 0.0026 | 0.329 |
| 112 | 23.36 | 0.3414 | 0.6032 | 1.0963 | 0.0043 | 0.262 |
| 113 | 24.79 | 0.6838 | 1.0924 | 1.9108 | 0.0023 | 0.145 |
| 114 | 25.69 | 0.3032 | 0.5015 | 0.8827 | 0.0005 | 0.317 |
| 115 | 26.40 | 0.5707 | 0.8421 | 1.4309 | 0.0128 | 0.186 |
| 116 | 27.00 | 0.0472 | 0.0717 | 0.1233 | 0.0169 | 1.80 |
| 117 | 27.25 | 0.3553 | 0.5022 | 0.8397 | 0.0077 | 0.312 |
| 118 | 27.88 | 0.2510 | 0.3456 | 0.5713 | 0.0045 | 0.455 |
| 119 | 28.23 | 0.0558 | 0.0771 | 0.1276 | 0.0000 | 2.06 |
| 120 | 30.46 | 0.0373 | 0.0493 | 0.0796 | 0.0000 | 3.23 |

Over the whole mesh at 300 K, with the branches numbered by frequency and the means weighted by heat capacity:

| Branch | Mean THz | Heat capacity (kJ/(m³ K)) | Mean speed (km/s) | Mean width (THz) | Particle conductivity (mW/(m K)) |
| --- | --- | --- | --- | --- | --- |
| 1 | 1.68 | 25.7 | 1.290 | 0.0917 | 261.7 |
| 2 | 2.03 | 25.7 | 1.610 | 0.0569 | 227.2 |
| 3 | 2.34 | 25.6 | 1.582 | 0.0738 | 133.8 |
| 4 | 2.58 | 25.7 | 1.538 | 0.0711 | 99.6 |
| 5 | 2.75 | 25.7 | 1.376 | 0.0668 | 59.6 |
| 6 | 2.92 | 25.6 | 1.327 | 0.0639 | 55.1 |
| 7 | 3.08 | 25.6 | 1.210 | 0.0608 | 53.4 |
| 8 | 3.22 | 25.5 | 1.029 | 0.0603 | 41.7 |
| 9 | 3.34 | 25.5 | 0.853 | 0.0700 | 23.0 |
| 10 | 3.46 | 25.4 | 0.949 | 0.0729 | 28.3 |
| 11 | 3.57 | 25.4 | 0.844 | 0.0852 | 20.9 |
| 12 | 3.68 | 25.3 | 0.706 | 0.0841 | 11.3 |
| 13 | 3.78 | 25.3 | 0.674 | 0.0824 | 11.8 |
| 14 | 3.92 | 25.2 | 0.775 | 0.0707 | 17.6 |
| 15 | 4.02 | 25.2 | 0.752 | 0.0701 | 16.6 |
| 16 | 4.13 | 25.2 | 0.778 | 0.0695 | 16.2 |
| 17 | 4.24 | 25.1 | 0.479 | 0.0744 | 5.8 |
| 18 | 4.32 | 25.1 | 0.534 | 0.0762 | 6.5 |
| 19 | 4.41 | 25.0 | 0.501 | 0.0778 | 5.7 |
| 20 | 4.50 | 25.0 | 0.532 | 0.0750 | 7.1 |
| 21 | 4.60 | 24.9 | 0.584 | 0.0774 | 8.0 |
| 22 | 4.69 | 24.9 | 0.510 | 0.0733 | 5.8 |
| 23 | 4.76 | 24.9 | 0.412 | 0.0726 | 3.7 |
| 24 | 4.84 | 24.8 | 0.363 | 0.0761 | 2.9 |
| 25 | 4.90 | 24.8 | 0.337 | 0.0723 | 2.7 |
| 26 | 4.96 | 24.8 | 0.381 | 0.0718 | 3.2 |
| 27 | 5.01 | 24.7 | 0.386 | 0.0730 | 3.5 |
| 28 | 5.08 | 24.7 | 0.403 | 0.0743 | 3.5 |
| 29 | 5.14 | 24.7 | 0.392 | 0.0785 | 3.2 |
| 30 | 5.20 | 24.6 | 0.445 | 0.0858 | 3.9 |
| 31 | 5.27 | 24.6 | 0.496 | 0.0823 | 5.2 |
| 32 | 5.33 | 24.6 | 0.528 | 0.0766 | 6.3 |
| 33 | 5.41 | 24.5 | 0.545 | 0.0849 | 6.4 |
| 34 | 5.47 | 24.5 | 0.489 | 0.0788 | 4.6 |
| 35 | 5.54 | 24.4 | 0.541 | 0.0845 | 5.8 |
| 36 | 5.61 | 24.4 | 0.636 | 0.0796 | 9.6 |
| 37 | 5.67 | 24.4 | 0.594 | 0.0843 | 7.0 |
| 38 | 5.75 | 24.3 | 0.515 | 0.0890 | 4.7 |
| 39 | 5.83 | 24.3 | 0.643 | 0.0887 | 8.2 |
| 40 | 5.93 | 24.2 | 0.587 | 0.0906 | 6.4 |
| 41 | 6.02 | 24.2 | 0.593 | 0.0956 | 6.6 |
| 42 | 6.11 | 24.1 | 0.555 | 0.1075 | 4.9 |
| 43 | 6.18 | 24.1 | 0.632 | 0.1147 | 7.1 |
| 44 | 6.28 | 24.0 | 0.685 | 0.1170 | 7.7 |
| 45 | 6.37 | 23.9 | 0.831 | 0.1123 | 15.9 |
| 46 | 6.48 | 23.9 | 0.579 | 0.1127 | 5.0 |
| 47 | 6.58 | 23.8 | 0.643 | 0.1139 | 5.8 |
| 48 | 6.67 | 23.7 | 0.659 | 0.1112 | 6.8 |
| 49 | 6.78 | 23.7 | 0.709 | 0.1220 | 6.9 |
| 50 | 6.92 | 23.6 | 0.845 | 0.1425 | 9.4 |
| 51 | 7.10 | 23.5 | 0.746 | 0.1453 | 7.3 |
| 52 | 7.22 | 23.4 | 0.766 | 0.1379 | 8.9 |
| 53 | 7.33 | 23.3 | 0.887 | 0.1437 | 9.8 |
| 54 | 7.46 | 23.2 | 0.772 | 0.1508 | 6.3 |
| 55 | 7.59 | 23.1 | 0.867 | 0.1647 | 6.8 |
| 56 | 7.72 | 23.0 | 0.789 | 0.1584 | 6.3 |
| 57 | 7.85 | 22.9 | 0.763 | 0.1539 | 6.3 |
| 58 | 7.99 | 22.8 | 0.636 | 0.1660 | 3.8 |
| 59 | 8.12 | 22.7 | 0.645 | 0.1706 | 3.6 |
| 60 | 8.26 | 22.6 | 0.697 | 0.1701 | 4.1 |
| 61 | 8.39 | 22.5 | 0.580 | 0.1759 | 2.8 |
| 62 | 8.52 | 22.4 | 0.711 | 0.1755 | 4.3 |
| 63 | 8.67 | 22.3 | 0.859 | 0.1812 | 6.2 |
| 64 | 8.81 | 22.2 | 0.762 | 0.1628 | 5.7 |
| 65 | 8.95 | 22.0 | 0.667 | 0.1572 | 4.1 |
| 66 | 9.09 | 21.9 | 0.752 | 0.1565 | 5.1 |
| 67 | 9.21 | 21.8 | 0.684 | 0.1543 | 4.5 |
| 68 | 9.33 | 21.7 | 0.596 | 0.1515 | 3.6 |
| 69 | 9.44 | 21.6 | 0.623 | 0.1555 | 3.8 |
| 70 | 9.56 | 21.5 | 0.625 | 0.1719 | 3.1 |
| 71 | 9.70 | 21.4 | 0.585 | 0.1827 | 2.5 |
| 72 | 9.83 | 21.3 | 0.596 | 0.1794 | 3.2 |
| 73 | 9.98 | 21.2 | 0.695 | 0.1988 | 3.4 |
| 74 | 10.15 | 21.0 | 0.739 | 0.2009 | 4.6 |
| 75 | 10.33 | 20.9 | 0.618 | 0.2009 | 2.7 |
| 76 | 10.48 | 20.7 | 0.600 | 0.2050 | 2.3 |
| 77 | 10.61 | 20.6 | 0.541 | 0.2095 | 1.8 |
| 78 | 10.74 | 20.5 | 0.557 | 0.2018 | 2.1 |
| 79 | 10.87 | 20.4 | 0.572 | 0.2021 | 2.2 |
| 80 | 11.03 | 20.3 | 0.634 | 0.1956 | 2.9 |
| 81 | 11.18 | 20.1 | 0.707 | 0.1924 | 3.3 |
| 82 | 11.36 | 20.0 | 0.711 | 0.1945 | 3.2 |
| 83 | 11.52 | 19.8 | 0.790 | 0.1992 | 4.1 |
| 84 | 11.68 | 19.7 | 0.655 | 0.1860 | 3.2 |
| 85 | 11.86 | 19.5 | 0.818 | 0.1816 | 5.6 |
| 86 | 12.04 | 19.3 | 0.750 | 0.1814 | 4.6 |
| 87 | 12.29 | 19.1 | 0.622 | 0.1777 | 2.8 |
| 88 | 12.49 | 18.9 | 0.523 | 0.1798 | 2.1 |
| 89 | 12.61 | 18.8 | 0.421 | 0.1983 | 1.2 |
| 90 | 13.03 | 18.4 | 0.521 | 0.1826 | 1.7 |
| 91 | 13.21 | 18.2 | 0.497 | 0.2075 | 1.4 |
| 92 | 13.35 | 18.1 | 0.521 | 0.2385 | 1.4 |
| 93 | 13.67 | 17.8 | 0.469 | 0.2860 | 0.9 |
| 94 | 14.70 | 16.8 | 0.547 | 0.3613 | 0.9 |
| 95 | 15.80 | 15.7 | 0.692 | 0.4535 | 1.1 |
| 96 | 16.06 | 15.5 | 1.045 | 0.4856 | 2.6 |
| 97 | 16.52 | 15.0 | 1.060 | 0.5038 | 2.3 |
| 98 | 16.84 | 14.7 | 0.890 | 0.5103 | 1.7 |
| 99 | 17.15 | 14.4 | 0.729 | 0.4737 | 1.2 |
| 100 | 17.51 | 14.1 | 0.707 | 0.4185 | 1.2 |
| 101 | 17.78 | 13.8 | 0.602 | 0.4356 | 0.8 |
| 102 | 18.21 | 13.4 | 0.912 | 0.4753 | 1.8 |
| 103 | 18.46 | 13.2 | 0.640 | 0.4173 | 1.0 |
| 104 | 18.82 | 12.9 | 0.475 | 0.4163 | 0.7 |
| 105 | 19.27 | 12.5 | 1.117 | 0.3586 | 3.1 |
| 106 | 19.46 | 12.3 | 0.943 | 0.3672 | 2.2 |
| 107 | 19.89 | 11.9 | 0.518 | 0.4896 | 0.7 |
| 108 | 20.82 | 11.1 | 0.497 | 0.4595 | 1.1 |
| 109 | 21.84 | 10.3 | 0.918 | 0.4721 | 2.6 |
| 110 | 22.46 | 9.8 | 0.392 | 0.5214 | 0.4 |
| 111 | 23.13 | 9.3 | 0.862 | 0.4398 | 1.1 |
| 112 | 24.64 | 8.2 | 1.771 | 0.7614 | 4.6 |
| 113 | 25.05 | 7.9 | 0.761 | 0.8560 | 0.9 |
| 114 | 26.08 | 7.2 | 1.331 | 0.7099 | 1.8 |
| 115 | 26.53 | 6.9 | 0.826 | 0.6578 | 0.7 |
| 116 | 27.00 | 6.7 | 0.701 | 0.4445 | 0.6 |
| 117 | 27.31 | 6.5 | 0.592 | 0.3018 | 0.9 |
| 118 | 27.68 | 6.3 | 0.593 | 0.2824 | 0.5 |
| 119 | 28.61 | 5.7 | 0.576 | 0.1151 | 2.0 |
| 120 | 30.74 | 4.7 | 0.439 | 0.1444 | 0.8 |

The heat capacity comes to 2.44 MJ/(m³ K), and the last column to 1.49 W/(m K). The mean mode moves at 0.71 km/s and has a width of 0.16 THz, against a mean spacing between branches of 30.91/120 = 0.26 THz. Weighted by the particle conductivity, the median speed is 2.26 km/s, the median lifetime 3.2 ps and the median mean free path 7.0 nm.

#### The conductivity

Conductivities are in W/(m K). x, y and z are the Cartesian axes in which the conventional cell's unit vectors are a = (−1.000, −0.008, 0.000), b = (0.004, −1.000, 0.000), c = (−0.049, −0.008, 0.999).

| T (K) | xx | yy | zz | yz | xz | xy | Mean as particles | Mean between branches | Mean in total | Width ÷ frequency, capped at 100%, mean by heat capacity |
| --- | --- | --- | --- | --- | --- | --- | --- | --- | --- | --- |
| 50 | 20.508 | 16.586 | 6.698 | −0.431 | −3.048 | 0.036 | 14.572 | 0.025 | 14.597 | 0.2% |
| 100 | 7.111 | 6.077 | 2.207 | −0.084 | −0.673 | −0.173 | 4.946 | 0.185 | 5.132 | 0.5% |
| 150 | 4.707 | 4.076 | 1.530 | −0.030 | −0.346 | −0.137 | 3.065 | 0.373 | 3.438 | 0.9% |
| 200 | 3.744 | 3.271 | 1.315 | −0.009 | −0.226 | −0.119 | 2.252 | 0.525 | 2.777 | 1.2% |
| 300 | 2.898 | 2.570 | 1.186 | 0.009 | −0.126 | −0.100 | 1.492 | 0.725 | 2.218 | 1.9% |
| 400 | 2.501 | 2.244 | 1.154 | 0.017 | −0.081 | −0.089 | 1.124 | 0.842 | 1.966 | 2.6% |
| 500 | 2.264 | 2.048 | 1.146 | 0.021 | −0.057 | −0.081 | 0.904 | 0.916 | 1.819 | 3.3% |
| 600 | 2.103 | 1.915 | 1.144 | 0.023 | −0.041 | −0.074 | 0.756 | 0.964 | 1.721 | 3.9% |
| 750 | 1.938 | 1.777 | 1.146 | 0.025 | −0.026 | −0.068 | 0.608 | 1.013 | 1.620 | 4.9% |
| 900 | 1.824 | 1.682 | 1.149 | 0.026 | −0.016 | −0.063 | 0.508 | 1.044 | 1.552 | 5.9% |

At 300 K the principal values are 1.18, 2.54 and 2.93, and the terms between branches give 33% of the mean. From 300 to 600 K the mean goes as T to the power −0.37, where particles with a classical heat capacity would give −1. The value at 50 K hangs on few modes, and is the least sure.

With the heat capacity C, the mean conductivity gives the diffusivity κ/C, which sets how fast a change of temperature spreads, and the effusivity √(κC), which sets how much heat a surface takes up.

| T (K) | κ (W/(m K)) | C (MJ/(m³ K)) | Diffusivity (mm²/s) | Effusivity (W √s/(m² K)) |
| --- | --- | --- | --- | --- |
| 100 | 5.13 | 1.10 | 4.65 | 2380 |
| 300 | 2.22 | 2.44 | 0.908 | 2330 |
| 600 | 1.72 | 2.90 | 0.593 | 2230 |

#### Which phonons carry it

| Frequency (THz) | Particle conductivity at 300 K (mW/(m K)) |
| --- | --- |
| 0.00 to 1.54 | 421.3 |
| 1.54 to 3.09 | 482.3 |
| 3.09 to 4.63 | 206.3 |
| 4.63 to 6.18 | 114.5 |
| 6.18 to 7.72 | 104.0 |
| 7.72 to 9.27 | 50.1 |
| 9.27 to 10.81 | 34.0 |
| 10.81 to 12.36 | 31.1 |
| 12.36 to 13.90 | 9.7 |
| 13.90 to 15.45 | 1.0 |
| 15.45 to 16.99 | 7.5 |
| 16.99 to 18.54 | 5.9 |
| 18.54 to 20.08 | 7.0 |
| 20.08 to 21.63 | 1.9 |
| 21.63 to 23.17 | 2.8 |
| 23.17 to 24.72 | 3.9 |
| 24.72 to 26.26 | 3.6 |
| 26.26 to 27.81 | 2.6 |
| 27.81 to 29.35 | 2.1 |
| 29.35 to 30.90 | 0.8 |

| Mean free path up to (nm) | Share of the particle conductivity |
| --- | --- |
| 0.24 | 0.3% |
| 0.48 | 2.2% |
| 0.96 | 10.3% |
| 1.9 | 24.2% |
| 3.9 | 37.8% |
| 7.7 | 52.2% |
| 15 | 64.3% |
| 31 | 77.0% |
| 62 | 89.9% |
| 124 | 91.9% |

Walls a distance L apart add a rate of about v/L to each mode. This is the mean conductivity with them, taking the terms between branches as unchanged, beside that of an isotopically pure crystal.

| T (K) | Large crystal | L = 10 nm | L = 30 nm | L = 100 nm | L = 1,000 nm | No isotopes |
| --- | --- | --- | --- | --- | --- | --- |
| 100 | 5.13 | 1.35 | 2.17 | 3.18 | 4.65 | 5.20 |
| 300 | 2.22 | 1.54 | 1.79 | 2.00 | 2.19 | 2.23 |
| 600 | 1.72 | 1.48 | 1.58 | 1.66 | 1.71 | 1.73 |

#### Convergence

At 300 K, as means over directions in W/(m K):

| Run | Wave vectors | Range of the constants (Å) | As particles | Between branches | Total |
| --- | --- | --- | --- | --- | --- |
| Main | 147 | 5.16 | 1.492 | 0.725 | 2.218 |
| Coarser mesh | 50 | 5.16 | 1.060 | 0.719 | 1.778 |
| Coarser mesh and shorter range | 50 | 4.23 | 1.016 | 0.724 | 1.740 |

The runs' differences give an error bar on the mean at 300 K. Where the finer mesh gives more, what a mesh misses is taken to go as its spacing.

| Source | Arithmetic | Change (W/(m K)) |
| --- | --- | --- |
| Mesh, carried on to an endless one | (2.218 − 1.778)/(∛(147/50) − 1) | 1.017 |
| Range of the constants | 1.740 − 1.778 | −0.038 |

The root of the sum of their squares is 1.018 W/(m K).

A finite mesh misses the longest sound waves, and relaxation times treat collisions that keep the crystal momentum as if they resisted the flow. Both tend to make the value too low, and leaving out four-phonon scattering and defects makes it too high.

### The polymorph's values

| T (K) | Mean over directions (W/(m K)) | Share from coherence between branches | Spread among orderings |
| --- | --- | --- | --- |
| 100 | 5.56 | 3% | 0.25 |
| 200 | 2.95 | 17% | 0.080 |
| 300 | 2.33 | 30% | 0.045 |
| 600 | 1.77 | 54% | 0.019 |
| 900 | 1.58 | 65% | 0.012 |

At 300 K the mean is 2.3 ± 0.9 W/(m K). That bar is the mean's alone, and covers the mesh and the range of the third-order constants, but those constants weren't tested against DFT for ordering F2-1, ordering F2-8 or ordering F2-26. It doesn't cover the harmonic supercell's size, four-phonon scattering, the shift of frequencies with temperature or defects, which may matter more.

At 300 K ordering F2-1 conducts 2.99, 2.75 and 1.24 W/(m K) along its conventional axes a, b and c. Half of its particle part comes from mean free paths under 7.1 nm, and grains of 30 nm would bring the average over the orderings down to 1.86 W/(m K).

The error bar is the weighted mean of the orderings' own, which are 0.859 for ordering F2-1, 0.943 for ordering F2-8 and 1.018 for ordering F2-26. In ordering F2-1 a coarser mesh changes the value at 300 K by −16%, so it isn't converged to better than that. In ordering F2-8 a coarser mesh changes the value at 300 K by −17%, so it isn't converged to better than that. In ordering F2-26 a coarser mesh changes the value at 300 K by −20%, so it isn't converged to better than that. With the force constants interpolated between the supercell's own wave vectors, ordering F2-1 has imaginary modes down to 0.07i THz, which are left out of any sum that meets them. At q = (0, 0, 1/8) in the conventional cell's reciprocal axes, interpolation gives 0.07i THz, and a supercell that holds that wave vector gives 0.24 THz. So that mode is an artefact of the interpolation. With the force constants interpolated between the supercell's own wave vectors, ordering F2-8 has imaginary modes down to 0.17i THz, which are left out of any sum that meets them. At q = (−1/27, 1/27, −1/9) in the conventional cell's reciprocal axes, interpolation gives 0.17i THz, and a supercell that holds that wave vector gives 0.43 THz. So that mode is an artefact of the interpolation. With the force constants interpolated between the supercell's own wave vectors, ordering F2-26 has imaginary modes down to 0.19i THz, which are left out of any sum that meets them. At q = (1/29, −1/29, −4/29) in the conventional cell's reciprocal axes, interpolation gives 0.19i THz, and a supercell that holds that wave vector gives 0.44 THz. So that mode is an artefact of the interpolation. For Nb in ordering F2-1 41% of the rms force isn't harmonic at 600 K, so that element's motion is rough from there. No separate long-range electric term is added to the phonons, so the splitting of longitudinal from transverse optical modes is missing at Γ and rough near it. The values are for a perfect crystal, and assume that the phase survives at each temperature.



## Inelastic neutron scattering of polymorph F2

The phonons here are calculated in the learned interatomic potential that was used for the structure search.

A neutron that creates a phonon loses that phonon's energy, so the scattering at each momentum transfer Q maps the spectrum. For one mode of angular frequency ω and eigenvector e, the strength is |Σ b·exp(−Q·U·Q/2)·(Q·e)/√m|²·(n + 1)·ħ/(2ω). Σ runs over the primitive cell's N atoms, b is the natural element's coherent scattering length in pymatgen's table, U the atom's mean square displacement, m its mass and n the mode's occupation. The dynamical matrix is taken at Q with the atoms' positions in its phases, so e already holds the phase factor through which the atoms interfere. S(Q, E) is the sum of the strengths in an energy bin, averaged over the directions of Q, and divided by N and by the bin's width. Modes under 0.1 THz are left out.

Polymorph F2 is an ensemble of orderings. This covers ordering F2-1 (P1, 40 atoms), ordering F2-8 (P1, 40 atoms) and ordering F2-26 (P1, 40 atoms), which stand for 55%, 30% and 12% of its weight at 300 K, each for itself and for any uncalculated orderings that are assigned to it.

### Ordering F2-1

The phonons are the learned potential's, from a supercell of 3120 atoms. In each of 40 shells of Q, 0.25 1/Å thick, 100 vectors were drawn at random. The table gives S(Q, E) in thousandths of fm² per meV and atom, averaged over ranges of Q in 1/Å. Empty rows are skipped. Below the optical modes the scattering comes from few of the vectors, and is the least sure. Warming fills the low modes, but its thermal factor also weakens every one-phonon line, so the warm spectrum can lie under the cold one at high energies.

| Energy (meV) | 20 K, Q 0 to 2 | 20 K, Q 2 to 4 | 20 K, Q 4 to 6 | 20 K, Q 6 to 8 | 20 K, Q 8 to 10 | 300 K, Q 2 to 10 |
| --- | --- | --- | --- | --- | --- | --- |
| 0.0 to 2.6 | 0.0 | 3.5 | 0.5 | 0.8 | 0.5 | 11.2 |
| 2.6 to 5.2 | 0.1 | 2.6 | 5.4 | 9.8 | 12.4 | 36.3 |
| 5.2 to 7.8 | 0.6 | 11.1 | 31.2 | 52.9 | 66.7 | 103.6 |
| 7.8 to 10.5 | 0.5 | 9.2 | 21.9 | 42.3 | 53.9 | 70.2 |
| 10.5 to 13.1 | 1.0 | 15.4 | 35.5 | 65.1 | 90.9 | 100.6 |
| 13.1 to 15.7 | 1.3 | 16.3 | 42.1 | 78.4 | 106.9 | 100.4 |
| 15.7 to 18.3 | 1.2 | 14.5 | 37.4 | 67.2 | 93.9 | 79.8 |
| 18.3 to 20.9 | 1.4 | 19.1 | 50.1 | 85.5 | 130.2 | 100.6 |
| 20.9 to 23.5 | 1.6 | 20.0 | 52.1 | 89.8 | 133.9 | 98.1 |
| 23.5 to 26.2 | 1.6 | 18.2 | 46.1 | 82.0 | 119.9 | 83.1 |
| 26.2 to 28.8 | 1.7 | 15.9 | 38.5 | 69.4 | 100.1 | 67.9 |
| 28.8 to 31.4 | 1.5 | 13.7 | 34.3 | 61.2 | 90.8 | 57.2 |
| 31.4 to 34.0 | 1.2 | 12.3 | 34.0 | 59.7 | 86.5 | 53.0 |
| 34.0 to 36.6 | 1.2 | 12.1 | 31.0 | 56.8 | 85.6 | 49.6 |
| 36.6 to 39.2 | 1.4 | 12.7 | 32.1 | 63.2 | 87.4 | 51.1 |
| 39.2 to 41.8 | 1.7 | 12.2 | 31.4 | 60.6 | 84.8 | 47.3 |
| 41.8 to 44.5 | 1.7 | 10.2 | 26.3 | 47.2 | 71.3 | 35.9 |
| 44.5 to 47.1 | 1.9 | 10.1 | 24.8 | 43.7 | 69.1 | 33.3 |
| 47.1 to 49.7 | 1.8 | 8.8 | 22.1 | 37.0 | 57.3 | 29.0 |
| 49.7 to 52.3 | 1.7 | 7.0 | 18.8 | 31.5 | 49.3 | 24.6 |
| 52.3 to 54.9 | 1.2 | 4.7 | 12.2 | 21.0 | 30.0 | 15.9 |
| 54.9 to 57.5 | 0.8 | 4.8 | 10.4 | 22.2 | 32.7 | 16.4 |
| 57.5 to 60.2 | 0.0 | 0.0 | 0.0 | 0.0 | 0.0 | 0.0 |
| 60.2 to 62.8 | 0.3 | 2.1 | 5.3 | 9.7 | 13.9 | 6.8 |
| 62.8 to 65.4 | 0.3 | 1.3 | 3.6 | 6.8 | 9.6 | 4.7 |
| 65.4 to 68.0 | 0.4 | 1.8 | 4.5 | 8.3 | 13.5 | 6.5 |
| 68.0 to 70.6 | 0.4 | 2.8 | 8.0 | 13.8 | 19.9 | 10.3 |
| 70.6 to 73.2 | 0.4 | 3.6 | 9.8 | 17.6 | 27.0 | 13.1 |
| 73.2 to 75.8 | 0.4 | 2.7 | 7.7 | 12.6 | 20.3 | 9.7 |
| 75.8 to 78.5 | 0.4 | 2.0 | 5.7 | 10.4 | 13.7 | 7.2 |
| 78.5 to 81.1 | 0.4 | 2.5 | 7.4 | 12.4 | 19.6 | 9.4 |
| 81.1 to 83.7 | 0.4 | 2.7 | 6.7 | 11.7 | 18.5 | 8.9 |
| 83.7 to 86.3 | 0.2 | 1.2 | 3.6 | 6.5 | 9.5 | 4.6 |
| 86.3 to 88.9 | 0.0 | 0.1 | 0.2 | 0.3 | 0.6 | 0.3 |
| 88.9 to 91.5 | 0.1 | 0.9 | 2.2 | 4.1 | 6.3 | 2.8 |
| 91.5 to 94.2 | 0.1 | 1.4 | 3.7 | 6.9 | 10.7 | 4.8 |
| 94.2 to 96.8 | 0.2 | 0.8 | 2.1 | 4.3 | 5.4 | 2.5 |
| 96.8 to 99.4 | 0.1 | 0.3 | 0.9 | 1.5 | 2.8 | 1.1 |
| 99.4 to 102.0 | 0.0 | 0.2 | 0.3 | 0.8 | 1.3 | 0.5 |
| 102.0 to 104.6 | 0.5 | 2.1 | 5.1 | 10.1 | 16.2 | 7.4 |
| 104.6 to 107.2 | 0.0 | 0.1 | 0.4 | 0.7 | 1.1 | 0.5 |
| 107.2 to 109.9 | 0.5 | 2.0 | 5.0 | 9.7 | 15.3 | 6.9 |
| 109.9 to 112.5 | 0.5 | 1.7 | 4.3 | 7.7 | 12.2 | 5.5 |
| 112.5 to 115.1 | 0.4 | 1.4 | 3.7 | 6.6 | 9.9 | 4.2 |
| 115.1 to 117.7 | 0.1 | 0.2 | 0.6 | 0.8 | 1.3 | 0.5 |
| 117.7 to 120.3 | 0.1 | 0.7 | 1.8 | 3.0 | 4.4 | 1.6 |
| 125.5 to 128.2 | 0.1 | 0.8 | 1.9 | 3.2 | 5.0 | 2.0 |
| 128.2 to 130.8 | 0.0 | 0.0 | 0.0 | 0.0 | 0.0 | 0.0 |

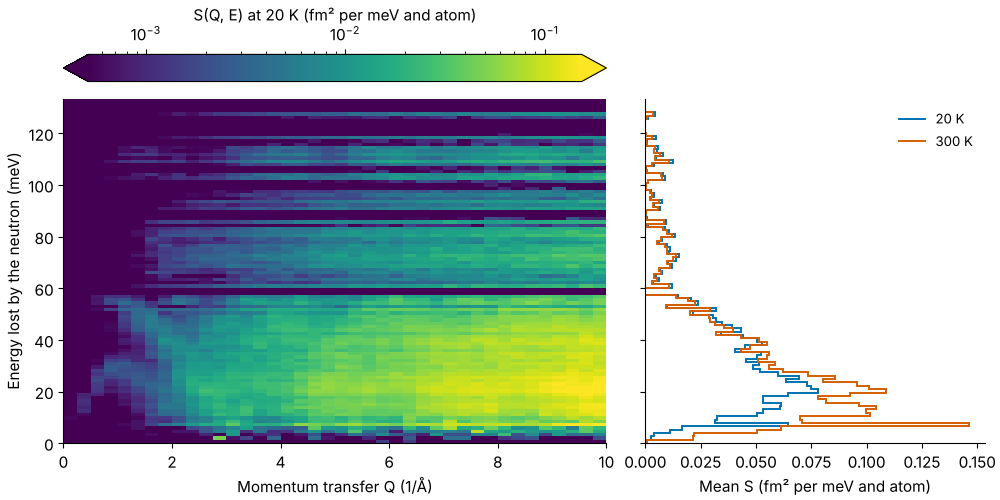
The coherent one-phonon scattering by a powder of ordering F2-1 at 20 K (left, on a logarithmic scale), and its mean over Q from 2 to 10 1/Å at two temperatures (right). The speckle comes from sampling 100 vectors in each shell of Q.

These are the peaks of the mean spectrum at 20 K. A peak is a bin, 1.31 meV wide, that stands over three combined standard errors above the dip between it and any higher one. The search starts after the first bin that lies wholly above 0.1 THz, and at most the ten highest are listed.

| Energy (meV) | THz | S (fm² per meV and atom) | Standard error of S over ten batches of directions |
| --- | --- | --- | --- |
| 7.2 | 1.74 | 0.0645 | ±0.0025 |
| 15.0 | 3.64 | 0.0612 | ±0.0008 |
| 20.3 | 4.90 | 0.0780 | ±0.0011 |
| 25.5 | 6.17 | 0.0693 | ±0.0011 |
| 34.7 | 8.38 | 0.0523 | ±0.0007 |
| 38.6 | 9.33 | 0.0528 | ±0.0009 |
| 43.8 | 10.59 | 0.0432 | ±0.0009 |
| 51.7 | 12.49 | 0.0318 | ±0.0006 |
| 54.3 | 13.12 | 0.0240 | ±0.0007 |
| 72.6 | 17.55 | 0.0153 | ±0.0004 |

### Ordering F2-8

The phonons are the learned potential's, from a supercell of 2880 atoms. In each of 40 shells of Q, 0.25 1/Å thick, 100 vectors were drawn at random. The table gives S(Q, E) in thousandths of fm² per meV and atom, averaged over ranges of Q in 1/Å. Empty rows are skipped. Below the optical modes the scattering comes from few of the vectors, and is the least sure. Warming fills the low modes, but its thermal factor also weakens every one-phonon line, so the warm spectrum can lie under the cold one at high energies.

| Energy (meV) | 20 K, Q 0 to 2 | 20 K, Q 2 to 4 | 20 K, Q 4 to 6 | 20 K, Q 6 to 8 | 20 K, Q 8 to 10 | 300 K, Q 2 to 10 |
| --- | --- | --- | --- | --- | --- | --- |
| 0.0 to 2.6 | 0.0 | 2.9 | 1.0 | 2.5 | 3.4 | 20.4 |
| 2.6 to 5.2 | 0.2 | 1.9 | 5.1 | 10.0 | 16.0 | 39.6 |
| 5.2 to 7.8 | 0.6 | 11.6 | 28.4 | 48.1 | 60.8 | 97.6 |
| 7.8 to 10.4 | 0.7 | 10.5 | 24.8 | 48.4 | 59.9 | 77.5 |
| 10.4 to 13.0 | 1.1 | 15.7 | 37.2 | 67.9 | 99.7 | 106.0 |
| 13.0 to 15.6 | 1.3 | 17.5 | 42.9 | 76.4 | 108.2 | 101.9 |
| 15.6 to 18.2 | 1.2 | 14.7 | 37.5 | 67.3 | 94.3 | 79.8 |
| 18.2 to 20.8 | 1.4 | 18.9 | 49.9 | 84.4 | 122.7 | 97.8 |
| 20.8 to 23.4 | 1.6 | 17.9 | 47.6 | 85.1 | 122.0 | 90.7 |
| 23.4 to 26.0 | 1.4 | 15.6 | 38.4 | 66.9 | 99.1 | 69.2 |
| 26.0 to 28.7 | 1.7 | 16.4 | 40.9 | 73.8 | 105.9 | 71.8 |
| 28.7 to 31.3 | 1.6 | 14.0 | 36.7 | 66.8 | 96.3 | 61.7 |
| 31.3 to 33.9 | 1.3 | 13.6 | 35.2 | 61.6 | 92.3 | 55.4 |
| 33.9 to 36.5 | 1.2 | 12.5 | 32.4 | 58.2 | 86.6 | 50.8 |
| 36.5 to 39.1 | 1.3 | 12.4 | 32.2 | 62.0 | 86.7 | 50.4 |
| 39.1 to 41.7 | 1.8 | 12.7 | 31.7 | 62.4 | 89.1 | 48.8 |
| 41.7 to 44.3 | 1.8 | 11.1 | 28.3 | 52.9 | 78.9 | 40.7 |
| 44.3 to 46.9 | 2.0 | 10.6 | 27.6 | 47.1 | 73.8 | 35.4 |
| 46.9 to 49.5 | 1.6 | 7.4 | 19.0 | 31.1 | 47.6 | 24.2 |
| 49.5 to 52.1 | 1.6 | 6.7 | 18.6 | 30.5 | 47.0 | 24.0 |
| 52.1 to 54.7 | 1.2 | 5.2 | 13.1 | 23.3 | 35.1 | 17.7 |
| 54.7 to 57.3 | 1.1 | 6.1 | 13.9 | 27.9 | 41.1 | 20.6 |
| 57.3 to 59.9 | 0.1 | 0.8 | 1.9 | 3.7 | 5.1 | 2.7 |
| 59.9 to 62.5 | 0.3 | 1.8 | 5.0 | 9.0 | 12.6 | 6.2 |
| 62.5 to 65.1 | 0.0 | 0.1 | 0.2 | 0.3 | 0.6 | 0.3 |
| 65.1 to 67.7 | 0.2 | 2.0 | 5.6 | 9.5 | 14.9 | 7.5 |
| 67.7 to 70.3 | 0.4 | 2.8 | 7.3 | 12.5 | 20.2 | 9.8 |
| 70.3 to 72.9 | 0.3 | 2.9 | 7.9 | 15.0 | 21.6 | 10.8 |
| 72.9 to 75.5 | 0.2 | 1.3 | 3.7 | 6.7 | 9.2 | 4.8 |
| 75.5 to 78.1 | 0.4 | 2.2 | 6.1 | 10.2 | 17.1 | 8.1 |
| 78.1 to 80.7 | 0.6 | 3.5 | 9.7 | 17.3 | 26.8 | 12.9 |
| 80.7 to 83.4 | 0.4 | 2.1 | 5.6 | 10.0 | 15.1 | 7.2 |
| 83.4 to 86.0 | 0.4 | 2.5 | 7.1 | 12.7 | 18.7 | 8.9 |
| 86.0 to 88.6 | 0.1 | 0.2 | 0.6 | 1.1 | 1.8 | 0.8 |
| 88.6 to 91.2 | 0.2 | 1.1 | 3.1 | 5.7 | 8.0 | 3.8 |
| 91.2 to 93.8 | 0.1 | 1.1 | 2.9 | 5.2 | 7.9 | 3.7 |
| 93.8 to 96.4 | 0.0 | 0.2 | 0.6 | 1.2 | 1.4 | 0.7 |
| 96.4 to 99.0 | 0.2 | 0.8 | 1.9 | 3.8 | 5.9 | 2.4 |
| 99.0 to 101.6 | 0.0 | 0.1 | 0.4 | 0.6 | 1.3 | 0.5 |
| 101.6 to 104.2 | 0.3 | 1.3 | 3.3 | 7.0 | 10.7 | 5.0 |
| 104.2 to 106.8 | 0.3 | 1.1 | 2.8 | 5.2 | 9.1 | 3.9 |
| 106.8 to 109.4 | 0.3 | 1.4 | 3.3 | 7.1 | 10.3 | 4.8 |
| 109.4 to 112.0 | 0.6 | 1.8 | 4.6 | 8.3 | 13.0 | 6.1 |
| 112.0 to 114.6 | 0.2 | 1.1 | 2.7 | 4.3 | 6.9 | 2.8 |
| 114.6 to 117.2 | 0.2 | 0.9 | 2.4 | 4.0 | 6.3 | 2.6 |
| 117.2 to 119.8 | 0.1 | 0.8 | 2.0 | 3.2 | 5.1 | 1.7 |
| 125.0 to 127.6 | 0.1 | 0.8 | 2.0 | 3.2 | 5.0 | 2.0 |
| 127.6 to 130.2 | 0.0 | 0.0 | 0.0 | 0.0 | 0.0 | 0.0 |

These are the peaks of the mean spectrum at 20 K. A peak is a bin, 1.30 meV wide, that stands over three combined standard errors above the dip between it and any higher one. The search starts after the first bin that lies wholly above 0.1 THz, and at most the ten highest are listed.

| Energy (meV) | THz | S (fm² per meV and atom) | Standard error of S over ten batches of directions |
| --- | --- | --- | --- |
| 7.2 | 1.73 | 0.0545 | ±0.0021 |
| 15.0 | 3.62 | 0.0625 | ±0.0011 |
| 20.2 | 4.88 | 0.0759 | ±0.0010 |
| 26.7 | 6.46 | 0.0674 | ±0.0010 |
| 30.6 | 7.40 | 0.0547 | ±0.0006 |
| 38.4 | 9.29 | 0.0508 | ±0.0006 |
| 55.4 | 13.38 | 0.0303 | ±0.0008 |
| 71.0 | 17.16 | 0.0143 | ±0.0003 |
| 80.1 | 19.37 | 0.0180 | ±0.0004 |
| 85.3 | 20.63 | 0.0128 | ±0.0003 |

### Ordering F2-26

The phonons are the learned potential's, from a supercell of 2880 atoms. In each of 40 shells of Q, 0.25 1/Å thick, 100 vectors were drawn at random. The table gives S(Q, E) in thousandths of fm² per meV and atom, averaged over ranges of Q in 1/Å. Empty rows are skipped. Below the optical modes the scattering comes from few of the vectors, and is the least sure. Warming fills the low modes, but its thermal factor also weakens every one-phonon line, so the warm spectrum can lie under the cold one at high energies.

| Energy (meV) | 20 K, Q 0 to 2 | 20 K, Q 2 to 4 | 20 K, Q 4 to 6 | 20 K, Q 6 to 8 | 20 K, Q 8 to 10 | 300 K, Q 2 to 10 |
| --- | --- | --- | --- | --- | --- | --- |
| 0.0 to 2.6 | 0.1 | 3.0 | 1.9 | 0.7 | 1.9 | 15.3 |
| 2.6 to 5.2 | 0.2 | 2.3 | 6.8 | 11.3 | 12.4 | 39.5 |
| 5.2 to 7.8 | 0.6 | 10.6 | 26.3 | 46.2 | 61.8 | 94.5 |
| 7.8 to 10.4 | 0.8 | 11.9 | 27.8 | 50.4 | 67.8 | 85.7 |
| 10.4 to 13.0 | 1.0 | 13.9 | 33.2 | 62.7 | 87.6 | 93.0 |
| 13.0 to 15.6 | 1.3 | 18.1 | 45.4 | 81.5 | 115.5 | 107.8 |
| 15.6 to 18.2 | 1.2 | 15.1 | 38.5 | 69.9 | 99.8 | 83.0 |
| 18.2 to 20.9 | 1.4 | 19.2 | 50.0 | 83.7 | 124.1 | 97.3 |
| 20.9 to 23.5 | 1.6 | 19.2 | 51.1 | 87.6 | 126.6 | 93.7 |
| 23.5 to 26.1 | 1.7 | 19.2 | 49.4 | 84.3 | 127.4 | 87.2 |
| 26.1 to 28.7 | 1.6 | 15.3 | 36.8 | 66.9 | 96.7 | 64.9 |
| 28.7 to 31.3 | 1.4 | 12.6 | 33.6 | 61.9 | 89.0 | 55.8 |
| 31.3 to 33.9 | 1.3 | 13.5 | 34.2 | 64.5 | 92.7 | 55.8 |
| 33.9 to 36.5 | 1.3 | 12.0 | 31.4 | 57.1 | 82.2 | 48.4 |
| 36.5 to 39.1 | 1.4 | 12.7 | 31.8 | 61.5 | 87.4 | 50.0 |
| 39.1 to 41.7 | 1.6 | 11.9 | 29.5 | 57.6 | 81.6 | 44.7 |
| 41.7 to 44.3 | 1.7 | 10.7 | 27.8 | 50.8 | 75.7 | 38.2 |
| 44.3 to 46.9 | 1.9 | 9.8 | 25.6 | 44.7 | 67.2 | 32.9 |
| 46.9 to 49.5 | 1.8 | 8.5 | 22.1 | 35.0 | 55.9 | 27.7 |
| 49.5 to 52.1 | 1.7 | 7.2 | 18.5 | 31.5 | 48.1 | 24.0 |
| 52.1 to 54.7 | 1.2 | 5.0 | 12.9 | 23.4 | 33.7 | 17.4 |
| 54.7 to 57.4 | 0.8 | 4.7 | 10.2 | 21.0 | 30.8 | 15.5 |
| 57.4 to 60.0 | 0.0 | 0.2 | 0.4 | 0.7 | 1.5 | 0.6 |
| 60.0 to 62.6 | 0.2 | 1.4 | 3.8 | 6.6 | 10.1 | 4.7 |
| 62.6 to 65.2 | 0.2 | 0.6 | 2.0 | 3.3 | 5.0 | 2.5 |
| 65.2 to 67.8 | 0.6 | 3.1 | 8.2 | 15.4 | 22.8 | 11.1 |
| 67.8 to 70.4 | 0.4 | 3.0 | 8.1 | 13.7 | 21.7 | 10.6 |
| 70.4 to 73.0 | 0.4 | 3.3 | 9.1 | 15.8 | 23.2 | 11.7 |
| 73.0 to 75.6 | 0.4 | 2.7 | 7.4 | 12.8 | 19.8 | 9.6 |
| 75.6 to 78.2 | 0.6 | 3.3 | 9.1 | 16.0 | 23.6 | 11.6 |
| 78.2 to 80.8 | 0.4 | 2.1 | 6.0 | 10.7 | 15.7 | 7.6 |
| 80.8 to 83.4 | 0.3 | 2.0 | 5.3 | 9.8 | 15.4 | 7.2 |
| 83.4 to 86.0 | 0.2 | 0.5 | 1.6 | 2.9 | 4.2 | 2.0 |
| 86.0 to 88.6 | 0.1 | 0.7 | 2.1 | 3.6 | 5.8 | 2.7 |
| 88.6 to 91.2 | 0.1 | 1.0 | 2.6 | 5.2 | 7.5 | 3.4 |
| 91.2 to 93.9 | 0.1 | 1.3 | 3.5 | 6.1 | 9.2 | 4.2 |
| 93.9 to 96.5 | 0.2 | 0.8 | 2.2 | 4.4 | 6.2 | 2.7 |
| 96.5 to 99.1 | 0.1 | 0.3 | 0.8 | 1.4 | 2.6 | 1.0 |
| 99.1 to 101.7 | 0.1 | 0.4 | 0.9 | 2.0 | 2.9 | 1.3 |
| 101.7 to 104.3 | 0.5 | 1.9 | 4.9 | 9.0 | 15.0 | 6.7 |
| 104.3 to 106.9 | 0.0 | 0.1 | 0.4 | 0.9 | 1.4 | 0.6 |
| 106.9 to 109.5 | 0.3 | 1.4 | 3.8 | 7.0 | 10.5 | 4.9 |
| 109.5 to 112.1 | 0.4 | 1.5 | 3.3 | 6.4 | 11.3 | 4.7 |
| 112.1 to 114.7 | 0.6 | 1.8 | 5.0 | 8.6 | 12.9 | 5.6 |
| 114.7 to 117.3 | 0.1 | 0.4 | 1.1 | 1.9 | 2.7 | 1.2 |
| 117.3 to 119.9 | 0.1 | 0.8 | 1.9 | 3.1 | 4.9 | 1.7 |
| 125.1 to 127.7 | 0.1 | 0.8 | 2.0 | 3.2 | 4.9 | 1.9 |
| 127.7 to 130.4 | 0.0 | 0.0 | 0.0 | 0.0 | 0.1 | 0.0 |

These are the peaks of the mean spectrum at 20 K. A peak is a bin, 1.30 meV wide, that stands over three combined standard errors above the dip between it and any higher one. The search starts after the first bin that lies wholly above 0.1 THz, and at most the ten highest are listed.

| Energy (meV) | THz | S (fm² per meV and atom) | Standard error of S over ten batches of directions |
| --- | --- | --- | --- |
| 7.2 | 1.73 | 0.0546 | ±0.0012 |
| 15.0 | 3.62 | 0.0654 | ±0.0011 |
| 20.2 | 4.89 | 0.0797 | ±0.0010 |
| 31.9 | 7.72 | 0.0525 | ±0.0006 |
| 39.8 | 9.61 | 0.0495 | ±0.0008 |
| 43.7 | 10.56 | 0.0447 | ±0.0005 |
| 51.5 | 12.45 | 0.0296 | ±0.0005 |
| 54.1 | 13.08 | 0.0246 | ±0.0004 |
| 65.8 | 15.92 | 0.0154 | ±0.0002 |
| 71.0 | 17.18 | 0.0137 | ±0.0003 |

### Limits

As a test, six supercells were drawn from the harmonic phonons' own distribution of displacements, with zero-point motion. This is the rms force that the harmonic constants miss in them, as a share of the whole, at the first of 100, 300 and 600 K where it passes 40%. The test's supercell is smaller than the phonons', and has harmonic constants of its own. A large share need not shift an element's mean frequency much.

| T (K) | All atoms of ordering F2-1 | O | K | V | Nb | Sb | Ta |
| --- | --- | --- | --- | --- | --- | --- | --- |
| 600 | 32% | 32% | 35% | 31% | 41% | 25% | 26% |

The bars cover the sampling alone. Incoherent scattering, absorption, scattering by several phonons and the modes' widths are left out, as is which Q and E an instrument can reach. With the force constants interpolated between the supercell's own wave vectors, ordering F2-1 has imaginary modes down to 0.07i THz, which are left out of any sum that meets them. At q = (0, 0, 1/8) in the conventional cell's reciprocal axes, interpolation gives 0.07i THz, and a supercell that holds that wave vector gives 0.24 THz. So that mode is an artefact of the interpolation. With the force constants interpolated between the supercell's own wave vectors, ordering F2-8 has imaginary modes down to 0.17i THz, which are left out of any sum that meets them. At q = (−1/27, 1/27, −1/9) in the conventional cell's reciprocal axes, interpolation gives 0.17i THz, and a supercell that holds that wave vector gives 0.43 THz. So that mode is an artefact of the interpolation. With the force constants interpolated between the supercell's own wave vectors, ordering F2-26 has imaginary modes down to 0.19i THz, which are left out of any sum that meets them. At q = (1/29, −1/29, −4/29) in the conventional cell's reciprocal axes, interpolation gives 0.19i THz, and a supercell that holds that wave vector gives 0.44 THz. So that mode is an artefact of the interpolation. For Nb in ordering F2-1 41% of the rms force isn't harmonic at 600 K, so that element's motion is rough from there. No separate long-range electric term is added to the phonons, so the splitting of longitudinal from transverse optical modes is missing at Γ and rough near it.

## Powder patterns and thermal motion of polymorph F2

DFT here is VASP in r²SCAN+rVV10.

The phonons here are calculated in the learned interatomic potential that was used for the structure search.

A powder pattern is how a laboratory would recognise the phase. The lines' places follow from the cell by Bragg's law, λ = 2d sin θ, and their strengths from the structure factor F = Σ f·exp(−2π² g·U·g)·exp(2πi g·r), summed over the atoms. Here g is the reciprocal vector of length 1/d, r an atom's place, U its tensor of mean square displacements, and f its scattering strength. For X-rays f starts at the atomic number and falls with sin θ/λ, and for neutrons it's a fixed length, which doesn't grow with the atomic number. Both come from standard tables for neutral, natural atoms. The wavelength is set to λ = 1.5406 Å (copper Kα₁) throughout.

Polymorph F2 is an ensemble of orderings. Patterns were simulated for ordering F2-1 (P1, 40 atoms), ordering F2-8 (P1, 40 atoms) and ordering F2-26 (P1, 40 atoms), which stand for 55%, 30% and 12% of its weight at 300 K, each for itself and for any uncalculated orderings that are assigned to it. The drawn pattern is their sum with those weights. Each is a periodic ordering, so disorder within a crystal isn't included.

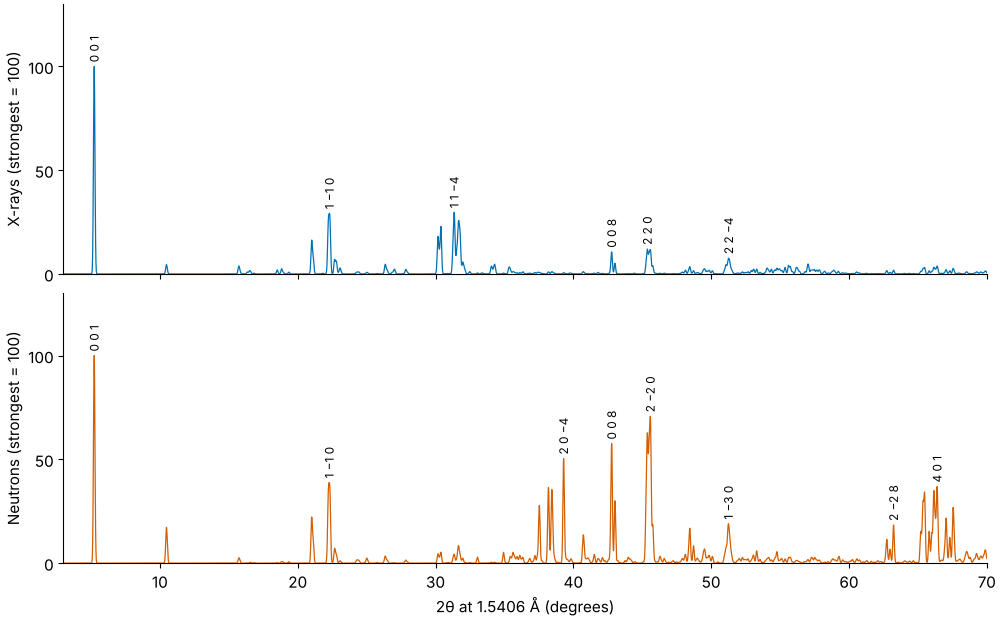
The calculated powder pattern of ordering F2-1, ordering F2-8 and ordering F2-26, added by their weights as separate crystallites, for X-rays (top) and neutrons (bottom). Lines are given a full width of 0.12°, and some strong peaks are labelled, in the conventional cell of ordering F2-1, by the reflection that adds the most at their top.

### Ordering F2-1

DFT's static cell, in P1, has a = 5.616, b = 5.631 and c = 16.835 Å, with α = 89.7°, β = 87.2° and γ = 89.8°. The thermal strain comes from the learned potential's phonons in twelve strained cells. To first order it is the elastic compliance times Σ E·γ/V, where E is a mode's energy with its zero-point part, γ its Grüneisen tensor and V the volume. At 300 K that gives 0.29%, 0.27% and 0.47% along a, b and c. The cell then has a = 5.633, b = 5.647 and c = 16.914 Å, with α = 89.7°, β = 87.2° and γ = 89.7°, which is 1.0% larger in volume. The fractional coordinates are left as DFT's.

#### Thermal motion

An atom of mass m has U = Σ E·e·e*/(m·ω²), averaged over the mesh's wave vectors and summed over the branches, where E is a mode's energy with its zero-point part and e the atom's part of its eigenvector. These come from the learned potential's harmonic phonons, on a mesh of 10×10×4. A finite mesh misses a little of the longest waves' motion. At 300 K the distinct sites have the following, in Å², with B = 8π²U for the mean.

| Element and Wyckoff letter | x | y | z | Least U | Middle | Greatest | Mean U | B |
| --- | --- | --- | --- | --- | --- | --- | --- | --- |
| O a | 0.2594 | 0.2565 | 0.9962 | 0.0029 | 0.0071 | 0.0077 | 0.0059 | 0.47 |
| O a | 0.2215 | 0.2507 | 0.2329 | 0.0034 | 0.0088 | 0.0089 | 0.0070 | 0.55 |
| O a | 0.0899 | 0.9715 | 0.6220 | 0.0066 | 0.0133 | 0.0151 | 0.0117 | 0.92 |
| O a | 0.3120 | 0.2710 | 0.7639 | 0.0032 | 0.0072 | 0.0091 | 0.0065 | 0.51 |
| O a | 0.5331 | 0.0121 | 0.8793 | 0.0034 | 0.0071 | 0.0074 | 0.0060 | 0.47 |
| O a | 0.4925 | 0.9984 | 0.1145 | 0.0035 | 0.0080 | 0.0080 | 0.0065 | 0.51 |
| O a | 0.4544 | 0.0113 | 0.3486 | 0.0043 | 0.0107 | 0.0108 | 0.0086 | 0.68 |
| O a | 0.6045 | 0.0428 | 0.6447 | 0.0043 | 0.0051 | 0.0111 | 0.0069 | 0.54 |
| O a | 0.2600 | 0.7542 | 0.9938 | 0.0030 | 0.0070 | 0.0077 | 0.0059 | 0.46 |
| O a | 0.2227 | 0.7440 | 0.2375 | 0.0035 | 0.0082 | 0.0086 | 0.0068 | 0.53 |
| O a | 0.2430 | 0.5737 | 0.4870 | 0.0071 | 0.0091 | 0.0387 | 0.0183 | 1.45 |
| O a | 0.2881 | 0.7645 | 0.7575 | 0.0031 | 0.0075 | 0.0081 | 0.0063 | 0.49 |
| O a | 0.7625 | 0.7548 | 0.9955 | 0.0029 | 0.0071 | 0.0075 | 0.0058 | 0.46 |
| O a | 0.7284 | 0.7439 | 0.2374 | 0.0035 | 0.0076 | 0.0086 | 0.0066 | 0.52 |
| O a | 0.7855 | 0.7459 | 0.4860 | 0.0071 | 0.0141 | 0.0355 | 0.0189 | 1.49 |
| O a | 0.7752 | 0.7400 | 0.7623 | 0.0032 | 0.0074 | 0.0098 | 0.0068 | 0.54 |
| O a | 0.0235 | 0.5021 | 0.8771 | 0.0033 | 0.0074 | 0.0079 | 0.0062 | 0.49 |
| O a | 0.9949 | 0.5085 | 0.1146 | 0.0035 | 0.0071 | 0.0073 | 0.0060 | 0.47 |
| O a | 0.9625 | 0.4760 | 0.3619 | 0.0053 | 0.0094 | 0.0104 | 0.0084 | 0.66 |
| O a | 0.0389 | 0.4586 | 0.6454 | 0.0042 | 0.0050 | 0.0133 | 0.0075 | 0.59 |
| O a | 0.7618 | 0.2574 | 0.9972 | 0.0029 | 0.0070 | 0.0075 | 0.0058 | 0.46 |
| O a | 0.7309 | 0.2505 | 0.2342 | 0.0035 | 0.0082 | 0.0088 | 0.0068 | 0.54 |
| O a | 0.8515 | 0.2634 | 0.5218 | 0.0049 | 0.0082 | 0.0273 | 0.0135 | 1.06 |
| O a | 0.8214 | 0.2302 | 0.7505 | 0.0033 | 0.0062 | 0.0085 | 0.0060 | 0.47 |
| K a | 0.0242 | 0.0065 | 0.8783 | 0.0064 | 0.0068 | 0.0075 | 0.0069 | 0.55 |
| K a | 0.9938 | 0.0061 | 0.1165 | 0.0067 | 0.0072 | 0.0074 | 0.0071 | 0.56 |
| K a | 0.9518 | 0.0003 | 0.3569 | 0.0082 | 0.0099 | 0.0118 | 0.0100 | 0.79 |
| K a | 0.4072 | 0.0391 | 0.5026 | 0.0080 | 0.0143 | 0.0198 | 0.0140 | 1.11 |
| K a | 0.5264 | 0.5067 | 0.8800 | 0.0062 | 0.0068 | 0.0072 | 0.0067 | 0.53 |
| K a | 0.4947 | 0.5063 | 0.1165 | 0.0066 | 0.0072 | 0.0076 | 0.0071 | 0.56 |
| K a | 0.4720 | 0.5150 | 0.3534 | 0.0070 | 0.0092 | 0.0118 | 0.0093 | 0.74 |
| K a | 0.5004 | 0.5810 | 0.6170 | 0.0089 | 0.0130 | 0.0171 | 0.0130 | 1.03 |
| V a | 0.8922 | 0.1749 | 0.6263 | 0.0038 | 0.0044 | 0.0059 | 0.0047 | 0.37 |
| V a | 0.9630 | 0.5185 | 0.4654 | 0.0038 | 0.0058 | 0.0073 | 0.0056 | 0.44 |
| Nb a | 0.4777 | 0.0165 | 0.2407 | 0.0032 | 0.0036 | 0.0037 | 0.0035 | 0.28 |
| Nb a | 0.9809 | 0.5114 | 0.2303 | 0.0029 | 0.0032 | 0.0039 | 0.0033 | 0.26 |
| Sb a | 0.5104 | 0.0056 | 0.9993 | 0.0022 | 0.0023 | 0.0025 | 0.0023 | 0.18 |
| Sb a | 0.0414 | 0.5114 | 0.7605 | 0.0026 | 0.0027 | 0.0030 | 0.0028 | 0.22 |
| Ta a | 0.5319 | 0.0050 | 0.7633 | 0.0026 | 0.0027 | 0.0031 | 0.0028 | 0.22 |
| Ta a | 0.0104 | 0.5057 | 0.9956 | 0.0023 | 0.0024 | 0.0034 | 0.0027 | 0.21 |

| T (K) | Mean U of O | Mean U of K | Mean U of V | Mean U of Nb | Mean U of Sb | Mean U of Ta |
| --- | --- | --- | --- | --- | --- | --- |
| 0 | 0.0034 | 0.0028 | 0.0015 | 0.0010 | 0.0007 | 0.0007 |
| 100 | 0.0042 | 0.0039 | 0.0022 | 0.0015 | 0.0011 | 0.0011 |
| 200 | 0.0060 | 0.0065 | 0.0036 | 0.0024 | 0.0018 | 0.0019 |
| 300 | 0.0081 | 0.0093 | 0.0052 | 0.0034 | 0.0025 | 0.0027 |
| 400 | 0.0104 | 0.0122 | 0.0067 | 0.0045 | 0.0033 | 0.0036 |
| 600 | 0.0151 | 0.0180 | 0.0099 | 0.0066 | 0.0049 | 0.0054 |
| 900 | 0.0222 | 0.0269 | 0.0148 | 0.0099 | 0.0073 | 0.0080 |

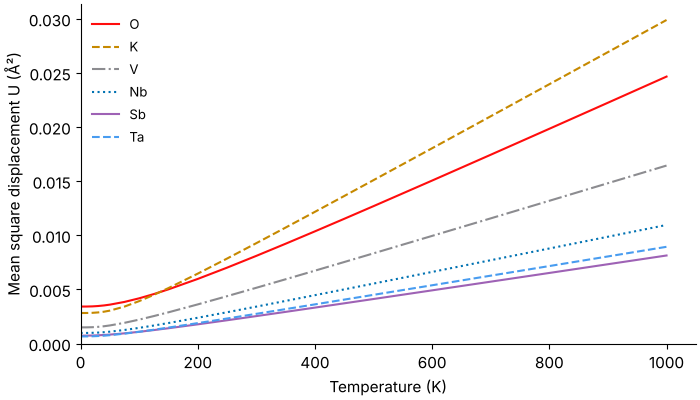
The harmonic mean square displacement along one direction in ordering F2-1, averaged over directions and over each element's atoms. What remains at 0 K is zero-point motion.

#### The strongest X-ray line, worked through

For 0 0 1, d = 16.8945 Å, so 2θ = 5.23° and sin θ/λ = 0.0296 per Å. Each element's sum is over its atoms in the calculated cell of 40, and holds their phases and thermal factors.

| Element | f (electrons) | Sum, real part | Imaginary part |
| --- | --- | --- | --- |
| O | 7.93 | 1.367 | −0.849 |
| K | 18.69 | −0.030 | 0.851 |
| V | 22.71 | −1.677 | −0.497 |
| Nb | 40.61 | 0.182 | 1.990 |
| Sb | 50.61 | 1.066 | −1.002 |
| Ta | 72.52 | 1.083 | −1.024 |

Adding f times each sum gives |F| = 121.2 electrons. The line's strength is |F|² times the number of equivalent reflections, 2, times the Lorentz and polarisation factor (1 + cos²2θ)/(sin²θ·cos θ) = 959.1. Neutrons have the same form without the factor 1 + cos²2θ.

#### Lines

From 2θ = 3.1° to 70°, 164 distinct reflections reach 1% of the strongest for X-rays or for neutrons. These are the 150 strongest. Reflections that overlap are listed apart.

| h k l | d (Å) | 2θ (°) | Equivalents | X-ray F (electrons) | X-ray strength (strongest = 100) | Neutron F (fm) | Neutron strength (strongest = 100) |
| --- | --- | --- | --- | --- | --- | --- | --- |
| 0 0 1 | 16.8945 | 5.23 | 2 | 121.2 | 100.0 | 23.2 | 100.0 |
| 0 0 2 | 8.4473 | 10.46 | 2 | 52.7 | 4.7 | 20.0 | 18.6 |
| 0 0 3 | 5.6315 | 15.72 | 2 | 66.6 | 3.3 | 11.2 | 2.6 |
| 1 0 2 | 4.7899 | 18.51 | 2 | 62.0 | 2.0 | 4.8 | 0.3 |
| 0 1 2 | 4.7068 | 18.84 | 2 | 71.7 | 2.6 | 7.5 | 0.8 |
| 0 0 4 | 4.2236 | 21.02 | 2 | 230.9 | 21.7 | 50.6 | 30.3 |
| 1 1 0 | 3.9947 | 22.24 | 2 | 244.3 | 21.5 | 53.3 | 30.1 |
| 1 −1 0 | 3.9762 | 22.34 | 2 | 269.3 | 25.9 | 57.4 | 34.6 |
| 1 1 1 | 3.9211 | 22.66 | 2 | 120.2 | 5.0 | 24.2 | 6.0 |
| 1 −1 1 | 3.8965 | 22.80 | 2 | 147.0 | 7.4 | 22.4 | 5.0 |
| 1 1 −1 | 3.8547 | 23.05 | 2 | 95.5 | 3.1 | 11.2 | 1.2 |
| 1 1 2 | 3.6657 | 24.26 | 2 | 52.3 | 0.8 | 13.1 | 1.5 |
| 1 −1 2 | 3.6397 | 24.44 | 2 | 62.0 | 1.1 | 14.0 | 1.7 |
| 1 1 −2 | 3.5591 | 25.00 | 2 | 55.3 | 0.9 | 16.3 | 2.2 |
| 0 0 5 | 3.3789 | 26.36 | 2 | 154.0 | 6.0 | 24.3 | 4.5 |
| 1 −1 3 | 3.2949 | 27.04 | 2 | 83.6 | 1.7 | 3.1 | 0.1 |
| 1 1 −3 | 3.2011 | 27.85 | 2 | 89.2 | 1.8 | 11.3 | 0.9 |
| 1 1 4 | 2.9591 | 30.18 | 2 | 356.3 | 24.1 | 32.2 | 6.1 |
| 1 −1 4 | 2.9393 | 30.39 | 2 | 327.3 | 20.0 | 28.4 | 4.7 |
| −1 1 4 | 2.8528 | 31.33 | 2 | 349.3 | 21.3 | 25.4 | 3.6 |
| 1 1 −4 | 2.8485 | 31.38 | 2 | 368.9 | 23.7 | 23.5 | 3.0 |
| 0 2 0 | 2.8232 | 31.67 | 2 | 364.4 | 22.7 | 39.3 | 8.4 |
| 2 0 0 | 2.8130 | 31.79 | 2 | 345.8 | 20.3 | 28.4 | 4.3 |
| 2 0 1 | 2.7966 | 31.98 | 2 | 170.1 | 4.8 | 22.1 | 2.6 |
| 0 2 1 | 2.7872 | 32.09 | 2 | 114.8 | 2.2 | 3.8 | 0.1 |
| 0 2 −1 | 2.7820 | 32.15 | 2 | 85.5 | 1.2 | 6.9 | 0.3 |
| 2 0 −1 | 2.7535 | 32.49 | 2 | 90.9 | 1.3 | 7.1 | 0.3 |
| 2 0 2 | 2.7082 | 33.05 | 2 | 56.7 | 0.5 | 23.7 | 2.8 |
| 1 1 5 | 2.6297 | 34.07 | 2 | 184.8 | 5.0 | 6.9 | 0.2 |
| 1 −1 5 | 2.6136 | 34.28 | 2 | 186.0 | 5.0 | 10.1 | 0.5 |
| 2 0 3 | 2.5663 | 34.93 | 2 | 47.8 | 0.3 | 31.4 | 4.4 |
| −1 1 5 | 2.5376 | 35.34 | 2 | 143.3 | 2.8 | 4.1 | 0.1 |
| 1 1 −5 | 2.5326 | 35.41 | 2 | 120.9 | 2.0 | 20.3 | 1.8 |
| 0 1 6 | 2.5256 | 35.52 | 2 | 38.9 | 0.2 | 17.2 | 1.3 |
| 1 −2 0 | 2.5186 | 35.62 | 2 | 34.9 | 0.2 | 29.2 | 3.7 |
| 1 −2 1 | 2.4971 | 35.94 | 2 | 28.9 | 0.1 | 21.7 | 2.0 |
| −1 2 1 | 2.4852 | 36.11 | 2 | 75.9 | 0.7 | 31.6 | 4.2 |
| 2 1 −1 | 2.4784 | 36.22 | 2 | 41.7 | 0.2 | 18.9 | 1.5 |
| 2 0 −3 | 2.4695 | 36.35 | 2 | 76.0 | 0.7 | 20.9 | 1.8 |
| 1 2 2 | 2.4399 | 36.81 | 2 | 28.9 | 0.1 | 22.4 | 2.0 |
| 0 0 7 | 2.4135 | 37.22 | 2 | 78.6 | 0.7 | 33.9 | 4.6 |
| 1 2 −2 | 2.4043 | 37.37 | 2 | 43.1 | 0.2 | 18.6 | 1.4 |
| −1 2 2 | 2.4029 | 37.40 | 2 | 78.4 | 0.7 | 21.4 | 1.8 |
| 2 0 4 | 2.3949 | 37.52 | 2 | 72.2 | 0.6 | 82.8 | 27.1 |
| −2 1 2 | 2.3827 | 37.72 | 2 | 43.6 | 0.2 | 17.7 | 1.2 |
| 0 2 4 | 2.3534 | 38.21 | 2 | 97.8 | 1.1 | 99.2 | 37.6 |
| 0 2 −4 | 2.3410 | 38.42 | 2 | 89.5 | 0.9 | 102.3 | 39.6 |
| 1 2 3 | 2.3297 | 38.62 | 2 | 32.8 | 0.1 | 22.1 | 1.8 |
| 2 0 −4 | 2.2910 | 39.29 | 2 | 71.9 | 0.6 | 115.1 | 48.2 |
| 1 2 −3 | 2.2836 | 39.43 | 2 | 29.0 | 0.1 | 31.8 | 3.7 |
| −2 1 3 | 2.2613 | 39.83 | 2 | 37.8 | 0.1 | 20.0 | 1.4 |
| 2 0 5 | 2.2148 | 40.71 | 2 | 103.2 | 1.0 | 64.6 | 14.2 |
| 2 1 4 | 2.2105 | 40.79 | 2 | 44.9 | 0.2 | 26.9 | 2.5 |
| 2 −1 4 | 2.1991 | 41.01 | 2 | 24.3 | 0.1 | 22.4 | 1.7 |
| 1 2 4 | 2.1952 | 41.09 | 2 | 21.1 | 0.0 | 26.4 | 2.3 |
| 0 2 5 | 2.1726 | 41.53 | 2 | 57.6 | 0.3 | 37.6 | 4.6 |
| 0 2 −5 | 2.1604 | 41.78 | 2 | 104.6 | 1.0 | 29.6 | 2.9 |
| 1 2 −4 | 2.1441 | 42.11 | 2 | 59.2 | 0.3 | 34.3 | 3.8 |
| 2 1 −4 | 2.1234 | 42.54 | 2 | 31.2 | 0.1 | 20.2 | 1.3 |
| 0 0 8 | 2.1118 | 42.79 | 2 | 409.3 | 14.8 | 166.0 | 86.1 |
| 1 1 7 | 2.1015 | 43.00 | 2 | 15.7 | 0.0 | 23.1 | 1.6 |
| 1 −1 7 | 2.0911 | 43.23 | 2 | 29.9 | 0.1 | 20.5 | 1.3 |
| 2 1 5 | 2.0671 | 43.76 | 2 | 35.1 | 0.1 | 24.0 | 1.7 |
| 2 −1 5 | 2.0567 | 43.99 | 2 | 34.8 | 0.1 | 28.6 | 2.4 |
| 1 2 5 | 2.0506 | 44.13 | 2 | 31.3 | 0.1 | 29.9 | 2.6 |
| −1 2 5 | 2.0037 | 45.22 | 2 | 25.6 | 0.1 | 21.7 | 1.3 |
| 1 2 −5 | 1.9987 | 45.34 | 2 | 46.7 | 0.2 | 23.7 | 1.6 |
| 2 2 0 | 1.9973 | 45.37 | 2 | 432.0 | 14.4 | 163.3 | 75.2 |
| 2 2 1 | 1.9924 | 45.49 | 2 | 227.1 | 4.0 | 96.9 | 26.4 |
| 2 −2 0 | 1.9881 | 45.59 | 2 | 392.5 | 11.8 | 164.3 | 75.5 |
| 2 −2 1 | 1.9813 | 45.76 | 2 | 248.0 | 4.7 | 94.7 | 24.9 |
| 2 2 2 | 1.9606 | 46.27 | 2 | 69.3 | 0.4 | 35.3 | 3.4 |
| 2 −2 2 | 1.9482 | 46.58 | 2 | 74.6 | 0.4 | 33.9 | 3.1 |
| 1 1 8 | 1.8971 | 47.91 | 2 | 143.6 | 1.4 | 36.9 | 3.5 |
| 1 −1 8 | 1.8886 | 48.14 | 2 | 162.1 | 1.8 | 38.5 | 3.8 |
| 0 0 9 | 1.8772 | 48.45 | 2 | 264.9 | 4.7 | 100.0 | 25.2 |
| 2 2 −3 | 1.8602 | 48.92 | 2 | 77.9 | 0.4 | 24.2 | 1.5 |
| −2 2 3 | 1.8573 | 49.01 | 2 | 96.7 | 0.6 | 29.7 | 2.2 |
| −1 1 8 | 1.8424 | 49.43 | 2 | 190.8 | 2.3 | 50.2 | 6.1 |
| 1 1 −8 | 1.8382 | 49.55 | 2 | 168.1 | 1.8 | 42.6 | 4.4 |
| 2 2 4 | 1.8328 | 49.70 | 2 | 165.1 | 1.7 | 37.5 | 3.4 |
| 2 −2 4 | 1.8199 | 50.08 | 2 | 184.1 | 2.1 | 44.0 | 4.6 |
| 1 3 0 | 1.7874 | 51.06 | 2 | 225.5 | 3.0 | 46.5 | 5.0 |
| 1 −3 0 | 1.7824 | 51.21 | 2 | 228.5 | 3.1 | 62.0 | 8.8 |
| 3 1 0 | 1.7822 | 51.22 | 2 | 174.4 | 1.8 | 37.3 | 3.2 |
| 1 3 1 | 1.7814 | 51.24 | 2 | 82.0 | 0.4 | 28.4 | 1.9 |
| 3 1 1 | 1.7812 | 51.25 | 2 | 166.5 | 1.6 | 48.9 | 5.5 |
| 2 2 −4 | 1.7796 | 51.30 | 2 | 194.2 | 2.2 | 45.3 | 4.7 |
| −2 2 4 | 1.7784 | 51.33 | 2 | 206.8 | 2.5 | 39.0 | 3.5 |
| 3 −1 0 | 1.7773 | 51.37 | 2 | 197.1 | 2.3 | 48.7 | 5.4 |
| 3 −1 1 | 1.7756 | 51.42 | 2 | 150.2 | 1.3 | 40.5 | 3.8 |
| 2 2 5 | 1.7489 | 52.27 | 2 | 154.6 | 1.3 | 40.3 | 3.6 |
| 2 −2 5 | 1.7363 | 52.67 | 2 | 162.4 | 1.5 | 36.6 | 2.9 |
| 2 0 8 | 1.7292 | 52.91 | 2 | 191.8 | 2.0 | 14.2 | 0.4 |
| 1 1 9 | 1.7245 | 53.06 | 2 | 183.1 | 1.8 | 48.4 | 5.1 |
| 1 −1 9 | 1.7174 | 53.30 | 2 | 201.6 | 2.2 | 50.8 | 5.6 |
| 0 2 8 | 1.6957 | 54.03 | 2 | 248.3 | 3.2 | 35.4 | 2.6 |
| −2 2 5 | 1.6915 | 54.18 | 2 | 100.1 | 0.5 | 28.4 | 1.7 |
| 2 2 −5 | 1.6914 | 54.19 | 2 | 116.4 | 0.7 | 25.9 | 1.4 |
| 0 2 −8 | 1.6864 | 54.36 | 2 | 236.3 | 2.9 | 28.5 | 1.7 |
| −1 1 9 | 1.6782 | 54.64 | 2 | 135.4 | 0.9 | 35.3 | 2.6 |
| 1 1 −9 | 1.6745 | 54.78 | 2 | 172.7 | 1.5 | 49.0 | 4.9 |
| 3 1 4 | 1.6707 | 54.91 | 2 | 224.2 | 2.5 | 21.9 | 1.0 |
| 3 −1 4 | 1.6644 | 55.14 | 2 | 198.1 | 1.9 | 30.4 | 1.9 |
| 1 3 4 | 1.6584 | 55.35 | 2 | 260.2 | 3.3 | 30.9 | 1.9 |
| 2 0 −8 | 1.6512 | 55.62 | 2 | 273.6 | 3.6 | 28.6 | 1.6 |
| 1 −3 4 | 1.6480 | 55.73 | 2 | 244.5 | 2.9 | 33.9 | 2.3 |
| −1 3 4 | 1.6364 | 56.16 | 2 | 273.4 | 3.6 | 27.2 | 1.5 |
| 1 3 −4 | 1.6340 | 56.25 | 2 | 274.3 | 3.6 | 27.9 | 1.5 |
| 3 1 −4 | 1.6148 | 56.98 | 2 | 282.9 | 3.7 | 23.8 | 1.1 |
| −3 1 4 | 1.6131 | 57.05 | 2 | 259.8 | 3.1 | 25.6 | 1.3 |
| 3 1 5 | 1.6082 | 57.24 | 2 | 219.9 | 2.2 | 26.4 | 1.3 |
| −1 2 8 | 1.6053 | 57.35 | 2 | 79.1 | 0.3 | 30.4 | 1.8 |
| 3 −1 5 | 1.6021 | 57.48 | 2 | 238.6 | 2.6 | 14.8 | 0.4 |
| −2 2 6 | 1.6016 | 57.49 | 2 | 54.5 | 0.1 | 31.7 | 1.9 |
| 2 2 −6 | 1.6005 | 57.54 | 2 | 62.7 | 0.2 | 32.5 | 2.0 |
| 2 0 9 | 1.5972 | 57.67 | 2 | 237.1 | 2.5 | 32.3 | 2.0 |
| 1 3 5 | 1.5937 | 57.81 | 2 | 182.2 | 1.5 | 17.9 | 0.6 |
| 1 −3 5 | 1.5829 | 58.24 | 2 | 192.5 | 1.6 | 16.2 | 0.5 |
| 2 2 7 | 1.5684 | 58.83 | 2 | 78.8 | 0.3 | 35.2 | 2.3 |
| 0 2 9 | 1.5673 | 58.88 | 2 | 205.4 | 1.8 | 14.4 | 0.4 |
| 0 2 −9 | 1.5591 | 59.22 | 2 | 194.8 | 1.6 | 23.7 | 1.0 |
| 2 −2 7 | 1.5575 | 59.28 | 2 | 47.2 | 0.1 | 37.9 | 2.6 |
| 1 1 −10 | 1.5351 | 60.24 | 2 | 65.7 | 0.2 | 26.3 | 1.2 |
| 2 2 −7 | 1.5107 | 61.31 | 2 | 68.1 | 0.2 | 26.4 | 1.2 |
| 2 2 8 | 1.4796 | 62.75 | 2 | 242.2 | 2.2 | 101.4 | 17.2 |
| 2 −2 8 | 1.4697 | 63.22 | 2 | 204.5 | 1.5 | 102.2 | 17.3 |
| 1 1 11 | 1.4522 | 64.07 | 2 | 70.3 | 0.2 | 27.7 | 1.2 |
| −2 2 8 | 1.4264 | 65.37 | 2 | 322.7 | 3.5 | 164.6 | 42.7 |
| 2 2 −8 | 1.4242 | 65.48 | 2 | 345.8 | 4.0 | 169.2 | 45.1 |
| 0 4 0 | 1.4116 | 66.14 | 2 | 342.0 | 3.9 | 170.5 | 45.1 |
| 0 0 12 | 1.4079 | 66.34 | 2 | 112.1 | 0.4 | 39.8 | 2.5 |
| 0 4 1 | 1.4074 | 66.37 | 2 | 103.3 | 0.4 | 41.7 | 2.7 |
| 4 0 1 | 1.4072 | 66.37 | 2 | 273.8 | 2.5 | 136.0 | 28.6 |
| 4 0 0 | 1.4065 | 66.41 | 2 | 259.8 | 2.2 | 119.7 | 22.1 |
| 0 4 −1 | 1.4060 | 66.44 | 2 | 119.2 | 0.5 | 39.4 | 2.4 |
| 2 2 9 | 1.3947 | 67.05 | 2 | 299.0 | 2.9 | 147.9 | 33.3 |
| 0 4 −2 | 1.3910 | 67.25 | 2 | 58.8 | 0.1 | 28.2 | 1.2 |
| 2 −2 9 | 1.3857 | 67.54 | 2 | 314.8 | 3.1 | 147.5 | 32.8 |
| 1 3 8 | 1.3785 | 67.95 | 2 | 149.3 | 0.7 | 29.5 | 1.3 |
| 1 4 0 | 1.3707 | 68.39 | 2 | 31.8 | 0.0 | 31.1 | 1.4 |
| 1 −3 8 | 1.3687 | 68.50 | 2 | 147.9 | 0.7 | 44.9 | 3.0 |
| 4 1 0 | 1.3663 | 68.64 | 2 | 41.7 | 0.1 | 32.5 | 1.6 |
| 4 −1 1 | 1.3638 | 68.78 | 2 | 49.2 | 0.1 | 30.0 | 1.3 |
| −1 3 8 | 1.3556 | 69.26 | 2 | 175.0 | 0.9 | 51.5 | 3.9 |
| 4 0 4 | 1.3541 | 69.34 | 2 | 129.8 | 0.5 | 38.2 | 2.1 |
| 1 3 −8 | 1.3506 | 69.55 | 2 | 172.8 | 0.9 | 45.8 | 3.0 |
| 4 0 −3 | 1.3494 | 69.62 | 2 | 114.2 | 0.4 | 30.5 | 1.3 |
| −2 2 9 | 1.3450 | 69.88 | 2 | 168.6 | 0.8 | 66.2 | 6.3 |
| 1 1 12 | 1.3440 | 69.94 | 2 | 168.4 | 0.8 | 35.8 | 1.8 |

### Ordering F2-8

DFT's static cell, in P1, has a = 5.623, b = 5.638 and c = 16.756 Å, with α = 90.4°, β = 92.7° and γ = 90.3°. The thermal strain comes from the learned potential's phonons in twelve strained cells. To first order it is the elastic compliance times Σ E·γ/V, where E is a mode's energy with its zero-point part, γ its Grüneisen tensor and V the volume. At 300 K that gives 0.34%, 0.34% and 0.42% along a, b and c. The cell then has a = 5.643, b = 5.657 and c = 16.826 Å, with α = 90.5°, β = 92.7° and γ = 90.2°, which is 1.1% larger in volume. The fractional coordinates are left as DFT's.

#### Thermal motion

An atom of mass m has U = Σ E·e·e*/(m·ω²), averaged over the mesh's wave vectors and summed over the branches, where E is a mode's energy with its zero-point part and e the atom's part of its eigenvector. These come from the learned potential's harmonic phonons, on a mesh of 10×10×4. A finite mesh misses a little of the longest waves' motion. At 300 K the distinct sites have the following, in Å², with B = 8π²U for the mean.

| Element and Wyckoff letter | x | y | z | Least U | Middle | Greatest | Mean U | B |
| --- | --- | --- | --- | --- | --- | --- | --- | --- |
| O a | 0.7409 | 0.7427 | 0.9953 | 0.0030 | 0.0069 | 0.0075 | 0.0058 | 0.46 |
| O a | 0.7759 | 0.7469 | 0.2333 | 0.0031 | 0.0076 | 0.0087 | 0.0065 | 0.51 |
| O a | 0.9059 | 0.0315 | 0.6227 | 0.0066 | 0.0129 | 0.0159 | 0.0118 | 0.93 |
| O a | 0.6794 | 0.7211 | 0.7626 | 0.0036 | 0.0081 | 0.0103 | 0.0073 | 0.58 |
| O a | 0.4638 | 0.9885 | 0.8781 | 0.0034 | 0.0073 | 0.0076 | 0.0061 | 0.48 |
| O a | 0.5081 | 0.0020 | 0.1142 | 0.0034 | 0.0078 | 0.0078 | 0.0063 | 0.50 |
| O a | 0.5436 | 0.9876 | 0.3492 | 0.0040 | 0.0102 | 0.0103 | 0.0082 | 0.65 |
| O a | 0.3957 | 0.9563 | 0.6430 | 0.0042 | 0.0053 | 0.0122 | 0.0072 | 0.57 |
| O a | 0.7406 | 0.2450 | 0.9926 | 0.0029 | 0.0070 | 0.0077 | 0.0058 | 0.46 |
| O a | 0.7761 | 0.2540 | 0.2388 | 0.0030 | 0.0076 | 0.0091 | 0.0066 | 0.52 |
| O a | 0.7626 | 0.4248 | 0.4872 | 0.0067 | 0.0092 | 0.0389 | 0.0183 | 1.44 |
| O a | 0.7129 | 0.2300 | 0.7567 | 0.0034 | 0.0082 | 0.0084 | 0.0067 | 0.53 |
| O a | 0.2374 | 0.2448 | 0.9952 | 0.0030 | 0.0069 | 0.0073 | 0.0057 | 0.45 |
| O a | 0.2690 | 0.2526 | 0.2388 | 0.0033 | 0.0071 | 0.0086 | 0.0063 | 0.50 |
| O a | 0.2211 | 0.2667 | 0.4860 | 0.0070 | 0.0140 | 0.0363 | 0.0191 | 1.51 |
| O a | 0.2258 | 0.2671 | 0.7594 | 0.0038 | 0.0078 | 0.0104 | 0.0073 | 0.58 |
| O a | 0.9797 | 0.4993 | 0.8762 | 0.0036 | 0.0073 | 0.0075 | 0.0061 | 0.49 |
| O a | 0.0046 | 0.4917 | 0.1154 | 0.0032 | 0.0073 | 0.0074 | 0.0060 | 0.47 |
| O a | 0.0382 | 0.5296 | 0.3595 | 0.0043 | 0.0093 | 0.0104 | 0.0080 | 0.63 |
| O a | 0.9589 | 0.5479 | 0.6451 | 0.0046 | 0.0053 | 0.0164 | 0.0087 | 0.69 |
| O a | 0.2390 | 0.7422 | 0.9968 | 0.0029 | 0.0072 | 0.0076 | 0.0059 | 0.46 |
| O a | 0.2693 | 0.7474 | 0.2339 | 0.0030 | 0.0076 | 0.0088 | 0.0065 | 0.51 |
| O a | 0.1450 | 0.7445 | 0.5205 | 0.0049 | 0.0085 | 0.0275 | 0.0136 | 1.08 |
| O a | 0.1690 | 0.7806 | 0.7507 | 0.0036 | 0.0055 | 0.0089 | 0.0060 | 0.47 |
| K a | 0.9753 | 0.9864 | 0.8792 | 0.0065 | 0.0069 | 0.0072 | 0.0069 | 0.54 |
| K a | 0.0073 | 0.9974 | 0.1175 | 0.0067 | 0.0072 | 0.0074 | 0.0071 | 0.56 |
| K a | 0.0493 | 0.0060 | 0.3582 | 0.0079 | 0.0100 | 0.0113 | 0.0098 | 0.77 |
| K a | 0.5913 | 0.9632 | 0.5030 | 0.0075 | 0.0143 | 0.0199 | 0.0139 | 1.10 |
| K a | 0.4764 | 0.4871 | 0.8807 | 0.0063 | 0.0068 | 0.0073 | 0.0068 | 0.53 |
| K a | 0.5064 | 0.4956 | 0.1174 | 0.0066 | 0.0072 | 0.0075 | 0.0071 | 0.56 |
| K a | 0.5293 | 0.4913 | 0.3539 | 0.0069 | 0.0090 | 0.0113 | 0.0091 | 0.72 |
| K a | 0.4981 | 0.4216 | 0.6184 | 0.0093 | 0.0132 | 0.0166 | 0.0130 | 1.03 |
| V a | 0.1006 | 0.8274 | 0.6292 | 0.0042 | 0.0051 | 0.0059 | 0.0051 | 0.40 |
| V a | 0.0401 | 0.4886 | 0.4655 | 0.0036 | 0.0057 | 0.0075 | 0.0056 | 0.44 |
| Nb a | 0.5261 | 0.9960 | 0.2410 | 0.0029 | 0.0032 | 0.0033 | 0.0031 | 0.25 |
| Nb a | 0.9658 | 0.4664 | 0.7611 | 0.0030 | 0.0032 | 0.0036 | 0.0033 | 0.26 |
| Sb a | 0.4900 | 0.9939 | 0.9987 | 0.0022 | 0.0023 | 0.0025 | 0.0023 | 0.18 |
| Sb a | 0.0226 | 0.5002 | 0.2345 | 0.0022 | 0.0024 | 0.0029 | 0.0025 | 0.20 |
| Ta a | 0.4720 | 0.9744 | 0.7616 | 0.0029 | 0.0030 | 0.0036 | 0.0031 | 0.25 |
| Ta a | 0.9910 | 0.4940 | 0.9986 | 0.0023 | 0.0025 | 0.0031 | 0.0026 | 0.21 |

| T (K) | Mean U of O | Mean U of K | Mean U of V | Mean U of Nb | Mean U of Sb | Mean U of Ta |
| --- | --- | --- | --- | --- | --- | --- |
| 0 | 0.0034 | 0.0028 | 0.0015 | 0.0010 | 0.0007 | 0.0007 |
| 100 | 0.0042 | 0.0039 | 0.0023 | 0.0014 | 0.0010 | 0.0011 |
| 200 | 0.0060 | 0.0064 | 0.0037 | 0.0023 | 0.0017 | 0.0020 |
| 300 | 0.0082 | 0.0092 | 0.0053 | 0.0032 | 0.0024 | 0.0029 |
| 400 | 0.0104 | 0.0121 | 0.0070 | 0.0042 | 0.0032 | 0.0038 |
| 600 | 0.0152 | 0.0179 | 0.0103 | 0.0062 | 0.0047 | 0.0056 |
| 900 | 0.0224 | 0.0267 | 0.0153 | 0.0093 | 0.0070 | 0.0084 |

#### The strongest X-ray line, worked through

For 0 0 1, d = 16.8071 Å, so 2θ = 5.25° and sin θ/λ = 0.0297 per Å. Each element's sum is over its atoms in the calculated cell of 40, and holds their phases and thermal factors.

| Element | f (electrons) | Sum, real part | Imaginary part |
| --- | --- | --- | --- |
| O | 7.93 | 1.309 | −0.856 |
| K | 18.69 | −0.034 | 0.851 |
| V | 22.70 | −1.664 | −0.510 |
| Nb | 40.60 | 0.126 | 0.001 |
| Sb | 50.60 | 1.097 | 0.987 |
| Ta | 72.52 | 1.073 | −1.006 |

Adding f times each sum gives |F| = 113.3 electrons. The line's strength is |F|² times the number of equivalent reflections, 2, times the Lorentz and polarisation factor (1 + cos²2θ)/(sin²θ·cos θ) = 949.1. Neutrons have the same form without the factor 1 + cos²2θ.

#### Lines

From 2θ = 3.1° to 70°, 177 distinct reflections reach 1% of the strongest for X-rays or for neutrons. These are the 150 strongest. Reflections that overlap are listed apart.

| h k l | d (Å) | 2θ (°) | Equivalents | X-ray F (electrons) | X-ray strength (strongest = 100) | Neutron F (fm) | Neutron strength (strongest = 100) |
| --- | --- | --- | --- | --- | --- | --- | --- |
| 0 0 1 | 16.8071 | 5.25 | 2 | 113.3 | 100.0 | 22.7 | 100.0 |
| 0 0 2 | 8.4036 | 10.52 | 2 | 54.1 | 5.7 | 20.3 | 20.0 |
| 0 0 3 | 5.6024 | 15.81 | 2 | 67.0 | 3.8 | 11.5 | 2.9 |
| 1 0 −1 | 5.4212 | 16.34 | 2 | 48.6 | 1.9 | 2.2 | 0.1 |
| 0 1 −1 | 5.3757 | 16.48 | 2 | 56.2 | 2.5 | 0.9 | 0.0 |
| 0 1 1 | 5.3472 | 16.57 | 2 | 48.4 | 1.8 | 3.0 | 0.2 |
| 1 0 −2 | 4.7861 | 18.52 | 2 | 61.1 | 2.3 | 3.8 | 0.2 |
| 0 1 −2 | 4.7119 | 18.82 | 2 | 70.6 | 2.9 | 7.2 | 0.8 |
| 0 0 4 | 4.2018 | 21.13 | 2 | 233.1 | 25.3 | 51.2 | 32.2 |
| 1 −1 0 | 4.0022 | 22.19 | 2 | 268.9 | 30.3 | 57.3 | 36.7 |
| 1 1 0 | 3.9834 | 22.30 | 2 | 240.8 | 24.1 | 52.6 | 30.6 |
| −1 1 1 | 3.9174 | 22.68 | 2 | 122.4 | 6.0 | 20.2 | 4.4 |
| 1 1 −1 | 3.9107 | 22.72 | 2 | 131.6 | 6.9 | 25.5 | 7.0 |
| 1 1 1 | 3.8422 | 23.13 | 2 | 72.2 | 2.0 | 8.2 | 0.7 |
| 1 1 −2 | 3.6556 | 24.33 | 2 | 46.8 | 0.8 | 13.3 | 1.7 |
| −1 1 2 | 3.6520 | 24.35 | 2 | 64.9 | 1.5 | 14.2 | 1.9 |
| 1 1 2 | 3.5459 | 25.09 | 2 | 52.4 | 0.9 | 15.4 | 2.1 |
| 0 0 5 | 3.3614 | 26.50 | 2 | 143.0 | 5.9 | 22.4 | 4.0 |
| −1 1 3 | 3.2992 | 27.00 | 2 | 83.2 | 1.9 | 5.3 | 0.2 |
| 1 1 3 | 3.1877 | 27.97 | 2 | 97.7 | 2.5 | 15.8 | 1.8 |
| 1 1 −4 | 2.9494 | 30.28 | 2 | 347.7 | 26.3 | 30.8 | 5.9 |
| −1 1 4 | 2.9381 | 30.40 | 2 | 344.2 | 25.6 | 29.8 | 5.5 |
| 1 −1 4 | 2.8594 | 31.26 | 2 | 347.7 | 24.6 | 24.5 | 3.5 |
| 1 1 4 | 2.8356 | 31.53 | 2 | 373.1 | 27.8 | 23.9 | 3.3 |
| 0 2 0 | 2.8285 | 31.61 | 2 | 363.7 | 26.3 | 39.2 | 8.8 |
| 2 0 0 | 2.8182 | 31.73 | 2 | 351.3 | 24.3 | 29.3 | 4.8 |
| 2 0 −1 | 2.8009 | 31.93 | 2 | 166.8 | 5.4 | 20.1 | 2.2 |
| 0 2 −1 | 2.7933 | 32.02 | 2 | 145.2 | 4.1 | 5.8 | 0.2 |
| 2 0 −2 | 2.7106 | 33.02 | 2 | 42.7 | 0.3 | 24.5 | 3.2 |
| 1 1 −5 | 2.6203 | 34.19 | 2 | 196.7 | 6.5 | 8.4 | 0.3 |
| −1 1 5 | 2.6091 | 34.34 | 2 | 162.1 | 4.4 | 9.5 | 0.4 |
| 2 0 −3 | 2.5665 | 34.93 | 2 | 47.1 | 0.4 | 32.7 | 5.1 |
| 1 −1 5 | 2.5402 | 35.30 | 2 | 152.4 | 3.6 | 6.0 | 0.2 |
| 1 −2 0 | 2.5328 | 35.41 | 2 | 39.7 | 0.2 | 29.3 | 3.9 |
| 1 1 5 | 2.5205 | 35.59 | 2 | 94.2 | 1.4 | 14.0 | 0.9 |
| 0 1 −6 | 2.5191 | 35.61 | 2 | 38.5 | 0.2 | 18.0 | 1.5 |
| 2 1 0 | 2.5178 | 35.63 | 2 | 14.1 | 0.0 | 17.0 | 1.3 |
| −1 2 1 | 2.5094 | 35.75 | 2 | 47.1 | 0.3 | 21.5 | 2.1 |
| 1 2 −1 | 2.5059 | 35.80 | 2 | 31.6 | 0.2 | 20.8 | 1.9 |
| 1 −2 1 | 2.4996 | 35.90 | 2 | 94.9 | 1.4 | 31.2 | 4.4 |
| 2 1 1 | 2.4734 | 36.29 | 2 | 60.2 | 0.5 | 21.6 | 2.1 |
| 2 0 3 | 2.4714 | 36.32 | 2 | 69.5 | 0.7 | 20.6 | 1.9 |
| 1 2 −2 | 2.4361 | 36.87 | 2 | 33.6 | 0.2 | 21.3 | 1.9 |
| 1 −2 2 | 2.4162 | 37.18 | 2 | 75.8 | 0.8 | 23.1 | 2.3 |
| 0 0 7 | 2.4010 | 37.43 | 2 | 64.9 | 0.6 | 31.2 | 4.1 |
| 1 2 2 | 2.3977 | 37.48 | 2 | 45.1 | 0.3 | 18.7 | 1.4 |
| 2 −1 2 | 2.3950 | 37.52 | 2 | 44.5 | 0.3 | 17.7 | 1.3 |
| 2 0 −4 | 2.3931 | 37.55 | 2 | 69.8 | 0.7 | 81.2 | 27.3 |
| 0 2 −4 | 2.3560 | 38.17 | 2 | 91.0 | 1.1 | 101.6 | 41.5 |
| 2 1 −3 | 2.3369 | 38.49 | 2 | 43.9 | 0.2 | 18.3 | 1.3 |
| 0 2 4 | 2.3369 | 38.49 | 2 | 96.3 | 1.2 | 100.3 | 39.8 |
| 1 2 −3 | 2.3259 | 38.68 | 2 | 41.6 | 0.2 | 18.4 | 1.3 |
| 2 0 4 | 2.2912 | 39.29 | 2 | 76.5 | 0.7 | 115.0 | 50.4 |
| 1 2 3 | 2.2762 | 39.56 | 2 | 17.8 | 0.0 | 36.2 | 4.9 |
| 2 −1 3 | 2.2714 | 39.65 | 2 | 48.5 | 0.3 | 23.3 | 2.0 |
| 2 0 −5 | 2.2114 | 40.77 | 2 | 96.3 | 1.1 | 65.5 | 15.3 |
| 2 1 −4 | 2.2048 | 40.90 | 2 | 47.1 | 0.2 | 27.4 | 2.7 |
| −2 1 4 | 2.2032 | 40.93 | 2 | 22.7 | 0.1 | 27.7 | 2.7 |
| 1 2 −4 | 2.1913 | 41.16 | 2 | 23.8 | 0.1 | 29.1 | 3.0 |
| 0 2 −5 | 2.1736 | 41.51 | 2 | 69.6 | 0.5 | 32.0 | 3.5 |
| 0 2 5 | 2.1549 | 41.89 | 2 | 67.1 | 0.5 | 34.4 | 4.0 |
| 1 2 4 | 2.1361 | 42.27 | 2 | 43.0 | 0.2 | 33.5 | 3.8 |
| 2 1 4 | 2.1173 | 42.67 | 2 | 14.0 | 0.0 | 21.1 | 1.5 |
| 2 0 5 | 2.1113 | 42.80 | 2 | 79.0 | 0.6 | 21.1 | 1.5 |
| 0 0 8 | 2.1009 | 43.02 | 2 | 418.1 | 17.6 | 169.5 | 93.3 |
| 1 1 −7 | 2.0931 | 43.19 | 2 | 9.1 | 0.0 | 20.3 | 1.3 |
| 2 1 −5 | 2.0610 | 43.89 | 2 | 47.0 | 0.2 | 23.4 | 1.7 |
| −2 1 5 | 2.0581 | 43.96 | 2 | 45.7 | 0.2 | 30.8 | 3.0 |
| 1 2 −5 | 2.0465 | 44.22 | 2 | 35.5 | 0.1 | 30.3 | 2.8 |
| 1 −2 5 | 2.0101 | 45.07 | 2 | 45.6 | 0.2 | 21.3 | 1.4 |
| 2 −2 0 | 2.0011 | 45.28 | 2 | 402.3 | 14.5 | 163.3 | 79.2 |
| −2 2 1 | 1.9934 | 45.46 | 2 | 210.9 | 4.0 | 89.0 | 23.3 |
| 2 2 0 | 1.9917 | 45.51 | 2 | 415.6 | 15.3 | 159.7 | 75.1 |
| 2 2 −1 | 1.9870 | 45.62 | 2 | 255.3 | 5.8 | 101.4 | 30.1 |
| −2 2 2 | 1.9587 | 46.32 | 2 | 68.3 | 0.4 | 35.8 | 3.7 |
| 2 2 −2 | 1.9554 | 46.40 | 2 | 55.5 | 0.3 | 31.8 | 2.9 |
| 2 −2 2 | 1.9348 | 46.92 | 2 | 65.7 | 0.4 | 22.7 | 1.4 |
| 1 1 −8 | 1.8892 | 48.12 | 2 | 141.7 | 1.6 | 37.2 | 3.7 |
| −1 1 8 | 1.8813 | 48.34 | 2 | 171.5 | 2.3 | 40.9 | 4.4 |
| 2 −2 3 | 1.8685 | 48.69 | 2 | 65.8 | 0.3 | 26.6 | 1.9 |
| 0 0 9 | 1.8675 | 48.72 | 2 | 256.1 | 5.0 | 95.7 | 24.0 |
| 2 2 3 | 1.8537 | 49.11 | 2 | 103.1 | 0.8 | 28.8 | 2.1 |
| 1 −1 8 | 1.8397 | 49.51 | 2 | 189.8 | 2.6 | 50.3 | 6.5 |
| 0 2 −7 | 1.8384 | 49.54 | 2 | 39.2 | 0.1 | 24.1 | 1.5 |
| 1 1 8 | 1.8288 | 49.82 | 2 | 178.5 | 2.3 | 45.2 | 5.2 |
| 2 2 −4 | 1.8278 | 49.85 | 2 | 151.9 | 1.7 | 36.3 | 3.3 |
| −2 2 4 | 1.8260 | 49.90 | 2 | 201.7 | 2.9 | 45.9 | 5.3 |
| 1 −3 0 | 1.7908 | 50.95 | 2 | 232.8 | 3.7 | 62.4 | 9.5 |
| 2 −2 4 | 1.7879 | 51.04 | 2 | 205.4 | 2.9 | 37.2 | 3.4 |
| 1 3 0 | 1.7857 | 51.11 | 2 | 213.3 | 3.1 | 44.7 | 4.8 |
| 3 −1 0 | 1.7855 | 51.11 | 2 | 205.8 | 2.9 | 51.2 | 6.3 |
| −3 1 1 | 1.7834 | 51.18 | 2 | 134.0 | 1.2 | 36.7 | 3.3 |
| 3 1 0 | 1.7805 | 51.27 | 2 | 166.1 | 1.9 | 35.8 | 3.1 |
| 1 3 −1 | 1.7800 | 51.28 | 2 | 108.0 | 0.8 | 34.4 | 2.8 |
| 3 1 −1 | 1.7794 | 51.30 | 2 | 174.8 | 2.1 | 50.2 | 6.1 |
| 2 2 4 | 1.7729 | 51.50 | 2 | 192.5 | 2.5 | 44.8 | 4.8 |
| 2 2 −5 | 1.7439 | 52.43 | 2 | 166.5 | 1.8 | 40.4 | 3.8 |
| −2 2 5 | 1.7404 | 52.54 | 2 | 134.8 | 1.2 | 32.4 | 2.4 |
| 2 0 −8 | 1.7236 | 53.09 | 2 | 207.0 | 2.7 | 15.1 | 0.5 |
| 1 1 −9 | 1.7171 | 53.31 | 2 | 184.5 | 2.1 | 48.3 | 5.3 |
| −1 1 9 | 1.7102 | 53.54 | 2 | 186.8 | 2.1 | 48.8 | 5.3 |
| 2 −2 5 | 1.6993 | 53.91 | 2 | 107.6 | 0.7 | 30.2 | 2.0 |
| 0 2 −8 | 1.6937 | 54.11 | 2 | 231.8 | 3.2 | 32.7 | 2.4 |
| 0 2 8 | 1.6795 | 54.60 | 2 | 266.3 | 4.2 | 31.9 | 2.2 |
| 1 −1 9 | 1.6750 | 54.76 | 2 | 134.5 | 1.1 | 34.8 | 2.6 |
| −3 1 4 | 1.6687 | 54.98 | 2 | 221.5 | 2.8 | 33.9 | 2.5 |
| 3 1 −4 | 1.6680 | 55.01 | 2 | 219.3 | 2.8 | 19.3 | 0.8 |
| 1 1 9 | 1.6658 | 55.09 | 2 | 150.3 | 1.3 | 43.9 | 4.1 |
| 1 3 −4 | 1.6573 | 55.39 | 2 | 235.5 | 3.1 | 31.1 | 2.1 |
| −1 3 4 | 1.6513 | 55.61 | 2 | 271.1 | 4.1 | 39.7 | 3.3 |
| 2 0 8 | 1.6477 | 55.75 | 2 | 278.5 | 4.3 | 31.4 | 2.1 |
| 1 −3 4 | 1.6435 | 55.90 | 2 | 263.4 | 3.9 | 28.3 | 1.7 |
| 1 3 4 | 1.6299 | 56.41 | 2 | 280.5 | 4.3 | 29.3 | 1.8 |
| 3 −1 4 | 1.6191 | 56.82 | 2 | 266.3 | 3.8 | 29.5 | 1.8 |
| 3 1 4 | 1.6122 | 57.08 | 2 | 280.4 | 4.2 | 21.6 | 0.9 |
| 2 −2 6 | 1.6078 | 57.26 | 2 | 49.3 | 0.1 | 30.0 | 1.8 |
| 1 −2 8 | 1.6066 | 57.30 | 2 | 74.5 | 0.3 | 26.6 | 1.4 |
| 3 1 −5 | 1.6051 | 57.36 | 2 | 226.5 | 2.7 | 29.5 | 1.7 |
| −3 1 5 | 1.6050 | 57.36 | 2 | 219.2 | 2.5 | 10.4 | 0.2 |
| 2 2 6 | 1.5938 | 57.80 | 2 | 61.9 | 0.2 | 32.2 | 2.1 |
| 1 3 −5 | 1.5924 | 57.86 | 2 | 214.1 | 2.4 | 21.9 | 0.9 |
| 2 0 −9 | 1.5915 | 57.89 | 2 | 232.5 | 2.8 | 32.9 | 2.2 |
| 0 2 −9 | 1.5647 | 58.98 | 2 | 224.7 | 2.5 | 20.3 | 0.8 |
| 2 2 −7 | 1.5635 | 59.03 | 2 | 79.5 | 0.3 | 35.1 | 2.4 |
| −2 2 7 | 1.5582 | 59.26 | 2 | 40.7 | 0.1 | 31.6 | 1.9 |
| 1 1 10 | 1.5271 | 60.58 | 2 | 57.2 | 0.2 | 29.0 | 1.6 |
| 2 2 7 | 1.5041 | 61.61 | 2 | 94.9 | 0.4 | 35.4 | 2.3 |
| 2 2 −8 | 1.4747 | 62.98 | 2 | 223.3 | 2.1 | 98.8 | 17.0 |
| −2 2 8 | 1.4690 | 63.25 | 2 | 242.0 | 2.5 | 109.8 | 20.9 |
| 2 −2 8 | 1.4297 | 65.20 | 2 | 313.3 | 3.9 | 161.5 | 43.3 |
| 2 2 8 | 1.4178 | 65.82 | 2 | 357.0 | 4.9 | 171.1 | 48.0 |
| 0 4 0 | 1.4142 | 66.01 | 2 | 330.4 | 4.2 | 164.0 | 43.9 |
| 0 4 −1 | 1.4103 | 66.21 | 2 | 157.7 | 1.0 | 54.6 | 4.8 |
| 4 0 −1 | 1.4097 | 66.25 | 2 | 268.3 | 2.7 | 135.1 | 29.6 |
| 4 0 0 | 1.4091 | 66.28 | 2 | 262.9 | 2.6 | 117.2 | 22.3 |
| 0 4 1 | 1.4082 | 66.32 | 2 | 62.3 | 0.1 | 29.0 | 1.4 |
| 0 0 12 | 1.4006 | 66.73 | 2 | 122.6 | 0.6 | 44.1 | 3.1 |
| 2 2 −9 | 1.3899 | 67.31 | 2 | 309.7 | 3.5 | 148.3 | 35.0 |
| −2 2 9 | 1.3842 | 67.63 | 2 | 288.1 | 3.0 | 141.2 | 31.5 |
| 1 4 0 | 1.3702 | 68.41 | 2 | 51.9 | 0.1 | 34.7 | 1.9 |
| −4 1 1 | 1.3691 | 68.47 | 2 | 52.2 | 0.1 | 30.9 | 1.5 |
| 4 −1 0 | 1.3688 | 68.49 | 2 | 57.4 | 0.1 | 29.7 | 1.4 |
| −1 3 8 | 1.3673 | 68.58 | 2 | 179.7 | 1.1 | 53.4 | 4.4 |
| 4 1 0 | 1.3658 | 68.66 | 2 | 39.2 | 0.1 | 35.4 | 1.9 |
| 1 −3 8 | 1.3584 | 69.09 | 2 | 159.3 | 0.9 | 48.8 | 3.6 |
| 4 0 −4 | 1.3553 | 69.27 | 2 | 131.8 | 0.6 | 39.3 | 2.4 |
| 4 0 3 | 1.3516 | 69.49 | 2 | 111.7 | 0.4 | 30.3 | 1.4 |
| 2 −2 9 | 1.3472 | 69.75 | 2 | 187.0 | 1.2 | 66.8 | 6.8 |
| 1 3 8 | 1.3453 | 69.86 | 2 | 185.5 | 1.2 | 46.8 | 3.3 |
| 0 4 −4 | 1.3439 | 69.94 | 2 | 171.2 | 1.0 | 48.0 | 3.5 |

### Ordering F2-26

DFT's static cell, in P1, has a = 5.613, b = 5.629 and c = 16.859 Å, with α = 89.6°, β = 87.2° and γ = 89.7°. The thermal strain comes from the learned potential's phonons in twelve strained cells. To first order it is the elastic compliance times Σ E·γ/V, where E is a mode's energy with its zero-point part, γ its Grüneisen tensor and V the volume. At 300 K that gives 0.29%, 0.27% and 0.48% along a, b and c. The cell then has a = 5.629, b = 5.644 and c = 16.939 Å, with α = 89.5°, β = 87.2° and γ = 89.7°, which is 1.0% larger in volume. The fractional coordinates are left as DFT's.

#### Thermal motion

An atom of mass m has U = Σ E·e·e*/(m·ω²), averaged over the mesh's wave vectors and summed over the branches, where E is a mode's energy with its zero-point part and e the atom's part of its eigenvector. These come from the learned potential's harmonic phonons, on a mesh of 10×10×4. A finite mesh misses a little of the longest waves' motion. At 300 K the distinct sites have the following, in Å², with B = 8π²U for the mean.

| Element and Wyckoff letter | x | y | z | Least U | Middle | Greatest | Mean U | B |
| --- | --- | --- | --- | --- | --- | --- | --- | --- |
| K a | 0.0276 | 0.0111 | 0.8782 | 0.0065 | 0.0072 | 0.0075 | 0.0070 | 0.55 |
| K a | 0.9920 | 0.0034 | 0.1165 | 0.0067 | 0.0074 | 0.0076 | 0.0072 | 0.57 |
| K a | 0.9501 | 0.9967 | 0.3563 | 0.0082 | 0.0104 | 0.0117 | 0.0101 | 0.80 |
| V a | 0.8973 | 0.1817 | 0.6263 | 0.0038 | 0.0049 | 0.0061 | 0.0049 | 0.39 |
| Nb a | 0.4773 | 0.0107 | 0.2403 | 0.0034 | 0.0037 | 0.0041 | 0.0037 | 0.29 |
| K a | 0.4103 | 0.0334 | 0.5017 | 0.0081 | 0.0140 | 0.0193 | 0.0138 | 1.09 |
| Sb a | 0.5412 | 0.0142 | 0.7619 | 0.0026 | 0.0027 | 0.0032 | 0.0028 | 0.22 |
| Sb a | 0.5092 | 0.0043 | 0.9985 | 0.0022 | 0.0024 | 0.0027 | 0.0025 | 0.19 |
| O a | 0.2582 | 0.2556 | 0.9958 | 0.0030 | 0.0073 | 0.0078 | 0.0060 | 0.48 |
| O a | 0.2176 | 0.2468 | 0.2328 | 0.0035 | 0.0089 | 0.0091 | 0.0072 | 0.57 |
| O a | 0.0984 | 0.9811 | 0.6214 | 0.0068 | 0.0131 | 0.0162 | 0.0120 | 0.95 |
| O a | 0.3142 | 0.2799 | 0.7639 | 0.0034 | 0.0079 | 0.0102 | 0.0071 | 0.56 |
| O a | 0.5343 | 0.0110 | 0.8789 | 0.0035 | 0.0095 | 0.0098 | 0.0076 | 0.60 |
| O a | 0.4898 | 0.9962 | 0.1138 | 0.0036 | 0.0080 | 0.0082 | 0.0066 | 0.52 |
| O a | 0.4510 | 0.0058 | 0.3480 | 0.0044 | 0.0108 | 0.0110 | 0.0087 | 0.69 |
| O a | 0.6041 | 0.0420 | 0.6448 | 0.0042 | 0.0053 | 0.0111 | 0.0069 | 0.54 |
| O a | 0.2582 | 0.7526 | 0.9935 | 0.0032 | 0.0071 | 0.0078 | 0.0060 | 0.47 |
| O a | 0.2208 | 0.7406 | 0.2371 | 0.0037 | 0.0084 | 0.0087 | 0.0069 | 0.55 |
| O a | 0.2462 | 0.5557 | 0.4871 | 0.0075 | 0.0091 | 0.0386 | 0.0184 | 1.45 |
| O a | 0.2881 | 0.7692 | 0.7578 | 0.0033 | 0.0076 | 0.0084 | 0.0064 | 0.51 |
| K a | 0.5275 | 0.5086 | 0.8800 | 0.0064 | 0.0070 | 0.0072 | 0.0069 | 0.54 |
| K a | 0.4931 | 0.5036 | 0.1165 | 0.0067 | 0.0073 | 0.0078 | 0.0073 | 0.57 |
| K a | 0.4700 | 0.5087 | 0.3525 | 0.0071 | 0.0093 | 0.0122 | 0.0095 | 0.75 |
| K a | 0.5018 | 0.5817 | 0.6169 | 0.0091 | 0.0135 | 0.0173 | 0.0133 | 1.05 |
| Nb a | 0.9802 | 0.5065 | 0.2303 | 0.0030 | 0.0035 | 0.0042 | 0.0036 | 0.28 |
| V a | 0.9632 | 0.5136 | 0.4655 | 0.0038 | 0.0061 | 0.0076 | 0.0058 | 0.46 |
| Ta a | 0.0487 | 0.5234 | 0.7617 | 0.0029 | 0.0031 | 0.0034 | 0.0031 | 0.25 |
| Ta a | 0.0088 | 0.5045 | 0.9961 | 0.0024 | 0.0026 | 0.0039 | 0.0030 | 0.23 |
| O a | 0.7614 | 0.7538 | 0.9956 | 0.0029 | 0.0074 | 0.0077 | 0.0060 | 0.47 |
| O a | 0.7263 | 0.7423 | 0.2371 | 0.0036 | 0.0078 | 0.0089 | 0.0068 | 0.53 |
| O a | 0.7960 | 0.7479 | 0.4870 | 0.0071 | 0.0140 | 0.0372 | 0.0194 | 1.53 |
| O a | 0.7791 | 0.7415 | 0.7619 | 0.0034 | 0.0071 | 0.0095 | 0.0067 | 0.53 |
| O a | 0.0189 | 0.5002 | 0.8773 | 0.0034 | 0.0069 | 0.0078 | 0.0061 | 0.48 |
| O a | 0.9929 | 0.5061 | 0.1150 | 0.0035 | 0.0073 | 0.0076 | 0.0061 | 0.48 |
| O a | 0.9600 | 0.4740 | 0.3619 | 0.0053 | 0.0097 | 0.0106 | 0.0085 | 0.67 |
| O a | 0.0363 | 0.4584 | 0.6459 | 0.0044 | 0.0054 | 0.0151 | 0.0083 | 0.65 |
| O a | 0.7604 | 0.2561 | 0.9974 | 0.0032 | 0.0071 | 0.0076 | 0.0060 | 0.47 |
| O a | 0.7267 | 0.2491 | 0.2342 | 0.0037 | 0.0083 | 0.0090 | 0.0070 | 0.55 |
| O a | 0.8411 | 0.2628 | 0.5219 | 0.0050 | 0.0082 | 0.0262 | 0.0131 | 1.04 |
| O a | 0.8236 | 0.2316 | 0.7503 | 0.0035 | 0.0062 | 0.0088 | 0.0062 | 0.49 |

| T (K) | Mean U of K | Mean U of V | Mean U of Nb | Mean U of Sb | Mean U of O | Mean U of Ta |
| --- | --- | --- | --- | --- | --- | --- |
| 0 | 0.0028 | 0.0015 | 0.0010 | 0.0007 | 0.0034 | 0.0007 |
| 100 | 0.0040 | 0.0023 | 0.0015 | 0.0011 | 0.0043 | 0.0012 |
| 200 | 0.0065 | 0.0038 | 0.0025 | 0.0019 | 0.0061 | 0.0021 |
| 300 | 0.0094 | 0.0054 | 0.0037 | 0.0026 | 0.0083 | 0.0031 |
| 400 | 0.0123 | 0.0070 | 0.0048 | 0.0035 | 0.0107 | 0.0040 |
| 600 | 0.0183 | 0.0104 | 0.0071 | 0.0051 | 0.0155 | 0.0060 |
| 900 | 0.0273 | 0.0154 | 0.0106 | 0.0077 | 0.0230 | 0.0090 |

#### The strongest X-ray line, worked through

For 0 0 1, d = 16.9191 Å, so 2θ = 5.22° and sin θ/λ = 0.0296 per Å. Each element's sum is over its atoms in the calculated cell of 40, and holds their phases and thermal factors.

| Element | f (electrons) | Sum, real part | Imaginary part |
| --- | --- | --- | --- |
| K | 18.69 | −0.023 | 0.862 |
| V | 22.71 | −1.677 | −0.498 |
| Nb | 40.61 | 0.185 | 1.990 |
| Sb | 50.61 | 1.074 | −1.006 |
| O | 7.93 | 1.374 | −0.858 |
| Ta | 72.52 | 1.073 | −1.022 |

Adding f times each sum gives |F| = 121.2 electrons. The line's strength is |F|² times the number of equivalent reflections, 2, times the Lorentz and polarisation factor (1 + cos²2θ)/(sin²θ·cos θ) = 961.9. Neutrons have the same form without the factor 1 + cos²2θ.

#### Lines

From 2θ = 3.1° to 70°, 161 distinct reflections reach 1% of the strongest for X-rays or for neutrons. These are the 150 strongest. Reflections that overlap are listed apart.

| h k l | d (Å) | 2θ (°) | Equivalents | X-ray F (electrons) | X-ray strength (strongest = 100) | Neutron F (fm) | Neutron strength (strongest = 100) |
| --- | --- | --- | --- | --- | --- | --- | --- |
| 0 0 1 | 16.9191 | 5.22 | 2 | 121.2 | 100.0 | 23.2 | 100.0 |
| 0 0 2 | 8.4596 | 10.45 | 2 | 53.1 | 4.7 | 20.1 | 18.7 |
| 0 1 0 | 5.6442 | 15.69 | 2 | 54.5 | 2.2 | 2.9 | 0.2 |
| 0 0 3 | 5.6397 | 15.70 | 2 | 67.1 | 3.3 | 11.3 | 2.7 |
| 1 0 0 | 5.6223 | 15.75 | 2 | 61.5 | 2.8 | 6.6 | 0.9 |
| 0 0 4 | 4.2298 | 20.99 | 2 | 231.7 | 21.8 | 50.8 | 30.4 |
| 1 1 0 | 3.9930 | 22.25 | 2 | 241.1 | 20.9 | 53.0 | 29.6 |
| 1 −1 0 | 3.9737 | 22.36 | 2 | 270.3 | 26.0 | 57.1 | 34.0 |
| 1 1 1 | 3.9213 | 22.66 | 2 | 133.0 | 6.1 | 25.5 | 6.6 |
| 1 −1 1 | 3.8932 | 22.82 | 2 | 144.0 | 7.1 | 22.1 | 4.9 |
| 1 1 −1 | 3.8520 | 23.07 | 2 | 80.2 | 2.1 | 9.6 | 0.9 |
| 1 1 2 | 3.6678 | 24.25 | 2 | 61.6 | 1.1 | 11.9 | 1.3 |
| 1 −1 2 | 3.6368 | 24.46 | 2 | 62.3 | 1.1 | 14.2 | 1.8 |
| 1 1 −2 | 3.5566 | 25.02 | 2 | 53.6 | 0.8 | 15.8 | 2.1 |
| 0 0 5 | 3.3838 | 26.32 | 2 | 152.5 | 5.9 | 24.1 | 4.4 |
| 1 −1 3 | 3.2929 | 27.06 | 2 | 84.1 | 1.7 | 3.7 | 0.1 |
| 1 1 −3 | 3.1993 | 27.86 | 2 | 107.6 | 2.6 | 14.5 | 1.4 |
| 1 1 4 | 2.9631 | 30.14 | 2 | 344.7 | 22.5 | 31.0 | 5.6 |
| 1 −1 4 | 2.9383 | 30.40 | 2 | 329.8 | 20.2 | 28.6 | 4.7 |
| −1 1 4 | 2.8557 | 31.30 | 2 | 348.6 | 21.2 | 25.0 | 3.4 |
| 1 1 −4 | 2.8475 | 31.39 | 2 | 372.6 | 24.1 | 25.6 | 3.6 |
| 0 2 0 | 2.8221 | 31.68 | 2 | 363.8 | 22.5 | 40.1 | 8.6 |
| 2 0 0 | 2.8112 | 31.81 | 2 | 339.6 | 19.5 | 27.2 | 3.9 |
| 2 0 1 | 2.7950 | 31.99 | 2 | 182.8 | 5.6 | 24.2 | 3.1 |
| 0 2 1 | 2.7872 | 32.09 | 2 | 132.2 | 2.9 | 2.1 | 0.0 |
| 2 0 2 | 2.7071 | 33.06 | 2 | 64.2 | 0.6 | 25.0 | 3.1 |
| 1 1 5 | 2.6338 | 34.01 | 2 | 201.2 | 5.9 | 9.0 | 0.4 |
| 1 −1 5 | 2.6134 | 34.29 | 2 | 181.8 | 4.7 | 9.7 | 0.4 |
| 2 0 3 | 2.5659 | 34.94 | 2 | 36.4 | 0.2 | 32.0 | 4.6 |
| −1 1 5 | 2.5407 | 35.30 | 2 | 146.5 | 2.9 | 5.0 | 0.1 |
| 1 1 −5 | 2.5322 | 35.42 | 2 | 100.4 | 1.3 | 18.4 | 1.5 |
| 1 −2 0 | 2.5173 | 35.64 | 2 | 40.4 | 0.2 | 28.7 | 3.5 |
| 1 2 1 | 2.5099 | 35.74 | 2 | 59.0 | 0.5 | 21.4 | 2.0 |
| 1 −2 1 | 2.4952 | 35.96 | 2 | 45.1 | 0.3 | 24.3 | 2.5 |
| −1 2 1 | 2.4846 | 36.12 | 2 | 43.3 | 0.2 | 30.2 | 3.8 |
| 2 1 −1 | 2.4768 | 36.24 | 2 | 11.8 | 0.0 | 18.4 | 1.4 |
| 2 0 −3 | 2.4688 | 36.36 | 2 | 84.8 | 0.9 | 21.9 | 2.0 |
| 1 2 2 | 2.4407 | 36.79 | 2 | 11.5 | 0.0 | 21.9 | 1.9 |
| 1 −2 2 | 2.4224 | 37.08 | 2 | 11.6 | 0.0 | 17.4 | 1.2 |
| 0 0 7 | 2.4170 | 37.17 | 2 | 80.2 | 0.8 | 33.9 | 4.6 |
| −1 2 2 | 2.4032 | 37.39 | 2 | 55.8 | 0.4 | 20.5 | 1.7 |
| 1 2 −2 | 2.4025 | 37.40 | 2 | 7.0 | 0.0 | 19.8 | 1.5 |
| 2 0 4 | 2.3951 | 37.52 | 2 | 69.4 | 0.6 | 81.9 | 26.3 |
| −2 1 2 | 2.3820 | 37.73 | 2 | 24.2 | 0.1 | 21.1 | 1.7 |
| 0 2 4 | 2.3562 | 38.17 | 2 | 95.8 | 1.0 | 98.1 | 36.5 |
| 0 2 −4 | 2.3390 | 38.46 | 2 | 95.8 | 1.0 | 101.3 | 38.5 |
| 1 2 3 | 2.3313 | 38.59 | 2 | 13.1 | 0.0 | 18.9 | 1.3 |
| 2 0 −4 | 2.2908 | 39.30 | 2 | 72.0 | 0.6 | 113.4 | 46.4 |
| 1 2 −3 | 2.2818 | 39.46 | 2 | 56.4 | 0.3 | 33.8 | 4.1 |
| −2 1 3 | 2.2612 | 39.83 | 2 | 35.9 | 0.1 | 22.2 | 1.7 |
| 2 0 5 | 2.2155 | 40.69 | 2 | 107.2 | 1.1 | 65.4 | 14.5 |
| 2 1 4 | 2.2117 | 40.77 | 2 | 5.2 | 0.0 | 25.3 | 2.2 |
| 2 −1 4 | 2.1980 | 41.03 | 2 | 16.4 | 0.0 | 23.3 | 1.8 |
| 1 2 4 | 2.1974 | 41.04 | 2 | 22.7 | 0.0 | 28.0 | 2.6 |
| 0 2 5 | 2.1758 | 41.47 | 2 | 62.8 | 0.4 | 39.1 | 5.0 |
| 0 2 −5 | 2.1589 | 41.81 | 2 | 92.5 | 0.8 | 29.6 | 2.8 |
| 1 2 −4 | 2.1424 | 42.14 | 2 | 64.2 | 0.4 | 33.0 | 3.5 |
| 2 1 −4 | 2.1224 | 42.56 | 2 | 54.6 | 0.3 | 19.5 | 1.2 |
| 0 0 8 | 2.1149 | 42.72 | 2 | 410.0 | 14.8 | 165.5 | 85.1 |
| 1 1 7 | 2.1052 | 42.93 | 2 | 15.1 | 0.0 | 24.6 | 1.9 |
| 1 −1 7 | 2.0917 | 43.22 | 2 | 28.0 | 0.1 | 20.8 | 1.3 |
| 2 1 5 | 2.0687 | 43.72 | 2 | 62.8 | 0.3 | 25.7 | 2.0 |
| 2 −1 5 | 2.0560 | 44.01 | 2 | 67.7 | 0.4 | 30.5 | 2.7 |
| 1 2 5 | 2.0533 | 44.07 | 2 | 58.9 | 0.3 | 32.7 | 3.1 |
| −1 2 5 | 2.0058 | 45.17 | 2 | 32.9 | 0.1 | 23.3 | 1.5 |
| 1 2 −5 | 1.9974 | 45.37 | 2 | 32.4 | 0.1 | 21.0 | 1.2 |
| 2 2 0 | 1.9965 | 45.39 | 2 | 411.2 | 13.0 | 157.3 | 69.1 |
| 2 2 1 | 1.9920 | 45.50 | 2 | 262.6 | 5.3 | 105.9 | 31.2 |
| 2 −2 0 | 1.9868 | 45.62 | 2 | 396.7 | 12.0 | 164.7 | 75.1 |
| 2 −2 1 | 1.9798 | 45.79 | 2 | 239.2 | 4.3 | 92.9 | 23.8 |
| 2 2 2 | 1.9607 | 46.27 | 2 | 67.6 | 0.3 | 31.2 | 2.6 |
| 2 −2 2 | 1.9466 | 46.62 | 2 | 75.9 | 0.4 | 35.1 | 3.3 |
| −2 2 2 | 1.9220 | 47.25 | 2 | 49.6 | 0.2 | 21.5 | 1.2 |
| 1 1 8 | 1.9005 | 47.82 | 2 | 135.1 | 1.2 | 35.3 | 3.2 |
| 1 −1 8 | 1.8894 | 48.12 | 2 | 165.2 | 1.8 | 38.4 | 3.7 |
| 0 0 9 | 1.8799 | 48.38 | 2 | 265.4 | 4.7 | 100.5 | 25.3 |
| 2 2 −3 | 1.8589 | 48.96 | 2 | 102.3 | 0.7 | 28.7 | 2.0 |
| −2 2 3 | 1.8574 | 49.00 | 2 | 91.8 | 0.5 | 29.2 | 2.1 |
| −1 1 8 | 1.8452 | 49.35 | 2 | 191.3 | 2.3 | 49.4 | 5.9 |
| 1 1 −8 | 1.8389 | 49.53 | 2 | 176.1 | 2.0 | 44.5 | 4.8 |
| 2 2 4 | 1.8339 | 49.67 | 2 | 147.8 | 1.4 | 35.4 | 3.0 |
| 2 −2 4 | 1.8184 | 50.13 | 2 | 188.5 | 2.2 | 44.0 | 4.6 |
| 1 3 0 | 1.7868 | 51.08 | 2 | 219.3 | 2.8 | 46.4 | 4.9 |
| 1 −3 0 | 1.7816 | 51.24 | 2 | 230.4 | 3.1 | 61.3 | 8.6 |
| 3 1 0 | 1.7812 | 51.25 | 2 | 161.7 | 1.5 | 38.2 | 3.3 |
| 1 3 1 | 1.7811 | 51.25 | 2 | 102.5 | 0.6 | 29.9 | 2.0 |
| 3 1 1 | 1.7804 | 51.27 | 2 | 182.1 | 1.9 | 48.6 | 5.4 |
| −2 2 4 | 1.7789 | 51.32 | 2 | 207.6 | 2.5 | 38.4 | 3.3 |
| 2 2 −4 | 1.7783 | 51.34 | 2 | 192.5 | 2.2 | 44.7 | 4.5 |
| 3 −1 0 | 1.7761 | 51.41 | 2 | 193.7 | 2.2 | 47.9 | 5.2 |
| 3 −1 1 | 1.7743 | 51.46 | 2 | 155.7 | 1.4 | 41.7 | 3.9 |
| 1 −2 7 | 1.7563 | 52.03 | 2 | 20.5 | 0.0 | 22.3 | 1.1 |
| 2 2 5 | 1.7503 | 52.22 | 2 | 167.8 | 1.6 | 41.4 | 3.8 |
| 2 −2 5 | 1.7351 | 52.71 | 2 | 157.1 | 1.4 | 36.7 | 2.9 |
| 2 0 8 | 1.7306 | 52.86 | 2 | 181.0 | 1.8 | 12.4 | 0.3 |
| 1 1 9 | 1.7276 | 52.96 | 2 | 187.4 | 1.9 | 48.4 | 5.1 |
| 1 −1 9 | 1.7184 | 53.27 | 2 | 199.2 | 2.1 | 51.0 | 5.6 |
| 0 2 8 | 1.6989 | 53.93 | 2 | 235.2 | 2.9 | 34.0 | 2.4 |
| −2 2 5 | 1.6924 | 54.15 | 2 | 103.4 | 0.6 | 29.7 | 1.8 |
| 0 2 −8 | 1.6860 | 54.37 | 2 | 249.6 | 3.2 | 30.8 | 2.0 |
| −1 1 9 | 1.6809 | 54.55 | 2 | 136.5 | 0.9 | 36.8 | 2.8 |
| 1 1 −9 | 1.6753 | 54.75 | 2 | 161.3 | 1.3 | 46.9 | 4.5 |
| −3 1 3 | 1.6734 | 54.81 | 2 | 152.1 | 1.2 | 19.1 | 0.7 |
| 3 1 4 | 1.6707 | 54.91 | 2 | 201.1 | 2.0 | 19.0 | 0.7 |
| 3 −1 4 | 1.6634 | 55.17 | 2 | 190.7 | 1.8 | 28.5 | 1.6 |
| 1 3 4 | 1.6596 | 55.31 | 2 | 240.1 | 2.8 | 31.8 | 2.0 |
| 2 0 −8 | 1.6522 | 55.58 | 2 | 278.9 | 3.8 | 28.5 | 1.6 |
| 1 −3 4 | 1.6465 | 55.79 | 2 | 258.3 | 3.2 | 36.0 | 2.6 |
| −1 3 4 | 1.6373 | 56.13 | 2 | 270.4 | 3.5 | 26.4 | 1.4 |
| 1 3 −4 | 1.6326 | 56.31 | 2 | 278.2 | 3.6 | 30.6 | 1.8 |
| 3 1 −4 | 1.6139 | 57.02 | 2 | 277.1 | 3.5 | 23.7 | 1.1 |
| −3 1 4 | 1.6128 | 57.06 | 2 | 257.7 | 3.0 | 22.8 | 1.0 |
| 3 1 5 | 1.6086 | 57.22 | 2 | 234.4 | 2.5 | 29.2 | 1.6 |
| −1 2 8 | 1.6078 | 57.25 | 2 | 45.9 | 0.1 | 26.7 | 1.4 |
| −2 2 6 | 1.6028 | 57.45 | 2 | 53.1 | 0.1 | 31.2 | 1.8 |
| 3 −1 5 | 1.6014 | 57.51 | 2 | 242.9 | 2.7 | 17.2 | 0.6 |
| 2 2 −6 | 1.5996 | 57.57 | 2 | 67.0 | 0.2 | 35.1 | 2.3 |
| 2 0 9 | 1.5987 | 57.61 | 2 | 242.4 | 2.6 | 34.3 | 2.2 |
| 1 3 5 | 1.5951 | 57.75 | 2 | 206.8 | 1.9 | 19.4 | 0.7 |
| 1 −3 5 | 1.5815 | 58.30 | 2 | 170.2 | 1.3 | 11.2 | 0.2 |
| 2 2 7 | 1.5703 | 58.75 | 2 | 82.2 | 0.3 | 38.7 | 2.7 |
| 0 2 9 | 1.5703 | 58.75 | 2 | 218.3 | 2.0 | 17.0 | 0.5 |
| 0 2 −9 | 1.5589 | 59.23 | 2 | 179.8 | 1.4 | 21.4 | 0.8 |
| 2 −2 7 | 1.5568 | 59.31 | 2 | 45.8 | 0.1 | 36.6 | 2.4 |
| 1 1 −10 | 1.5360 | 60.20 | 2 | 60.6 | 0.1 | 26.7 | 1.3 |
| 2 2 −7 | 1.5100 | 61.35 | 2 | 101.5 | 0.4 | 36.6 | 2.3 |
| 2 2 8 | 1.4816 | 62.65 | 2 | 209.6 | 1.6 | 91.6 | 13.9 |
| 2 −2 8 | 1.4691 | 63.25 | 2 | 211.1 | 1.6 | 102.9 | 17.3 |
| 1 1 11 | 1.4549 | 63.94 | 2 | 71.5 | 0.2 | 29.1 | 1.4 |
| −2 2 8 | 1.4279 | 65.30 | 2 | 322.1 | 3.5 | 163.1 | 41.7 |
| 2 2 −8 | 1.4237 | 65.51 | 2 | 352.9 | 4.2 | 168.3 | 44.2 |
| 0 4 0 | 1.4110 | 66.17 | 2 | 341.6 | 3.8 | 171.6 | 45.2 |
| 0 0 12 | 1.4099 | 66.23 | 2 | 115.1 | 0.4 | 40.9 | 2.6 |
| 0 4 1 | 1.4071 | 66.38 | 2 | 134.5 | 0.6 | 50.0 | 3.8 |
| 4 0 1 | 1.4064 | 66.42 | 2 | 288.2 | 2.7 | 139.5 | 29.8 |
| 4 0 0 | 1.4056 | 66.46 | 2 | 240.9 | 1.9 | 113.2 | 19.6 |
| 0 4 −1 | 1.4052 | 66.48 | 2 | 77.4 | 0.2 | 26.8 | 1.1 |
| 2 2 9 | 1.3967 | 66.94 | 2 | 311.6 | 3.1 | 151.1 | 34.5 |
| 4 0 −1 | 1.3952 | 67.02 | 2 | 35.6 | 0.0 | 31.3 | 1.5 |
| 2 −2 9 | 1.3854 | 67.56 | 2 | 310.7 | 3.0 | 147.0 | 32.3 |
| 1 3 8 | 1.3805 | 67.83 | 2 | 131.4 | 0.5 | 27.3 | 1.1 |
| 1 −3 8 | 1.3678 | 68.55 | 2 | 160.9 | 0.8 | 47.0 | 3.2 |
| 4 1 0 | 1.3655 | 68.68 | 2 | 69.2 | 0.1 | 35.0 | 1.8 |
| 4 −1 0 | 1.3624 | 68.86 | 2 | 66.2 | 0.1 | 28.1 | 1.2 |
| −1 3 8 | 1.3573 | 69.15 | 2 | 167.0 | 0.8 | 48.7 | 3.4 |
| 4 0 4 | 1.3536 | 69.37 | 2 | 114.7 | 0.4 | 35.6 | 1.8 |
| 1 3 −8 | 1.3497 | 69.60 | 2 | 183.7 | 1.0 | 47.2 | 3.2 |
| 4 0 −3 | 1.3487 | 69.66 | 2 | 130.1 | 0.5 | 33.7 | 1.6 |
| −2 2 9 | 1.3465 | 69.79 | 2 | 174.1 | 0.9 | 69.3 | 6.9 |
| 1 1 12 | 1.3464 | 69.79 | 2 | 155.9 | 0.7 | 34.3 | 1.7 |

### Limits

As a test, six supercells were drawn from the harmonic phonons' own distribution of displacements, with zero-point motion. This is the rms force that the harmonic constants miss in them, as a share of the whole, at the first of 100, 300 and 600 K where it passes 40%. The test's supercell is smaller than the phonons', and has harmonic constants of its own. A large share need not shift an element's mean frequency much.

| T (K) | All atoms of ordering F2-1 | O | K | V | Nb | Sb | Ta |
| --- | --- | --- | --- | --- | --- | --- | --- |
| 600 | 32% | 32% | 35% | 31% | 41% | 25% | 26% |

Texture, absorption, anomalous scattering and diffuse scattering are left out. Each ordering is periodic, so lines that come only from its order would be weaker, broader or absent in a disordered sample. With the force constants interpolated between the supercell's own wave vectors, ordering F2-1 has imaginary modes down to 0.07i THz, which are left out of any sum that meets them. At q = (0, 0, 1/8) in the conventional cell's reciprocal axes, interpolation gives 0.07i THz, and a supercell that holds that wave vector gives 0.24 THz. So that mode is an artefact of the interpolation. With the force constants interpolated between the supercell's own wave vectors, ordering F2-8 has imaginary modes down to 0.17i THz, which are left out of any sum that meets them. At q = (−1/27, 1/27, −1/9) in the conventional cell's reciprocal axes, interpolation gives 0.17i THz, and a supercell that holds that wave vector gives 0.43 THz. So that mode is an artefact of the interpolation. With the force constants interpolated between the supercell's own wave vectors, ordering F2-26 has imaginary modes down to 0.19i THz, which are left out of any sum that meets them. At q = (1/29, −1/29, −4/29) in the conventional cell's reciprocal axes, interpolation gives 0.19i THz, and a supercell that holds that wave vector gives 0.44 THz. So that mode is an artefact of the interpolation. For Nb in ordering F2-1 41% of the rms force isn't harmonic at 600 K, so that element's motion is rough from there. No separate long-range electric term is added to the phonons, so the splitting of longitudinal from transverse optical modes is missing at Γ and rough near it.

## Local structure and the atoms' vibrations of polymorph F2

The phonons here are calculated in the learned interatomic potential that was used for the structure search.

Total scattering and X-ray absorption fine structure see distances between atoms, blurred by vibration. Neighbours tend to move together, so the blur is less than their separate motions would give. For two atoms joined by the unit vector d, the mean square relative displacement is σ² = d·U₁·d + d·U₂·d − 2⟨(d·u₁)(d·u₂)⟩, where U is an atom's own mean square displacement and the last term is summed over all the phonons with their phases.

Polymorph F2 is an ensemble of orderings. This covers ordering F2-1 (P1, 40 atoms), ordering F2-8 (P1, 40 atoms) and ordering F2-26 (P1, 40 atoms), which stand for 55%, 30% and 12% of its weight at 300 K, each for itself and for any uncalculated orderings that are assigned to it.

### Ordering F2-1

The phonons are the learned potential's, from a supercell of 3120 atoms and a mesh of 10×10×4 wave vectors. Distances are those of its static structure, with no thermal expansion.

#### Near contacts

Each row is a set of contacts that symmetry makes equal, in the first shell of its two elements. Two elements are listed if their shortest distance is within 1.25 times the larger of their nearest-neighbour distances. A shell ends at the widest gap in their distances that begins within 1.35 times the shortest. σ² is in Å². The last column is the share of the two atoms' separate motion at 300 K that their moving together removes.

| Pair | Length (Å) | In the primitive cell | σ² at 20 K | σ² at 100 K | σ² at 200 K | σ² at 300 K | σ² at 450 K | σ² at 600 K | Correlation |
| --- | --- | --- | --- | --- | --- | --- | --- | --- | --- |
| K–O | 2.565 | 1 | 0.0051 | 0.0054 | 0.0070 | 0.0091 | 0.0127 | 0.0166 | 50% |
| K–O | 2.612 | 1 | 0.0042 | 0.0048 | 0.0067 | 0.0090 | 0.0127 | 0.0166 | 28% |
| K–O | 2.663 | 1 | 0.0060 | 0.0067 | 0.0094 | 0.0128 | 0.0183 | 0.0239 | 45% |
| K–O | 2.671 | 1 | 0.0056 | 0.0062 | 0.0084 | 0.0112 | 0.0159 | 0.0208 | 38% |
| K–O | 2.679 | 1 | 0.0056 | 0.0074 | 0.0116 | 0.0163 | 0.0236 | 0.0311 | 38% |
| K–O | 2.686 | 1 | 0.0058 | 0.0073 | 0.0110 | 0.0154 | 0.0222 | 0.0291 | 37% |
| K–O | 2.686 | 1 | 0.0058 | 0.0069 | 0.0100 | 0.0137 | 0.0197 | 0.0258 | 35% |
| K–O | 2.690 | 1 | 0.0056 | 0.0061 | 0.0082 | 0.0110 | 0.0156 | 0.0203 | 26% |
| K–O | 2.691 | 1 | 0.0049 | 0.0057 | 0.0080 | 0.0107 | 0.0152 | 0.0198 | 22% |
| K–O | 2.696 | 1 | 0.0053 | 0.0057 | 0.0076 | 0.0101 | 0.0142 | 0.0185 | 28% |
| K–O | 2.697 | 1 | 0.0058 | 0.0068 | 0.0099 | 0.0136 | 0.0195 | 0.0255 | 33% |
| K–O | 2.699 | 1 | 0.0054 | 0.0058 | 0.0077 | 0.0103 | 0.0145 | 0.0189 | 27% |
| K–O | 2.732 | 1 | 0.0068 | 0.0079 | 0.0116 | 0.0160 | 0.0231 | 0.0303 | 36% |
| K–O | 2.749 | 1 | 0.0057 | 0.0062 | 0.0085 | 0.0114 | 0.0161 | 0.0210 | 22% |
| K–O | 2.751 | 1 | 0.0056 | 0.0061 | 0.0083 | 0.0111 | 0.0157 | 0.0205 | 20% |
| K–O | 2.751 | 1 | 0.0062 | 0.0071 | 0.0101 | 0.0138 | 0.0197 | 0.0258 | 23% |
| K–O | 2.753 | 1 | 0.0060 | 0.0067 | 0.0092 | 0.0125 | 0.0178 | 0.0233 | 21% |
| K–O | 2.758 | 1 | 0.0060 | 0.0066 | 0.0091 | 0.0123 | 0.0176 | 0.0230 | 20% |
| K–O | 2.770 | 1 | 0.0070 | 0.0082 | 0.0120 | 0.0167 | 0.0240 | 0.0316 | 19% |
| K–O | 2.771 | 1 | 0.0062 | 0.0070 | 0.0099 | 0.0135 | 0.0194 | 0.0254 | 30% |
| K–O | 2.773 | 1 | 0.0057 | 0.0063 | 0.0086 | 0.0116 | 0.0164 | 0.0214 | 21% |
| K–O | 2.777 | 1 | 0.0058 | 0.0063 | 0.0086 | 0.0116 | 0.0164 | 0.0215 | 18% |
| K–O | 2.778 | 1 | 0.0057 | 0.0063 | 0.0085 | 0.0115 | 0.0163 | 0.0213 | 18% |
| K–O | 2.779 | 1 | 0.0057 | 0.0063 | 0.0086 | 0.0115 | 0.0163 | 0.0213 | 18% |
| K–O | 2.780 | 1 | 0.0058 | 0.0064 | 0.0087 | 0.0117 | 0.0166 | 0.0217 | 19% |
| K–O | 2.780 | 1 | 0.0059 | 0.0065 | 0.0089 | 0.0120 | 0.0170 | 0.0223 | 17% |
| K–O | 2.781 | 1 | 0.0057 | 0.0062 | 0.0085 | 0.0114 | 0.0162 | 0.0211 | 17% |
| K–O | 2.781 | 1 | 0.0060 | 0.0067 | 0.0094 | 0.0127 | 0.0181 | 0.0237 | 18% |
| K–O | 2.787 | 1 | 0.0057 | 0.0063 | 0.0086 | 0.0115 | 0.0164 | 0.0214 | 17% |
| K–O | 2.788 | 1 | 0.0058 | 0.0064 | 0.0088 | 0.0118 | 0.0168 | 0.0220 | 16% |
| K–O | 2.790 | 1 | 0.0062 | 0.0070 | 0.0099 | 0.0136 | 0.0194 | 0.0254 | 21% |
| K–O | 2.797 | 1 | 0.0061 | 0.0068 | 0.0094 | 0.0128 | 0.0182 | 0.0238 | 16% |
| K–O | 2.797 | 1 | 0.0057 | 0.0063 | 0.0086 | 0.0116 | 0.0165 | 0.0215 | 16% |
| K–O | 2.799 | 1 | 0.0058 | 0.0064 | 0.0088 | 0.0119 | 0.0169 | 0.0221 | 16% |
| K–O | 2.801 | 1 | 0.0072 | 0.0084 | 0.0125 | 0.0174 | 0.0251 | 0.0331 | 17% |
| K–O | 2.801 | 1 | 0.0084 | 0.0115 | 0.0188 | 0.0270 | 0.0395 | 0.0522 | 40% |
| K–O | 2.805 | 1 | 0.0058 | 0.0063 | 0.0087 | 0.0117 | 0.0166 | 0.0216 | 15% |
| K–O | 2.805 | 1 | 0.0058 | 0.0063 | 0.0086 | 0.0116 | 0.0165 | 0.0215 | 17% |
| K–O | 2.806 | 1 | 0.0061 | 0.0068 | 0.0095 | 0.0129 | 0.0184 | 0.0241 | 15% |
| K–O | 2.806 | 1 | 0.0059 | 0.0064 | 0.0088 | 0.0119 | 0.0169 | 0.0221 | 19% |
| K–O | 2.806 | 1 | 0.0058 | 0.0064 | 0.0088 | 0.0119 | 0.0169 | 0.0221 | 17% |
| K–O | 2.808 | 1 | 0.0062 | 0.0069 | 0.0096 | 0.0131 | 0.0187 | 0.0244 | 17% |
| K–O | 2.809 | 1 | 0.0072 | 0.0084 | 0.0124 | 0.0173 | 0.0249 | 0.0328 | 17% |
| K–O | 2.810 | 1 | 0.0071 | 0.0097 | 0.0154 | 0.0218 | 0.0318 | 0.0420 | 24% |
| K–O | 2.815 | 1 | 0.0059 | 0.0066 | 0.0091 | 0.0123 | 0.0175 | 0.0229 | 13% |
| K–O | 2.815 | 1 | 0.0058 | 0.0065 | 0.0089 | 0.0120 | 0.0171 | 0.0223 | 14% |
| K–O | 2.815 | 1 | 0.0065 | 0.0076 | 0.0111 | 0.0153 | 0.0220 | 0.0288 | 15% |
| K–O | 2.817 | 1 | 0.0060 | 0.0067 | 0.0093 | 0.0126 | 0.0180 | 0.0235 | 16% |
| K–O | 2.817 | 1 | 0.0059 | 0.0065 | 0.0090 | 0.0122 | 0.0173 | 0.0226 | 16% |
| K–O | 2.817 | 1 | 0.0059 | 0.0065 | 0.0090 | 0.0121 | 0.0172 | 0.0225 | 16% |
| K–O | 2.818 | 1 | 0.0066 | 0.0077 | 0.0113 | 0.0156 | 0.0225 | 0.0295 | 17% |
| K–O | 2.820 | 1 | 0.0062 | 0.0070 | 0.0098 | 0.0134 | 0.0191 | 0.0250 | 16% |
| K–O | 2.820 | 1 | 0.0062 | 0.0070 | 0.0098 | 0.0133 | 0.0191 | 0.0250 | 15% |
| K–O | 2.828 | 1 | 0.0063 | 0.0071 | 0.0100 | 0.0136 | 0.0195 | 0.0255 | 14% |
| K–O | 2.831 | 1 | 0.0059 | 0.0065 | 0.0091 | 0.0122 | 0.0174 | 0.0228 | 14% |
| K–O | 2.833 | 1 | 0.0078 | 0.0103 | 0.0162 | 0.0230 | 0.0335 | 0.0443 | 19% |
| K–O | 2.833 | 1 | 0.0063 | 0.0074 | 0.0106 | 0.0146 | 0.0209 | 0.0275 | 14% |
| K–O | 2.839 | 1 | 0.0060 | 0.0067 | 0.0094 | 0.0127 | 0.0181 | 0.0237 | 15% |
| K–O | 2.840 | 1 | 0.0060 | 0.0067 | 0.0094 | 0.0127 | 0.0182 | 0.0238 | 12% |
| K–O | 2.841 | 1 | 0.0059 | 0.0065 | 0.0091 | 0.0122 | 0.0174 | 0.0228 | 12% |
| K–O | 2.846 | 1 | 0.0060 | 0.0067 | 0.0093 | 0.0125 | 0.0179 | 0.0234 | 14% |
| K–O | 2.848 | 1 | 0.0060 | 0.0066 | 0.0092 | 0.0124 | 0.0177 | 0.0232 | 14% |
| K–O | 2.851 | 1 | 0.0059 | 0.0065 | 0.0090 | 0.0121 | 0.0173 | 0.0226 | 12% |
| K–O | 2.856 | 1 | 0.0073 | 0.0086 | 0.0128 | 0.0177 | 0.0257 | 0.0338 | 15% |
| K–O | 2.856 | 1 | 0.0067 | 0.0080 | 0.0117 | 0.0162 | 0.0234 | 0.0307 | 14% |
| K–O | 2.857 | 1 | 0.0063 | 0.0071 | 0.0101 | 0.0137 | 0.0197 | 0.0258 | 13% |
| K–O | 2.860 | 1 | 0.0060 | 0.0067 | 0.0093 | 0.0126 | 0.0179 | 0.0234 | 13% |
| K–O | 2.862 | 1 | 0.0063 | 0.0071 | 0.0101 | 0.0137 | 0.0197 | 0.0258 | 11% |
| K–O | 2.862 | 1 | 0.0066 | 0.0075 | 0.0109 | 0.0149 | 0.0215 | 0.0282 | 12% |
| K–O | 2.865 | 1 | 0.0069 | 0.0082 | 0.0122 | 0.0170 | 0.0245 | 0.0322 | 10% |
| K–O | 2.865 | 1 | 0.0069 | 0.0084 | 0.0125 | 0.0174 | 0.0252 | 0.0331 | 13% |
| K–O | 2.866 | 1 | 0.0062 | 0.0070 | 0.0098 | 0.0134 | 0.0191 | 0.0251 | 13% |
| K–O | 2.866 | 1 | 0.0061 | 0.0068 | 0.0096 | 0.0130 | 0.0185 | 0.0243 | 12% |
| K–O | 2.881 | 1 | 0.0061 | 0.0068 | 0.0095 | 0.0129 | 0.0184 | 0.0241 | 12% |
| K–O | 2.940 | 1 | 0.0072 | 0.0090 | 0.0137 | 0.0192 | 0.0279 | 0.0368 | 7% |
| K–O | 2.953 | 1 | 0.0067 | 0.0079 | 0.0117 | 0.0162 | 0.0234 | 0.0308 | 10% |
| K–O | 3.044 | 1 | 0.0091 | 0.0128 | 0.0212 | 0.0303 | 0.0446 | 0.0589 | 11% |
| K–O | 3.084 | 1 | 0.0060 | 0.0068 | 0.0097 | 0.0132 | 0.0188 | 0.0247 | 7% |
| K–O | 3.097 | 1 | 0.0079 | 0.0105 | 0.0167 | 0.0237 | 0.0346 | 0.0457 | −3% |
| K–O | 3.125 | 1 | 0.0076 | 0.0100 | 0.0158 | 0.0223 | 0.0326 | 0.0430 | 9% |
| K–O | 3.149 | 1 | 0.0127 | 0.0233 | 0.0419 | 0.0615 | 0.0912 | 0.1212 | −8% |
| K–O | 3.154 | 1 | 0.0080 | 0.0105 | 0.0167 | 0.0238 | 0.0347 | 0.0458 | 10% |
| K–O | 3.159 | 1 | 0.0079 | 0.0108 | 0.0174 | 0.0248 | 0.0363 | 0.0479 | −6% |
| K–O | 3.174 | 1 | 0.0059 | 0.0085 | 0.0139 | 0.0198 | 0.0290 | 0.0382 | 0% |
| K–O | 3.198 | 1 | 0.0079 | 0.0109 | 0.0178 | 0.0254 | 0.0371 | 0.0491 | −4% |
| K–O | 3.204 | 1 | 0.0109 | 0.0176 | 0.0307 | 0.0446 | 0.0659 | 0.0875 | −6% |
| V–O | 1.594 | 1 | 0.0014 | 0.0014 | 0.0014 | 0.0014 | 0.0015 | 0.0017 | 89% |
| V–O | 1.648 | 1 | 0.0015 | 0.0015 | 0.0015 | 0.0015 | 0.0017 | 0.0019 | 89% |
| V–O | 1.665 | 1 | 0.0015 | 0.0016 | 0.0016 | 0.0016 | 0.0018 | 0.0020 | 89% |
| V–O | 1.766 | 1 | 0.0019 | 0.0020 | 0.0020 | 0.0022 | 0.0026 | 0.0031 | 77% |
| V–O | 1.798 | 1 | 0.0022 | 0.0022 | 0.0023 | 0.0025 | 0.0031 | 0.0037 | 73% |
| V–O | 1.824 | 1 | 0.0021 | 0.0021 | 0.0022 | 0.0024 | 0.0029 | 0.0035 | 76% |
| V–O | 1.848 | 1 | 0.0024 | 0.0024 | 0.0026 | 0.0029 | 0.0036 | 0.0044 | 69% |
| V–O | 1.856 | 1 | 0.0025 | 0.0025 | 0.0027 | 0.0031 | 0.0039 | 0.0049 | 69% |
| V–O | 2.116 | 1 | 0.0041 | 0.0043 | 0.0055 | 0.0070 | 0.0097 | 0.0125 | 32% |
| Nb–O | 1.808 | 1 | 0.0016 | 0.0016 | 0.0016 | 0.0017 | 0.0020 | 0.0023 | 78% |
| Nb–O | 1.876 | 1 | 0.0020 | 0.0021 | 0.0023 | 0.0027 | 0.0034 | 0.0042 | 58% |
| Nb–O | 1.901 | 1 | 0.0023 | 0.0024 | 0.0028 | 0.0033 | 0.0043 | 0.0054 | 50% |
| Nb–O | 1.919 | 1 | 0.0023 | 0.0024 | 0.0028 | 0.0034 | 0.0044 | 0.0055 | 50% |
| Nb–O | 1.934 | 1 | 0.0025 | 0.0027 | 0.0033 | 0.0042 | 0.0056 | 0.0071 | 41% |
| Nb–O | 1.940 | 1 | 0.0024 | 0.0026 | 0.0031 | 0.0038 | 0.0050 | 0.0064 | 48% |
| Nb–O | 2.005 | 1 | 0.0026 | 0.0028 | 0.0035 | 0.0044 | 0.0059 | 0.0075 | 33% |
| Nb–O | 2.048 | 1 | 0.0027 | 0.0028 | 0.0035 | 0.0043 | 0.0058 | 0.0073 | 33% |
| Nb–O | 2.099 | 1 | 0.0029 | 0.0033 | 0.0042 | 0.0055 | 0.0075 | 0.0096 | 23% |
| Nb–O | 2.122 | 1 | 0.0027 | 0.0030 | 0.0038 | 0.0048 | 0.0065 | 0.0083 | 29% |
| Nb–O | 2.123 | 1 | 0.0025 | 0.0027 | 0.0034 | 0.0042 | 0.0056 | 0.0071 | 41% |
| Nb–O | 2.220 | 1 | 0.0035 | 0.0042 | 0.0059 | 0.0080 | 0.0112 | 0.0146 | 13% |
| Sb–O | 1.926 | 1 | 0.0019 | 0.0019 | 0.0020 | 0.0022 | 0.0026 | 0.0032 | 64% |
| Sb–O | 1.947 | 1 | 0.0019 | 0.0019 | 0.0021 | 0.0024 | 0.0030 | 0.0036 | 62% |
| Sb–O | 1.948 | 1 | 0.0020 | 0.0020 | 0.0021 | 0.0023 | 0.0028 | 0.0034 | 68% |
| Sb–O | 1.956 | 1 | 0.0020 | 0.0020 | 0.0022 | 0.0026 | 0.0032 | 0.0039 | 57% |
| Sb–O | 1.982 | 1 | 0.0020 | 0.0020 | 0.0022 | 0.0026 | 0.0033 | 0.0040 | 55% |
| Sb–O | 1.987 | 1 | 0.0021 | 0.0021 | 0.0023 | 0.0027 | 0.0034 | 0.0042 | 47% |
| Sb–O | 1.989 | 1 | 0.0021 | 0.0021 | 0.0023 | 0.0027 | 0.0034 | 0.0042 | 47% |
| Sb–O | 1.997 | 1 | 0.0021 | 0.0022 | 0.0024 | 0.0028 | 0.0036 | 0.0045 | 46% |
| Sb–O | 1.997 | 1 | 0.0021 | 0.0022 | 0.0024 | 0.0028 | 0.0036 | 0.0044 | 46% |
| Sb–O | 2.007 | 1 | 0.0021 | 0.0022 | 0.0024 | 0.0029 | 0.0037 | 0.0046 | 52% |
| Sb–O | 2.015 | 1 | 0.0022 | 0.0022 | 0.0025 | 0.0029 | 0.0037 | 0.0046 | 51% |
| Sb–O | 2.034 | 1 | 0.0022 | 0.0023 | 0.0027 | 0.0033 | 0.0043 | 0.0053 | 44% |
| Ta–O | 1.927 | 1 | 0.0019 | 0.0020 | 0.0022 | 0.0026 | 0.0033 | 0.0041 | 56% |
| Ta–O | 1.932 | 1 | 0.0018 | 0.0019 | 0.0021 | 0.0024 | 0.0029 | 0.0036 | 59% |
| Ta–O | 1.948 | 1 | 0.0019 | 0.0020 | 0.0022 | 0.0026 | 0.0033 | 0.0041 | 59% |
| Ta–O | 1.970 | 1 | 0.0020 | 0.0021 | 0.0024 | 0.0028 | 0.0036 | 0.0044 | 46% |
| Ta–O | 1.976 | 1 | 0.0020 | 0.0021 | 0.0024 | 0.0028 | 0.0036 | 0.0045 | 45% |
| Ta–O | 1.978 | 1 | 0.0021 | 0.0022 | 0.0025 | 0.0029 | 0.0038 | 0.0047 | 45% |
| Ta–O | 1.982 | 1 | 0.0021 | 0.0022 | 0.0025 | 0.0030 | 0.0038 | 0.0048 | 44% |
| Ta–O | 1.990 | 1 | 0.0021 | 0.0022 | 0.0027 | 0.0033 | 0.0043 | 0.0054 | 51% |
| Ta–O | 1.997 | 1 | 0.0024 | 0.0026 | 0.0032 | 0.0040 | 0.0054 | 0.0069 | 41% |
| Ta–O | 2.021 | 1 | 0.0022 | 0.0023 | 0.0028 | 0.0034 | 0.0044 | 0.0056 | 43% |
| Ta–O | 2.027 | 1 | 0.0024 | 0.0025 | 0.0029 | 0.0035 | 0.0046 | 0.0057 | 52% |
| Ta–O | 2.074 | 1 | 0.0023 | 0.0025 | 0.0030 | 0.0037 | 0.0049 | 0.0062 | 39% |
| K–V | 3.160 | 1 | 0.0042 | 0.0054 | 0.0087 | 0.0124 | 0.0181 | 0.0240 | 37% |
| K–V | 3.270 | 1 | 0.0035 | 0.0043 | 0.0066 | 0.0092 | 0.0133 | 0.0174 | 33% |
| K–V | 3.342 | 1 | 0.0032 | 0.0037 | 0.0053 | 0.0072 | 0.0104 | 0.0136 | 41% |
| K–V | 3.418 | 1 | 0.0043 | 0.0057 | 0.0093 | 0.0133 | 0.0194 | 0.0257 | 24% |
| K–V | 3.449 | 1 | 0.0039 | 0.0048 | 0.0075 | 0.0106 | 0.0154 | 0.0203 | 33% |
| K–V | 3.577 | 1 | 0.0041 | 0.0054 | 0.0087 | 0.0123 | 0.0180 | 0.0238 | 17% |
| K–V | 3.581 | 1 | 0.0042 | 0.0059 | 0.0096 | 0.0137 | 0.0201 | 0.0266 | 20% |
| K–V | 3.589 | 1 | 0.0041 | 0.0054 | 0.0085 | 0.0121 | 0.0176 | 0.0233 | 30% |
| K–V | 3.732 | 1 | 0.0054 | 0.0088 | 0.0154 | 0.0224 | 0.0331 | 0.0439 | 2% |

Where a shell is narrow, a measurement sees its thermal σ² and the static variance of its lengths added together. By kind, and split at any gap of over 0.2 Å, these are:

| Pair | Contacts in the primitive cell | Mean length (Å) | Static variance (Å²) | Thermal σ² at 20 K (Å²) | At 300 K | Range of lengths (Å) | Range of σ² at 300 K |
| --- | --- | --- | --- | --- | --- | --- | --- |
| K–O | 86 | 2.833 | 0.0166 | 0.0064 | 0.0153 | 2.565 to 3.204 | 0.0090 to 0.0615 |
| V–O from 1.59 Å | 8 | 1.750 | 0.0089 | 0.0019 | 0.0022 | 1.594 to 1.856 | 0.0014 to 0.0031 |
| V–O from 2.12 Å | 1 | 2.116 | 0.0000 | 0.0041 | 0.0070 | 2.116 to 2.116 | 0.0070 to 0.0070 |
| Nb–O | 12 | 2.000 | 0.0139 | 0.0025 | 0.0042 | 1.808 to 2.220 | 0.0017 to 0.0080 |
| Sb–O | 12 | 1.982 | 0.0009 | 0.0020 | 0.0027 | 1.926 to 2.034 | 0.0022 to 0.0033 |
| Ta–O | 12 | 1.985 | 0.0016 | 0.0021 | 0.0031 | 1.927 to 2.074 | 0.0024 to 0.0040 |
| K–V | 9 | 3.458 | 0.0290 | 0.0041 | 0.0126 | 3.160 to 3.732 | 0.0072 to 0.0224 |

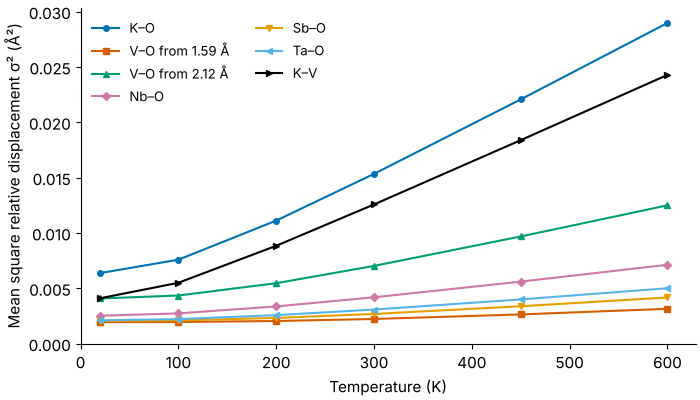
The mean σ² of each kind of near contact in ordering F2-1. A stiff bond has a small value that rises slowly.

#### Pair distribution

Every pair within 13.5 Å adds a Gaussian of variance σ² at its distance. With ρᵢⱼ(r) the pairs of two elements per Å and per atom, each counted from both of its atoms, ρ the atoms per Å³ and w an element's weight, G(r) = Σ wᵢ·wⱼ·ρᵢⱼ(r)/(⟨w⟩²·r) − 4πr·ρ. Here ρ = 1/13.224. For X-rays w is taken as the atomic number, and for neutrons it is the natural element's scattering length in pymatgen's table. That length is negative for V, whose pairs with the other elements give negative peaks. At 300 K, in 1/Å²:

| r (Å) | X-rays | neutrons |
| --- | --- | --- |
| 1.20 | −1.14 | −1.14 |
| 1.30 | −1.24 | −1.24 |
| 1.40 | −1.33 | −1.33 |
| 1.50 | −1.42 | −1.43 |
| 1.60 | −1.20 | −1.57 |
| 1.70 | −1.33 | −1.64 |
| 1.80 | −0.72 | −1.06 |
| 1.90 | 2.05 | 1.95 |
| 2.00 | 4.16 | 3.88 |
| 2.10 | −0.23 | −0.13 |
| 2.20 | −1.71 | −1.60 |
| 2.30 | −2.10 | −2.04 |
| 2.40 | −2.20 | −1.98 |
| 2.50 | −2.12 | −1.73 |
| 2.60 | −1.64 | −0.50 |
| 2.70 | −0.38 | 4.19 |
| 2.80 | 0.49 | 8.29 |
| 2.90 | −0.56 | 4.60 |
| 3.00 | −1.73 | −0.06 |
| 3.10 | −1.47 | −1.88 |
| 3.20 | −1.78 | −2.22 |
| 3.30 | 0.60 | −1.65 |
| 3.40 | 5.27 | −0.51 |
| 3.50 | 3.62 | −1.06 |
| 3.60 | −0.97 | −2.38 |
| 3.70 | −2.55 | −2.72 |
| 3.80 | −2.27 | −2.12 |
| 3.90 | 5.70 | 0.47 |
| 4.00 | 8.32 | 1.14 |
| 4.10 | −0.98 | −1.64 |
| 4.20 | −2.08 | −1.94 |
| 4.30 | 0.09 | 0.07 |
| 4.40 | 3.55 | 3.07 |
| 4.50 | 2.64 | 2.49 |
| 4.60 | −0.50 | 0.51 |
| 4.70 | −1.70 | 1.16 |
| 4.80 | −1.41 | 3.91 |
| 4.90 | −1.42 | 4.35 |
| 5.00 | −2.46 | 1.22 |
| 5.10 | −3.57 | −1.60 |
| 5.20 | −4.19 | −2.84 |
| 5.30 | −4.25 | −3.30 |
| 5.40 | −2.95 | −2.94 |
| 5.50 | 2.88 | −0.62 |
| 5.60 | 10.07 | 2.10 |
| 5.70 | 3.07 | 0.44 |
| 5.80 | −0.53 | −0.43 |
| 5.90 | 1.32 | 1.67 |
| 6.00 | 0.94 | 1.63 |
| 6.10 | −1.40 | 0.20 |
| 6.20 | −1.91 | 1.23 |
| 6.30 | −1.83 | 1.51 |
| 6.40 | −0.55 | −0.34 |
| 6.50 | 3.75 | −1.04 |
| 6.60 | 5.62 | −1.26 |
| 6.70 | 1.72 | −2.18 |
| 6.80 | 1.90 | −1.98 |
| 6.90 | 2.09 | −1.63 |
| 7.00 | −0.60 | −1.42 |
| 7.10 | 0.11 | 0.24 |
| 7.20 | −0.01 | 1.04 |
| 7.30 | −1.30 | 2.35 |
| 7.40 | −1.83 | 4.54 |
| 7.50 | −2.73 | 3.22 |
| 7.60 | −4.26 | −0.72 |
| 7.70 | −5.20 | −3.31 |
| 7.80 | −4.36 | −3.76 |
| 7.90 | 0.36 | −2.52 |
| 8.00 | −0.12 | −1.82 |

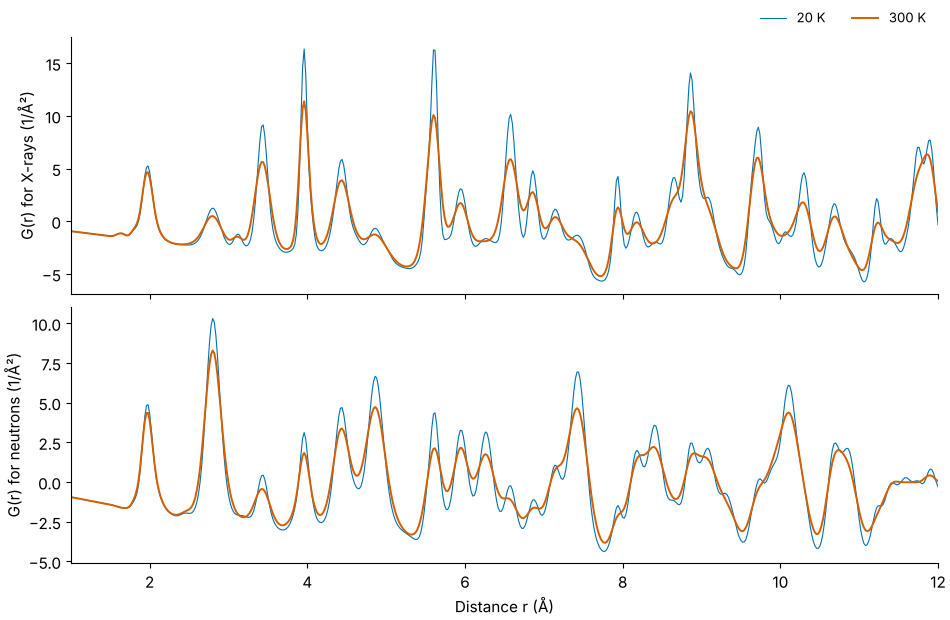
The reduced pair distribution function of ordering F2-1 at 20 and 300 K, weighted for X-rays and for neutrons. The peaks' widths come from harmonic vibration alone, with no instrument's blur.

#### Kinetic energies and isotopes

An atom's kinetic energy K is half of its share of every mode's energy, and its mean force constant is its mass times its mean square angular frequency. K exceeds the classical 3kT/2 by an amount that, when hot, goes as the force constant over the mass, so among one element's sites the stiffest draws the heavy isotopes most. Modes too soft to count elsewhere are given their classical energy here. For a nominal isotope one unit heavier than the element's mean mass m, whether or not it has one, ln β = (K/kT − 3/2)/(m + 1), to first order in the mass. For the first site below at 300 K that is (53.950/25.852 − 1.5)/(16.00 + 1) = 34.52×10⁻³. Between two phases at equilibrium the difference of their 1000 ln β is the vibrational part of the fractionation, per thousand. In the heaviest elements the nucleus's size matters more.

| Element | Atoms | Nearest neighbour (Å) | K at 20 K (meV) | K at 300 K | K at 600 K | Force constant (N/m) | 1000 ln β at 300 K | At 600 K |
| --- | --- | --- | --- | --- | --- | --- | --- | --- |
| O | 1 | 1.976 | 40.666 | 53.950 | 85.920 | 221 | 34.52 | 9.52 |
| O | 1 | 1.934 | 38.691 | 52.982 | 85.412 | 208 | 32.32 | 8.94 |
| O | 1 | 1.594 | 40.689 | 56.738 | 88.204 | 292 | 40.87 | 12.12 |
| O | 1 | 1.927 | 40.745 | 54.055 | 85.983 | 222 | 34.76 | 9.59 |
| O | 1 | 1.948 | 41.189 | 54.313 | 86.136 | 227 | 35.35 | 9.76 |
| O | 1 | 1.926 | 39.100 | 53.101 | 85.432 | 208 | 32.59 | 8.96 |
| O | 1 | 1.808 | 38.430 | 53.784 | 86.000 | 225 | 34.15 | 9.61 |
| O | 1 | 1.798 | 43.122 | 55.484 | 86.733 | 242 | 38.01 | 10.44 |
| O | 1 | 1.982 | 40.325 | 53.622 | 85.709 | 215 | 33.78 | 9.28 |
| O | 1 | 1.876 | 39.680 | 53.641 | 85.799 | 218 | 33.82 | 9.38 |
| O | 1 | 1.665 | 38.669 | 54.886 | 86.823 | 250 | 36.65 | 10.54 |
| O | 1 | 1.932 | 41.424 | 54.690 | 86.401 | 234 | 36.21 | 10.06 |
| O | 1 | 1.970 | 40.924 | 54.113 | 86.016 | 223 | 34.90 | 9.63 |
| O | 1 | 1.901 | 39.270 | 53.181 | 85.501 | 210 | 32.77 | 9.04 |
| O | 1 | 1.648 | 38.297 | 55.146 | 87.086 | 258 | 37.25 | 10.84 |
| O | 1 | 1.956 | 39.625 | 53.422 | 85.621 | 213 | 33.32 | 9.18 |
| O | 1 | 1.947 | 41.309 | 54.631 | 86.365 | 233 | 36.07 | 10.02 |
| O | 1 | 1.940 | 40.276 | 53.605 | 85.725 | 216 | 33.74 | 9.29 |
| O | 1 | 1.766 | 38.326 | 53.026 | 85.449 | 209 | 32.42 | 8.98 |
| O | 1 | 1.848 | 43.944 | 56.246 | 87.174 | 253 | 39.75 | 10.94 |
| O | 1 | 1.978 | 40.558 | 53.779 | 85.804 | 217 | 34.14 | 9.38 |
| O | 1 | 1.919 | 38.796 | 52.945 | 85.374 | 207 | 32.24 | 8.90 |
| O | 1 | 1.824 | 38.844 | 53.621 | 85.750 | 216 | 33.78 | 9.32 |
| O | 1 | 2.015 | 41.692 | 54.411 | 86.130 | 226 | 35.57 | 9.75 |
| K | 1 | 2.751 | 17.170 | 41.385 | 78.877 | 82 | 2.51 | 0.64 |
| K | 1 | 2.753 | 16.813 | 41.285 | 78.827 | 79 | 2.42 | 0.61 |
| K | 1 | 2.671 | 14.612 | 40.745 | 78.552 | 62 | 1.90 | 0.48 |
| K | 1 | 2.612 | 13.140 | 40.419 | 78.386 | 52 | 1.58 | 0.40 |
| K | 1 | 2.696 | 17.527 | 41.502 | 78.937 | 86 | 2.63 | 0.67 |
| K | 1 | 2.758 | 16.778 | 41.276 | 78.822 | 79 | 2.41 | 0.61 |
| K | 1 | 2.565 | 15.636 | 41.063 | 78.716 | 72 | 2.20 | 0.56 |
| K | 1 | 2.686 | 13.100 | 40.386 | 78.370 | 51 | 1.55 | 0.39 |
| V | 1 | 1.594 | 35.953 | 52.640 | 85.419 | 671 | 10.32 | 2.93 |
| V | 1 | 1.648 | 38.408 | 54.938 | 86.821 | 793 | 12.03 | 3.45 |
| Nb | 1 | 1.808 | 23.965 | 45.159 | 80.980 | 519 | 2.63 | 0.71 |
| Nb | 1 | 1.876 | 24.382 | 45.005 | 80.850 | 496 | 2.57 | 0.68 |
| Sb | 1 | 1.926 | 23.233 | 44.145 | 80.361 | 551 | 1.69 | 0.44 |
| Sb | 1 | 1.947 | 22.844 | 44.200 | 80.405 | 561 | 1.71 | 0.45 |
| Ta | 1 | 1.927 | 17.307 | 42.138 | 79.311 | 512 | 0.71 | 0.19 |
| Ta | 1 | 1.970 | 17.437 | 42.088 | 79.273 | 500 | 0.70 | 0.18 |

### Ordering F2-8

The phonons are the learned potential's, from a supercell of 2880 atoms and a mesh of 10×10×4 wave vectors. Distances are those of its static structure, with no thermal expansion.

#### Near contacts

Each row is a set of contacts that symmetry makes equal, in the first shell of its two elements. Two elements are listed if their shortest distance is within 1.25 times the larger of their nearest-neighbour distances. A shell ends at the widest gap in their distances that begins within 1.35 times the shortest. σ² is in Å². The last column is the share of the two atoms' separate motion at 300 K that their moving together removes.

| Pair | Length (Å) | In the primitive cell | σ² at 20 K | σ² at 100 K | σ² at 200 K | σ² at 300 K | σ² at 450 K | σ² at 600 K | Correlation |
| --- | --- | --- | --- | --- | --- | --- | --- | --- | --- |
| K–O | 2.578 | 1 | 0.0052 | 0.0056 | 0.0073 | 0.0097 | 0.0136 | 0.0177 | 49% |
| K–O | 2.602 | 1 | 0.0041 | 0.0046 | 0.0064 | 0.0085 | 0.0119 | 0.0154 | 27% |
| K–O | 2.648 | 1 | 0.0046 | 0.0053 | 0.0074 | 0.0099 | 0.0139 | 0.0181 | 25% |
| K–O | 2.649 | 1 | 0.0058 | 0.0065 | 0.0090 | 0.0122 | 0.0174 | 0.0227 | 45% |
| K–O | 2.678 | 1 | 0.0060 | 0.0070 | 0.0103 | 0.0142 | 0.0204 | 0.0268 | 38% |
| K–O | 2.681 | 1 | 0.0056 | 0.0061 | 0.0083 | 0.0111 | 0.0157 | 0.0204 | 37% |
| K–O | 2.689 | 1 | 0.0054 | 0.0059 | 0.0078 | 0.0104 | 0.0146 | 0.0190 | 29% |
| K–O | 2.696 | 1 | 0.0057 | 0.0077 | 0.0122 | 0.0173 | 0.0251 | 0.0330 | 36% |
| K–O | 2.701 | 1 | 0.0055 | 0.0061 | 0.0082 | 0.0109 | 0.0154 | 0.0201 | 26% |
| K–O | 2.707 | 1 | 0.0061 | 0.0072 | 0.0105 | 0.0144 | 0.0207 | 0.0272 | 33% |
| K–O | 2.709 | 1 | 0.0055 | 0.0059 | 0.0079 | 0.0106 | 0.0149 | 0.0194 | 25% |
| K–O | 2.715 | 1 | 0.0056 | 0.0060 | 0.0081 | 0.0108 | 0.0152 | 0.0199 | 26% |
| K–O | 2.721 | 1 | 0.0053 | 0.0057 | 0.0077 | 0.0103 | 0.0145 | 0.0188 | 27% |
| K–O | 2.725 | 1 | 0.0061 | 0.0078 | 0.0120 | 0.0168 | 0.0243 | 0.0319 | 32% |
| K–O | 2.727 | 1 | 0.0067 | 0.0078 | 0.0113 | 0.0156 | 0.0224 | 0.0294 | 37% |
| K–O | 2.742 | 1 | 0.0057 | 0.0062 | 0.0085 | 0.0114 | 0.0161 | 0.0210 | 20% |
| K–O | 2.743 | 1 | 0.0056 | 0.0061 | 0.0083 | 0.0111 | 0.0157 | 0.0205 | 21% |
| K–O | 2.748 | 1 | 0.0055 | 0.0060 | 0.0081 | 0.0108 | 0.0153 | 0.0200 | 20% |
| K–O | 2.753 | 1 | 0.0056 | 0.0061 | 0.0083 | 0.0111 | 0.0157 | 0.0205 | 19% |
| K–O | 2.760 | 1 | 0.0057 | 0.0063 | 0.0085 | 0.0115 | 0.0162 | 0.0212 | 20% |
| K–O | 2.761 | 1 | 0.0062 | 0.0070 | 0.0099 | 0.0135 | 0.0193 | 0.0253 | 23% |
| K–O | 2.764 | 1 | 0.0059 | 0.0065 | 0.0089 | 0.0120 | 0.0170 | 0.0222 | 21% |
| K–O | 2.767 | 1 | 0.0059 | 0.0065 | 0.0089 | 0.0121 | 0.0172 | 0.0224 | 20% |
| K–O | 2.768 | 1 | 0.0058 | 0.0063 | 0.0086 | 0.0116 | 0.0165 | 0.0215 | 20% |
| K–O | 2.768 | 1 | 0.0063 | 0.0072 | 0.0103 | 0.0141 | 0.0202 | 0.0265 | 22% |
| K–O | 2.770 | 1 | 0.0057 | 0.0063 | 0.0086 | 0.0116 | 0.0165 | 0.0215 | 18% |
| K–O | 2.770 | 1 | 0.0057 | 0.0063 | 0.0086 | 0.0115 | 0.0164 | 0.0214 | 18% |
| K–O | 2.772 | 1 | 0.0063 | 0.0071 | 0.0102 | 0.0139 | 0.0199 | 0.0261 | 22% |
| K–O | 2.773 | 1 | 0.0059 | 0.0065 | 0.0090 | 0.0121 | 0.0172 | 0.0225 | 20% |
| K–O | 2.775 | 1 | 0.0062 | 0.0069 | 0.0097 | 0.0133 | 0.0189 | 0.0248 | 28% |
| K–O | 2.779 | 1 | 0.0060 | 0.0067 | 0.0092 | 0.0125 | 0.0178 | 0.0233 | 18% |
| K–O | 2.784 | 1 | 0.0069 | 0.0091 | 0.0142 | 0.0201 | 0.0292 | 0.0385 | 28% |
| K–O | 2.785 | 1 | 0.0057 | 0.0063 | 0.0086 | 0.0115 | 0.0164 | 0.0214 | 18% |
| K–O | 2.787 | 1 | 0.0060 | 0.0067 | 0.0092 | 0.0125 | 0.0178 | 0.0233 | 19% |
| K–O | 2.791 | 1 | 0.0071 | 0.0083 | 0.0122 | 0.0169 | 0.0244 | 0.0321 | 17% |
| K–O | 2.794 | 1 | 0.0080 | 0.0109 | 0.0177 | 0.0253 | 0.0370 | 0.0490 | 41% |
| K–O | 2.794 | 1 | 0.0059 | 0.0065 | 0.0090 | 0.0121 | 0.0172 | 0.0225 | 17% |
| K–O | 2.796 | 1 | 0.0058 | 0.0064 | 0.0088 | 0.0118 | 0.0168 | 0.0219 | 16% |
| K–O | 2.799 | 1 | 0.0069 | 0.0081 | 0.0118 | 0.0163 | 0.0236 | 0.0309 | 19% |
| K–O | 2.799 | 1 | 0.0058 | 0.0064 | 0.0087 | 0.0117 | 0.0166 | 0.0217 | 16% |
| K–O | 2.800 | 1 | 0.0058 | 0.0065 | 0.0089 | 0.0120 | 0.0171 | 0.0223 | 16% |
| K–O | 2.801 | 1 | 0.0074 | 0.0093 | 0.0144 | 0.0203 | 0.0295 | 0.0389 | 24% |
| K–O | 2.802 | 1 | 0.0061 | 0.0067 | 0.0094 | 0.0127 | 0.0181 | 0.0237 | 15% |
| K–O | 2.810 | 1 | 0.0061 | 0.0068 | 0.0095 | 0.0128 | 0.0183 | 0.0239 | 14% |
| K–O | 2.812 | 1 | 0.0058 | 0.0064 | 0.0088 | 0.0119 | 0.0169 | 0.0220 | 15% |
| K–O | 2.816 | 1 | 0.0059 | 0.0066 | 0.0092 | 0.0124 | 0.0177 | 0.0232 | 16% |
| K–O | 2.818 | 1 | 0.0059 | 0.0065 | 0.0090 | 0.0122 | 0.0173 | 0.0226 | 13% |
| K–O | 2.821 | 1 | 0.0062 | 0.0069 | 0.0097 | 0.0133 | 0.0189 | 0.0248 | 16% |
| K–O | 2.825 | 1 | 0.0061 | 0.0068 | 0.0096 | 0.0130 | 0.0186 | 0.0244 | 16% |
| K–O | 2.825 | 1 | 0.0062 | 0.0073 | 0.0105 | 0.0144 | 0.0207 | 0.0272 | 14% |
| K–O | 2.828 | 1 | 0.0059 | 0.0065 | 0.0091 | 0.0122 | 0.0174 | 0.0228 | 15% |
| K–O | 2.829 | 1 | 0.0072 | 0.0084 | 0.0125 | 0.0174 | 0.0252 | 0.0332 | 15% |
| K–O | 2.831 | 1 | 0.0072 | 0.0085 | 0.0126 | 0.0175 | 0.0253 | 0.0333 | 13% |
| K–O | 2.836 | 1 | 0.0068 | 0.0080 | 0.0118 | 0.0163 | 0.0235 | 0.0309 | 16% |
| K–O | 2.836 | 1 | 0.0061 | 0.0069 | 0.0097 | 0.0131 | 0.0188 | 0.0246 | 15% |
| K–O | 2.840 | 1 | 0.0059 | 0.0066 | 0.0091 | 0.0123 | 0.0176 | 0.0230 | 15% |
| K–O | 2.841 | 1 | 0.0058 | 0.0065 | 0.0089 | 0.0120 | 0.0170 | 0.0223 | 15% |
| K–O | 2.841 | 1 | 0.0059 | 0.0066 | 0.0091 | 0.0123 | 0.0175 | 0.0229 | 13% |
| K–O | 2.844 | 1 | 0.0060 | 0.0067 | 0.0093 | 0.0126 | 0.0179 | 0.0234 | 15% |
| K–O | 2.845 | 1 | 0.0059 | 0.0065 | 0.0090 | 0.0122 | 0.0173 | 0.0226 | 13% |
| K–O | 2.847 | 1 | 0.0063 | 0.0070 | 0.0099 | 0.0135 | 0.0193 | 0.0253 | 11% |
| K–O | 2.848 | 1 | 0.0060 | 0.0066 | 0.0092 | 0.0125 | 0.0178 | 0.0232 | 15% |
| K–O | 2.849 | 1 | 0.0059 | 0.0066 | 0.0092 | 0.0124 | 0.0177 | 0.0231 | 14% |
| K–O | 2.849 | 1 | 0.0066 | 0.0078 | 0.0114 | 0.0157 | 0.0226 | 0.0297 | 12% |
| K–O | 2.853 | 1 | 0.0067 | 0.0078 | 0.0114 | 0.0157 | 0.0226 | 0.0296 | 14% |
| K–O | 2.856 | 1 | 0.0060 | 0.0067 | 0.0093 | 0.0127 | 0.0181 | 0.0236 | 16% |
| K–O | 2.867 | 1 | 0.0059 | 0.0066 | 0.0091 | 0.0124 | 0.0176 | 0.0230 | 13% |
| K–O | 2.876 | 1 | 0.0069 | 0.0083 | 0.0124 | 0.0173 | 0.0250 | 0.0328 | 11% |
| K–O | 2.882 | 1 | 0.0060 | 0.0067 | 0.0093 | 0.0126 | 0.0179 | 0.0234 | 12% |
| K–O | 2.883 | 1 | 0.0061 | 0.0068 | 0.0095 | 0.0129 | 0.0184 | 0.0241 | 12% |
| K–O | 2.885 | 1 | 0.0060 | 0.0067 | 0.0093 | 0.0127 | 0.0180 | 0.0236 | 11% |
| K–O | 2.892 | 1 | 0.0063 | 0.0071 | 0.0101 | 0.0138 | 0.0197 | 0.0258 | 11% |
| K–O | 2.893 | 1 | 0.0067 | 0.0078 | 0.0114 | 0.0157 | 0.0226 | 0.0296 | 9% |
| K–O | 2.895 | 1 | 0.0067 | 0.0080 | 0.0119 | 0.0165 | 0.0238 | 0.0313 | 8% |
| K–O | 2.945 | 1 | 0.0068 | 0.0079 | 0.0116 | 0.0160 | 0.0230 | 0.0303 | 8% |
| K–O | 2.945 | 1 | 0.0066 | 0.0078 | 0.0114 | 0.0157 | 0.0226 | 0.0297 | 10% |
| K–O | 3.025 | 1 | 0.0080 | 0.0106 | 0.0169 | 0.0241 | 0.0351 | 0.0464 | 0% |
| K–O | 3.076 | 1 | 0.0080 | 0.0110 | 0.0178 | 0.0253 | 0.0370 | 0.0489 | −6% |
| K–O | 3.104 | 1 | 0.0079 | 0.0103 | 0.0164 | 0.0232 | 0.0338 | 0.0446 | 9% |
| K–O | 3.112 | 1 | 0.0095 | 0.0139 | 0.0233 | 0.0336 | 0.0494 | 0.0654 | 4% |
| K–O | 3.156 | 1 | 0.0080 | 0.0110 | 0.0179 | 0.0255 | 0.0374 | 0.0494 | −3% |
| K–O | 3.158 | 1 | 0.0108 | 0.0175 | 0.0304 | 0.0442 | 0.0653 | 0.0866 | −5% |
| K–O | 3.172 | 1 | 0.0087 | 0.0118 | 0.0192 | 0.0274 | 0.0402 | 0.0531 | 7% |
| K–O | 3.183 | 1 | 0.0059 | 0.0084 | 0.0139 | 0.0197 | 0.0288 | 0.0380 | 1% |
| K–O | 3.183 | 1 | 0.0059 | 0.0068 | 0.0097 | 0.0132 | 0.0188 | 0.0246 | 6% |
| K–O | 3.196 | 1 | 0.0130 | 0.0240 | 0.0434 | 0.0637 | 0.0946 | 0.1257 | −10% |
| K–O | 3.371 | 1 | 0.0109 | 0.0177 | 0.0309 | 0.0450 | 0.0666 | 0.0883 | −10% |
| V–O | 1.596 | 1 | 0.0014 | 0.0014 | 0.0014 | 0.0014 | 0.0015 | 0.0017 | 89% |
| V–O | 1.646 | 1 | 0.0015 | 0.0015 | 0.0015 | 0.0015 | 0.0017 | 0.0019 | 90% |
| V–O | 1.660 | 1 | 0.0015 | 0.0015 | 0.0016 | 0.0016 | 0.0018 | 0.0020 | 89% |
| V–O | 1.784 | 1 | 0.0022 | 0.0023 | 0.0024 | 0.0028 | 0.0034 | 0.0042 | 72% |
| V–O | 1.790 | 1 | 0.0020 | 0.0020 | 0.0021 | 0.0023 | 0.0027 | 0.0032 | 78% |
| V–O | 1.805 | 1 | 0.0020 | 0.0020 | 0.0021 | 0.0023 | 0.0027 | 0.0032 | 73% |
| V–O | 1.821 | 1 | 0.0023 | 0.0024 | 0.0026 | 0.0029 | 0.0036 | 0.0044 | 70% |
| V–O | 1.923 | 1 | 0.0030 | 0.0031 | 0.0035 | 0.0042 | 0.0055 | 0.0069 | 62% |
| V–O | 2.067 | 1 | 0.0041 | 0.0044 | 0.0056 | 0.0073 | 0.0101 | 0.0131 | 30% |
| Nb–O | 1.802 | 1 | 0.0016 | 0.0016 | 0.0016 | 0.0017 | 0.0020 | 0.0023 | 76% |
| Nb–O | 1.830 | 1 | 0.0017 | 0.0017 | 0.0018 | 0.0019 | 0.0023 | 0.0027 | 72% |
| Nb–O | 1.915 | 1 | 0.0022 | 0.0023 | 0.0026 | 0.0030 | 0.0039 | 0.0048 | 57% |
| Nb–O | 1.944 | 1 | 0.0023 | 0.0024 | 0.0027 | 0.0033 | 0.0042 | 0.0053 | 53% |
| Nb–O | 1.996 | 1 | 0.0024 | 0.0025 | 0.0030 | 0.0036 | 0.0047 | 0.0059 | 44% |
| Nb–O | 2.000 | 1 | 0.0023 | 0.0024 | 0.0028 | 0.0034 | 0.0045 | 0.0056 | 42% |
| Nb–O | 2.011 | 1 | 0.0027 | 0.0028 | 0.0033 | 0.0040 | 0.0053 | 0.0067 | 50% |
| Nb–O | 2.016 | 1 | 0.0024 | 0.0025 | 0.0030 | 0.0036 | 0.0047 | 0.0059 | 40% |
| Nb–O | 2.051 | 1 | 0.0026 | 0.0028 | 0.0034 | 0.0043 | 0.0057 | 0.0073 | 35% |
| Nb–O | 2.097 | 1 | 0.0028 | 0.0030 | 0.0038 | 0.0048 | 0.0065 | 0.0083 | 35% |
| Nb–O | 2.117 | 1 | 0.0025 | 0.0027 | 0.0032 | 0.0040 | 0.0053 | 0.0067 | 41% |
| Nb–O | 2.169 | 1 | 0.0024 | 0.0026 | 0.0032 | 0.0040 | 0.0054 | 0.0069 | 40% |
| Sb–O | 1.922 | 1 | 0.0018 | 0.0019 | 0.0019 | 0.0021 | 0.0026 | 0.0031 | 64% |
| Sb–O | 1.952 | 1 | 0.0020 | 0.0020 | 0.0021 | 0.0024 | 0.0030 | 0.0037 | 54% |
| Sb–O | 1.955 | 1 | 0.0020 | 0.0020 | 0.0021 | 0.0024 | 0.0030 | 0.0037 | 53% |
| Sb–O | 1.964 | 1 | 0.0021 | 0.0021 | 0.0023 | 0.0026 | 0.0033 | 0.0040 | 54% |
| Sb–O | 1.965 | 1 | 0.0020 | 0.0020 | 0.0022 | 0.0025 | 0.0032 | 0.0039 | 54% |
| Sb–O | 1.988 | 1 | 0.0020 | 0.0021 | 0.0023 | 0.0027 | 0.0034 | 0.0042 | 47% |
| Sb–O | 1.989 | 1 | 0.0020 | 0.0021 | 0.0023 | 0.0027 | 0.0034 | 0.0043 | 56% |
| Sb–O | 1.991 | 1 | 0.0021 | 0.0021 | 0.0023 | 0.0027 | 0.0034 | 0.0042 | 46% |
| Sb–O | 2.000 | 1 | 0.0022 | 0.0022 | 0.0025 | 0.0029 | 0.0037 | 0.0046 | 46% |
| Sb–O | 2.006 | 1 | 0.0022 | 0.0022 | 0.0025 | 0.0029 | 0.0037 | 0.0047 | 45% |
| Sb–O | 2.009 | 1 | 0.0021 | 0.0022 | 0.0025 | 0.0029 | 0.0037 | 0.0046 | 51% |
| Sb–O | 2.071 | 1 | 0.0025 | 0.0027 | 0.0032 | 0.0040 | 0.0054 | 0.0068 | 44% |
| Ta–O | 1.831 | 1 | 0.0015 | 0.0016 | 0.0016 | 0.0018 | 0.0021 | 0.0024 | 73% |
| Ta–O | 1.939 | 1 | 0.0019 | 0.0020 | 0.0023 | 0.0026 | 0.0034 | 0.0042 | 58% |
| Ta–O | 1.957 | 1 | 0.0020 | 0.0021 | 0.0023 | 0.0027 | 0.0035 | 0.0043 | 59% |
| Ta–O | 1.968 | 1 | 0.0020 | 0.0021 | 0.0023 | 0.0027 | 0.0035 | 0.0043 | 47% |
| Ta–O | 1.972 | 1 | 0.0022 | 0.0023 | 0.0027 | 0.0033 | 0.0043 | 0.0054 | 52% |
| Ta–O | 1.978 | 1 | 0.0020 | 0.0021 | 0.0024 | 0.0028 | 0.0036 | 0.0045 | 45% |
| Ta–O | 1.979 | 1 | 0.0021 | 0.0022 | 0.0025 | 0.0030 | 0.0038 | 0.0048 | 46% |
| Ta–O | 1.990 | 1 | 0.0021 | 0.0022 | 0.0026 | 0.0031 | 0.0040 | 0.0050 | 44% |
| Ta–O | 2.012 | 1 | 0.0024 | 0.0025 | 0.0029 | 0.0034 | 0.0045 | 0.0056 | 53% |
| Ta–O | 2.022 | 1 | 0.0024 | 0.0025 | 0.0031 | 0.0039 | 0.0051 | 0.0065 | 45% |
| Ta–O | 2.062 | 1 | 0.0025 | 0.0027 | 0.0034 | 0.0042 | 0.0057 | 0.0073 | 37% |
| Ta–O | 2.171 | 1 | 0.0023 | 0.0026 | 0.0033 | 0.0041 | 0.0056 | 0.0071 | 39% |
| K–V | 3.203 | 1 | 0.0043 | 0.0057 | 0.0093 | 0.0132 | 0.0193 | 0.0255 | 33% |
| K–V | 3.256 | 1 | 0.0035 | 0.0043 | 0.0065 | 0.0091 | 0.0132 | 0.0174 | 34% |
| K–V | 3.348 | 1 | 0.0032 | 0.0036 | 0.0052 | 0.0071 | 0.0102 | 0.0134 | 42% |
| K–V | 3.404 | 1 | 0.0042 | 0.0056 | 0.0089 | 0.0127 | 0.0186 | 0.0246 | 23% |
| K–V | 3.440 | 1 | 0.0038 | 0.0048 | 0.0074 | 0.0104 | 0.0151 | 0.0199 | 31% |
| K–V | 3.581 | 1 | 0.0041 | 0.0054 | 0.0086 | 0.0122 | 0.0178 | 0.0236 | 17% |
| K–V | 3.589 | 1 | 0.0042 | 0.0059 | 0.0096 | 0.0137 | 0.0200 | 0.0265 | 21% |
| K–V | 3.635 | 1 | 0.0041 | 0.0053 | 0.0084 | 0.0119 | 0.0173 | 0.0229 | 31% |
| K–V | 3.758 | 1 | 0.0056 | 0.0094 | 0.0165 | 0.0241 | 0.0357 | 0.0474 | −1% |
| K–V | 3.969 | 1 | 0.0052 | 0.0083 | 0.0143 | 0.0208 | 0.0306 | 0.0406 | 10% |
| K–V | 4.032 | 1 | 0.0045 | 0.0061 | 0.0100 | 0.0143 | 0.0210 | 0.0278 | 19% |
| K–V | 4.051 | 1 | 0.0044 | 0.0061 | 0.0100 | 0.0143 | 0.0210 | 0.0277 | 19% |
| K–V | 4.072 | 1 | 0.0051 | 0.0077 | 0.0133 | 0.0192 | 0.0283 | 0.0376 | 14% |
| K–V | 4.104 | 1 | 0.0048 | 0.0067 | 0.0111 | 0.0160 | 0.0235 | 0.0311 | 26% |

Where a shell is narrow, a measurement sees its thermal σ² and the static variance of its lengths added together. By kind, and split at any gap of over 0.2 Å, these are:

| Pair | Contacts in the primitive cell | Mean length (Å) | Static variance (Å²) | Thermal σ² at 20 K (Å²) | At 300 K | Range of lengths (Å) | Range of σ² at 300 K |
| --- | --- | --- | --- | --- | --- | --- | --- |
| K–O | 87 | 2.838 | 0.0202 | 0.0064 | 0.0156 | 2.578 to 3.371 | 0.0085 to 0.0637 |
| V–O | 9 | 1.788 | 0.0190 | 0.0022 | 0.0029 | 1.596 to 2.067 | 0.0014 to 0.0073 |
| Nb–O | 12 | 1.996 | 0.0111 | 0.0023 | 0.0035 | 1.802 to 2.169 | 0.0017 to 0.0048 |
| Sb–O | 12 | 1.984 | 0.0013 | 0.0021 | 0.0028 | 1.922 to 2.071 | 0.0021 to 0.0040 |
| Ta–O | 12 | 1.990 | 0.0058 | 0.0021 | 0.0031 | 1.831 to 2.171 | 0.0018 to 0.0042 |
| K–V from 3.20 Å | 9 | 3.468 | 0.0304 | 0.0041 | 0.0127 | 3.203 to 3.758 | 0.0071 to 0.0241 |
| K–V from 3.97 Å | 5 | 4.046 | 0.0020 | 0.0048 | 0.0169 | 3.969 to 4.104 | 0.0143 to 0.0208 |

#### Pair distribution

Every pair within 13.5 Å adds a Gaussian of variance σ² at its distance. With ρᵢⱼ(r) the pairs of two elements per Å and per atom, each counted from both of its atoms, ρ the atoms per Å³ and w an element's weight, G(r) = Σ wᵢ·wⱼ·ρᵢⱼ(r)/(⟨w⟩²·r) − 4πr·ρ. Here ρ = 1/13.204. For X-rays w is taken as the atomic number, and for neutrons it is the natural element's scattering length in pymatgen's table. That length is negative for V, whose pairs with the other elements give negative peaks. At 300 K, in 1/Å²:

| r (Å) | X-rays | neutrons |
| --- | --- | --- |
| 1.20 | −1.14 | −1.14 |
| 1.30 | −1.24 | −1.24 |
| 1.40 | −1.33 | −1.33 |
| 1.50 | −1.42 | −1.43 |
| 1.60 | −1.19 | −1.57 |
| 1.70 | −1.35 | −1.63 |
| 1.80 | −0.30 | −0.68 |
| 1.90 | 1.36 | 1.19 |
| 2.00 | 4.18 | 4.05 |
| 2.10 | −0.13 | 0.00 |
| 2.20 | −1.54 | −1.48 |
| 2.30 | −2.13 | −2.11 |
| 2.40 | −2.22 | −2.02 |
| 2.50 | −2.12 | −1.70 |
| 2.60 | −1.60 | −0.41 |
| 2.70 | −0.37 | 4.20 |
| 2.80 | 0.46 | 8.31 |
| 2.90 | −0.57 | 4.60 |
| 3.00 | −1.64 | −0.17 |
| 3.10 | −1.56 | −1.93 |
| 3.20 | −1.93 | −2.21 |
| 3.30 | 0.52 | −1.63 |
| 3.40 | 5.23 | −0.50 |
| 3.50 | 3.91 | −0.99 |
| 3.60 | −0.89 | −2.40 |
| 3.70 | −2.59 | −2.82 |
| 3.80 | −2.06 | −2.22 |
| 3.90 | 4.83 | 0.34 |
| 4.00 | 9.02 | 1.54 |
| 4.10 | −0.96 | −1.40 |
| 4.20 | −2.06 | −2.01 |
| 4.30 | 0.08 | −0.30 |
| 4.40 | 3.23 | 2.88 |
| 4.50 | 2.45 | 2.75 |
| 4.60 | −0.75 | 0.46 |
| 4.70 | −1.82 | 1.10 |
| 4.80 | −1.29 | 3.97 |
| 4.90 | −1.31 | 4.43 |
| 5.00 | −2.46 | 1.27 |
| 5.10 | −3.60 | −1.63 |
| 5.20 | −4.22 | −2.88 |
| 5.30 | −4.28 | −3.31 |
| 5.40 | −3.55 | −3.02 |
| 5.50 | 1.10 | −0.82 |
| 5.60 | 10.93 | 2.34 |
| 5.70 | 4.84 | 0.82 |
| 5.80 | −0.61 | −0.55 |
| 5.90 | 0.89 | 1.32 |
| 6.00 | 1.15 | 1.75 |
| 6.10 | −1.34 | 0.14 |
| 6.20 | −2.18 | 0.96 |
| 6.30 | −1.83 | 1.55 |
| 6.40 | −0.47 | −0.19 |
| 6.50 | 3.89 | −1.06 |
| 6.60 | 5.95 | −1.14 |
| 6.70 | 2.18 | −2.04 |
| 6.80 | 1.46 | −2.01 |
| 6.90 | 1.75 | −1.49 |
| 7.00 | −0.22 | −1.45 |
| 7.10 | −0.02 | −0.05 |
| 7.20 | 0.21 | 1.35 |
| 7.30 | −1.41 | 2.27 |
| 7.40 | −2.04 | 4.34 |
| 7.50 | −2.86 | 3.30 |
| 7.60 | −4.22 | −0.68 |
| 7.70 | −4.81 | −3.30 |
| 7.80 | −4.39 | −3.71 |
| 7.90 | −0.68 | −2.61 |
| 8.00 | 0.06 | −1.88 |

#### Kinetic energies and isotopes

An atom's kinetic energy K is half of its share of every mode's energy, and its mean force constant is its mass times its mean square angular frequency. K exceeds the classical 3kT/2 by an amount that, when hot, goes as the force constant over the mass, so among one element's sites the stiffest draws the heavy isotopes most. Modes too soft to count elsewhere are given their classical energy here. For a nominal isotope one unit heavier than the element's mean mass m, whether or not it has one, ln β = (K/kT − 3/2)/(m + 1), to first order in the mass. For the first site below at 300 K that is (53.376/25.852 − 1.5)/(16.00 + 1) = 33.22×10⁻³. Between two phases at equilibrium the difference of their 1000 ln β is the vibrational part of the fractionation, per thousand. In the heaviest elements the nucleus's size matters more.

| Element | Atoms | Nearest neighbour (Å) | K at 20 K (meV) | K at 300 K | K at 600 K | Force constant (N/m) | 1000 ln β at 300 K | At 600 K |
| --- | --- | --- | --- | --- | --- | --- | --- | --- |
| O | 1 | 1.990 | 40.073 | 53.376 | 85.553 | 210 | 33.22 | 9.10 |
| O | 1 | 1.965 | 39.994 | 53.618 | 85.728 | 216 | 33.77 | 9.30 |
| O | 1 | 1.596 | 40.592 | 56.651 | 88.144 | 290 | 40.67 | 12.05 |
| O | 1 | 1.831 | 42.343 | 55.862 | 87.202 | 257 | 38.88 | 10.97 |
| O | 1 | 1.957 | 40.843 | 54.079 | 85.996 | 223 | 34.82 | 9.60 |
| O | 1 | 1.922 | 39.441 | 53.310 | 85.554 | 211 | 33.07 | 9.10 |
| O | 1 | 1.802 | 39.040 | 54.050 | 86.148 | 229 | 34.75 | 9.78 |
| O | 1 | 1.821 | 42.733 | 55.262 | 86.597 | 238 | 37.51 | 10.29 |
| O | 1 | 1.978 | 40.641 | 53.863 | 85.857 | 219 | 34.33 | 9.44 |
| O | 1 | 1.952 | 39.726 | 53.520 | 85.681 | 214 | 33.55 | 9.24 |
| O | 1 | 1.660 | 38.658 | 54.928 | 86.866 | 251 | 36.75 | 10.59 |
| O | 1 | 1.944 | 39.438 | 53.331 | 85.604 | 213 | 33.12 | 9.16 |
| O | 1 | 1.979 | 40.402 | 53.595 | 85.683 | 214 | 33.72 | 9.25 |
| O | 1 | 1.964 | 39.124 | 52.833 | 85.235 | 202 | 31.98 | 8.74 |
| O | 1 | 1.646 | 38.485 | 55.258 | 87.155 | 260 | 37.50 | 10.92 |
| O | 1 | 1.830 | 40.811 | 54.763 | 86.532 | 239 | 36.37 | 10.21 |
| O | 1 | 1.915 | 39.974 | 53.486 | 85.662 | 214 | 33.47 | 9.22 |
| O | 1 | 1.939 | 41.944 | 54.928 | 86.523 | 237 | 36.75 | 10.20 |
| O | 1 | 1.805 | 38.682 | 53.145 | 85.499 | 210 | 32.69 | 9.04 |
| O | 1 | 1.784 | 41.921 | 55.170 | 86.600 | 239 | 37.30 | 10.29 |
| O | 1 | 1.968 | 40.962 | 54.165 | 86.050 | 224 | 35.01 | 9.66 |
| O | 1 | 1.955 | 40.252 | 53.830 | 85.862 | 219 | 34.25 | 9.45 |
| O | 1 | 1.790 | 38.483 | 53.429 | 85.652 | 214 | 33.34 | 9.21 |
| O | 1 | 2.022 | 41.950 | 54.424 | 86.114 | 225 | 35.60 | 9.74 |
| K | 1 | 2.721 | 17.232 | 41.408 | 78.889 | 83 | 2.54 | 0.64 |
| K | 1 | 2.764 | 16.794 | 41.277 | 78.822 | 79 | 2.41 | 0.61 |
| K | 1 | 2.681 | 14.785 | 40.792 | 78.576 | 64 | 1.94 | 0.49 |
| K | 1 | 2.602 | 13.330 | 40.477 | 78.416 | 54 | 1.64 | 0.41 |
| K | 1 | 2.689 | 17.523 | 41.506 | 78.940 | 86 | 2.63 | 0.67 |
| K | 1 | 2.767 | 16.773 | 41.271 | 78.819 | 79 | 2.41 | 0.61 |
| K | 1 | 2.578 | 15.774 | 41.092 | 78.730 | 73 | 2.23 | 0.57 |
| K | 1 | 2.678 | 12.986 | 40.355 | 78.354 | 50 | 1.52 | 0.38 |
| V | 1 | 1.596 | 34.593 | 52.054 | 85.113 | 646 | 9.89 | 2.81 |
| V | 1 | 1.646 | 38.465 | 54.909 | 86.808 | 792 | 12.01 | 3.45 |
| Nb | 1 | 1.802 | 24.035 | 45.008 | 80.886 | 504 | 2.57 | 0.69 |
| Nb | 1 | 1.830 | 24.876 | 45.331 | 81.049 | 528 | 2.70 | 0.72 |
| Sb | 1 | 1.922 | 23.128 | 44.109 | 80.341 | 547 | 1.68 | 0.44 |
| Sb | 1 | 1.952 | 23.042 | 44.152 | 80.368 | 552 | 1.69 | 0.44 |
| Ta | 1 | 1.831 | 17.052 | 42.270 | 79.403 | 542 | 0.74 | 0.20 |
| Ta | 1 | 1.939 | 17.510 | 42.118 | 79.292 | 506 | 0.71 | 0.18 |

### Ordering F2-26

The phonons are the learned potential's, from a supercell of 2880 atoms and a mesh of 10×10×4 wave vectors. Distances are those of its static structure, with no thermal expansion.

#### Near contacts

Each row is a set of contacts that symmetry makes equal, in the first shell of its two elements. Two elements are listed if their shortest distance is within 1.25 times the larger of their nearest-neighbour distances. A shell ends at the widest gap in their distances that begins within 1.35 times the shortest. σ² is in Å². The last column is the share of the two atoms' separate motion at 300 K that their moving together removes.

| Pair | Length (Å) | In the primitive cell | σ² at 20 K | σ² at 100 K | σ² at 200 K | σ² at 300 K | σ² at 450 K | σ² at 600 K | Correlation |
| --- | --- | --- | --- | --- | --- | --- | --- | --- | --- |
| K–O | 2.566 | 1 | 0.0051 | 0.0054 | 0.0070 | 0.0092 | 0.0128 | 0.0166 | 50% |
| K–O | 2.618 | 1 | 0.0042 | 0.0048 | 0.0068 | 0.0091 | 0.0128 | 0.0167 | 28% |
| K–O | 2.643 | 1 | 0.0057 | 0.0064 | 0.0088 | 0.0119 | 0.0169 | 0.0221 | 46% |
| K–O | 2.673 | 1 | 0.0056 | 0.0062 | 0.0084 | 0.0113 | 0.0160 | 0.0209 | 39% |
| K–O | 2.674 | 1 | 0.0056 | 0.0073 | 0.0114 | 0.0160 | 0.0232 | 0.0305 | 40% |
| K–O | 2.681 | 1 | 0.0053 | 0.0057 | 0.0076 | 0.0101 | 0.0142 | 0.0184 | 32% |
| K–O | 2.692 | 1 | 0.0058 | 0.0068 | 0.0098 | 0.0134 | 0.0192 | 0.0252 | 36% |
| K–O | 2.693 | 1 | 0.0056 | 0.0061 | 0.0083 | 0.0111 | 0.0157 | 0.0205 | 27% |
| K–O | 2.698 | 1 | 0.0048 | 0.0057 | 0.0081 | 0.0109 | 0.0155 | 0.0202 | 22% |
| K–O | 2.702 | 1 | 0.0060 | 0.0076 | 0.0116 | 0.0163 | 0.0235 | 0.0309 | 34% |
| K–O | 2.702 | 1 | 0.0060 | 0.0071 | 0.0105 | 0.0145 | 0.0208 | 0.0273 | 35% |
| K–O | 2.718 | 1 | 0.0054 | 0.0059 | 0.0079 | 0.0105 | 0.0148 | 0.0192 | 26% |
| K–O | 2.725 | 1 | 0.0067 | 0.0078 | 0.0113 | 0.0156 | 0.0224 | 0.0294 | 37% |
| K–O | 2.748 | 1 | 0.0056 | 0.0062 | 0.0083 | 0.0112 | 0.0158 | 0.0206 | 20% |
| K–O | 2.749 | 1 | 0.0057 | 0.0062 | 0.0084 | 0.0113 | 0.0160 | 0.0209 | 22% |
| K–O | 2.752 | 1 | 0.0062 | 0.0071 | 0.0101 | 0.0138 | 0.0198 | 0.0259 | 24% |
| K–O | 2.753 | 1 | 0.0060 | 0.0067 | 0.0093 | 0.0125 | 0.0179 | 0.0234 | 24% |
| K–O | 2.754 | 1 | 0.0056 | 0.0061 | 0.0082 | 0.0110 | 0.0155 | 0.0203 | 21% |
| K–O | 2.759 | 1 | 0.0060 | 0.0066 | 0.0091 | 0.0124 | 0.0176 | 0.0230 | 20% |
| K–O | 2.763 | 1 | 0.0063 | 0.0069 | 0.0096 | 0.0131 | 0.0186 | 0.0244 | 22% |
| K–O | 2.763 | 1 | 0.0066 | 0.0087 | 0.0135 | 0.0190 | 0.0276 | 0.0363 | 31% |
| K–O | 2.768 | 1 | 0.0070 | 0.0082 | 0.0120 | 0.0166 | 0.0240 | 0.0315 | 20% |
| K–O | 2.769 | 1 | 0.0062 | 0.0070 | 0.0099 | 0.0135 | 0.0193 | 0.0253 | 32% |
| K–O | 2.773 | 1 | 0.0057 | 0.0062 | 0.0084 | 0.0113 | 0.0159 | 0.0208 | 22% |
| K–O | 2.775 | 1 | 0.0057 | 0.0063 | 0.0087 | 0.0117 | 0.0166 | 0.0217 | 22% |
| K–O | 2.780 | 1 | 0.0060 | 0.0067 | 0.0094 | 0.0127 | 0.0182 | 0.0238 | 19% |
| K–O | 2.781 | 1 | 0.0058 | 0.0063 | 0.0087 | 0.0117 | 0.0166 | 0.0217 | 20% |
| K–O | 2.784 | 1 | 0.0058 | 0.0064 | 0.0088 | 0.0118 | 0.0168 | 0.0219 | 21% |
| K–O | 2.787 | 1 | 0.0058 | 0.0063 | 0.0087 | 0.0117 | 0.0166 | 0.0216 | 17% |
| K–O | 2.789 | 1 | 0.0058 | 0.0063 | 0.0086 | 0.0116 | 0.0165 | 0.0215 | 19% |
| K–O | 2.792 | 1 | 0.0061 | 0.0067 | 0.0094 | 0.0127 | 0.0181 | 0.0237 | 19% |
| K–O | 2.798 | 1 | 0.0062 | 0.0071 | 0.0101 | 0.0137 | 0.0197 | 0.0258 | 21% |
| K–O | 2.799 | 1 | 0.0058 | 0.0064 | 0.0087 | 0.0117 | 0.0166 | 0.0217 | 18% |
| K–O | 2.800 | 1 | 0.0058 | 0.0064 | 0.0088 | 0.0119 | 0.0169 | 0.0221 | 16% |
| K–O | 2.802 | 1 | 0.0072 | 0.0085 | 0.0126 | 0.0175 | 0.0252 | 0.0332 | 19% |
| K–O | 2.802 | 1 | 0.0064 | 0.0072 | 0.0102 | 0.0139 | 0.0198 | 0.0260 | 16% |
| K–O | 2.803 | 1 | 0.0058 | 0.0064 | 0.0087 | 0.0117 | 0.0166 | 0.0217 | 18% |
| K–O | 2.804 | 1 | 0.0058 | 0.0064 | 0.0088 | 0.0118 | 0.0168 | 0.0220 | 20% |
| K–O | 2.807 | 1 | 0.0058 | 0.0063 | 0.0087 | 0.0117 | 0.0166 | 0.0217 | 17% |
| K–O | 2.807 | 1 | 0.0058 | 0.0064 | 0.0089 | 0.0120 | 0.0170 | 0.0222 | 18% |
| K–O | 2.808 | 1 | 0.0072 | 0.0084 | 0.0124 | 0.0173 | 0.0250 | 0.0329 | 20% |
| K–O | 2.808 | 1 | 0.0062 | 0.0069 | 0.0097 | 0.0131 | 0.0187 | 0.0245 | 17% |
| K–O | 2.810 | 1 | 0.0058 | 0.0065 | 0.0089 | 0.0120 | 0.0171 | 0.0223 | 15% |
| K–O | 2.811 | 1 | 0.0060 | 0.0066 | 0.0092 | 0.0124 | 0.0176 | 0.0231 | 16% |
| K–O | 2.811 | 1 | 0.0061 | 0.0068 | 0.0095 | 0.0130 | 0.0185 | 0.0242 | 17% |
| K–O | 2.815 | 1 | 0.0065 | 0.0076 | 0.0111 | 0.0153 | 0.0220 | 0.0289 | 17% |
| K–O | 2.815 | 1 | 0.0065 | 0.0073 | 0.0104 | 0.0142 | 0.0204 | 0.0267 | 14% |
| K–O | 2.817 | 1 | 0.0062 | 0.0070 | 0.0098 | 0.0134 | 0.0191 | 0.0250 | 19% |
| K–O | 2.818 | 1 | 0.0059 | 0.0065 | 0.0090 | 0.0122 | 0.0173 | 0.0226 | 16% |
| K–O | 2.819 | 1 | 0.0062 | 0.0070 | 0.0098 | 0.0134 | 0.0191 | 0.0250 | 17% |
| K–O | 2.822 | 1 | 0.0066 | 0.0078 | 0.0114 | 0.0158 | 0.0227 | 0.0298 | 19% |
| K–O | 2.823 | 1 | 0.0077 | 0.0100 | 0.0156 | 0.0221 | 0.0322 | 0.0424 | 20% |
| K–O | 2.827 | 1 | 0.0059 | 0.0066 | 0.0092 | 0.0124 | 0.0177 | 0.0231 | 15% |
| K–O | 2.829 | 1 | 0.0063 | 0.0071 | 0.0100 | 0.0137 | 0.0196 | 0.0257 | 14% |
| K–O | 2.832 | 1 | 0.0060 | 0.0066 | 0.0092 | 0.0124 | 0.0177 | 0.0231 | 14% |
| K–O | 2.833 | 1 | 0.0063 | 0.0074 | 0.0107 | 0.0147 | 0.0211 | 0.0276 | 15% |
| K–O | 2.839 | 1 | 0.0065 | 0.0074 | 0.0105 | 0.0144 | 0.0206 | 0.0270 | 14% |
| K–O | 2.841 | 1 | 0.0089 | 0.0127 | 0.0211 | 0.0303 | 0.0446 | 0.0590 | 33% |
| K–O | 2.844 | 1 | 0.0066 | 0.0075 | 0.0109 | 0.0149 | 0.0214 | 0.0281 | 13% |
| K–O | 2.844 | 1 | 0.0059 | 0.0066 | 0.0091 | 0.0123 | 0.0176 | 0.0230 | 18% |
| K–O | 2.846 | 1 | 0.0060 | 0.0067 | 0.0094 | 0.0127 | 0.0181 | 0.0237 | 18% |
| K–O | 2.849 | 1 | 0.0058 | 0.0065 | 0.0090 | 0.0121 | 0.0172 | 0.0225 | 13% |
| K–O | 2.850 | 1 | 0.0060 | 0.0067 | 0.0093 | 0.0126 | 0.0179 | 0.0235 | 15% |
| K–O | 2.856 | 1 | 0.0073 | 0.0086 | 0.0128 | 0.0178 | 0.0258 | 0.0339 | 16% |
| K–O | 2.857 | 1 | 0.0067 | 0.0080 | 0.0117 | 0.0163 | 0.0234 | 0.0308 | 16% |
| K–O | 2.859 | 1 | 0.0063 | 0.0071 | 0.0100 | 0.0137 | 0.0196 | 0.0257 | 12% |
| K–O | 2.861 | 1 | 0.0069 | 0.0082 | 0.0122 | 0.0169 | 0.0244 | 0.0321 | 11% |
| K–O | 2.864 | 1 | 0.0060 | 0.0067 | 0.0093 | 0.0126 | 0.0180 | 0.0235 | 14% |
| K–O | 2.864 | 1 | 0.0069 | 0.0083 | 0.0125 | 0.0174 | 0.0251 | 0.0331 | 13% |
| K–O | 2.865 | 1 | 0.0062 | 0.0070 | 0.0099 | 0.0134 | 0.0192 | 0.0252 | 14% |
| K–O | 2.865 | 1 | 0.0061 | 0.0068 | 0.0096 | 0.0131 | 0.0187 | 0.0244 | 13% |
| K–O | 2.870 | 1 | 0.0059 | 0.0066 | 0.0091 | 0.0124 | 0.0176 | 0.0231 | 11% |
| K–O | 2.884 | 1 | 0.0063 | 0.0072 | 0.0103 | 0.0141 | 0.0202 | 0.0265 | 15% |
| K–O | 2.884 | 1 | 0.0061 | 0.0068 | 0.0095 | 0.0130 | 0.0185 | 0.0242 | 13% |
| K–O | 2.938 | 1 | 0.0073 | 0.0090 | 0.0138 | 0.0193 | 0.0281 | 0.0370 | 9% |
| K–O | 2.949 | 1 | 0.0067 | 0.0080 | 0.0118 | 0.0163 | 0.0236 | 0.0310 | 11% |
| K–O | 3.037 | 1 | 0.0090 | 0.0126 | 0.0207 | 0.0297 | 0.0436 | 0.0577 | 11% |
| K–O | 3.085 | 1 | 0.0059 | 0.0068 | 0.0096 | 0.0131 | 0.0187 | 0.0245 | 7% |
| K–O | 3.101 | 1 | 0.0079 | 0.0106 | 0.0169 | 0.0240 | 0.0351 | 0.0464 | −1% |
| K–O | 3.115 | 1 | 0.0126 | 0.0227 | 0.0408 | 0.0598 | 0.0887 | 0.1179 | −6% |
| K–O | 3.122 | 1 | 0.0076 | 0.0098 | 0.0154 | 0.0218 | 0.0317 | 0.0419 | 11% |
| K–O | 3.140 | 1 | 0.0081 | 0.0111 | 0.0179 | 0.0255 | 0.0373 | 0.0493 | −7% |
| K–O | 3.146 | 1 | 0.0082 | 0.0110 | 0.0177 | 0.0252 | 0.0369 | 0.0487 | 12% |
| K–O | 3.177 | 1 | 0.0059 | 0.0085 | 0.0140 | 0.0200 | 0.0292 | 0.0385 | 1% |
| K–O | 3.207 | 1 | 0.0079 | 0.0111 | 0.0181 | 0.0258 | 0.0378 | 0.0499 | −4% |
| K–O | 3.231 | 1 | 0.0111 | 0.0182 | 0.0319 | 0.0464 | 0.0687 | 0.0911 | −5% |
| V–O | 1.594 | 1 | 0.0014 | 0.0014 | 0.0014 | 0.0014 | 0.0015 | 0.0017 | 89% |
| V–O | 1.648 | 1 | 0.0015 | 0.0015 | 0.0015 | 0.0015 | 0.0017 | 0.0019 | 89% |
| V–O | 1.666 | 1 | 0.0016 | 0.0016 | 0.0016 | 0.0016 | 0.0018 | 0.0020 | 90% |
| V–O | 1.768 | 1 | 0.0020 | 0.0020 | 0.0021 | 0.0022 | 0.0026 | 0.0032 | 77% |
| V–O | 1.786 | 1 | 0.0022 | 0.0022 | 0.0024 | 0.0026 | 0.0032 | 0.0039 | 74% |
| V–O | 1.823 | 1 | 0.0021 | 0.0021 | 0.0022 | 0.0024 | 0.0029 | 0.0035 | 76% |
| V–O | 1.850 | 1 | 0.0024 | 0.0024 | 0.0025 | 0.0029 | 0.0035 | 0.0043 | 71% |
| V–O | 1.863 | 1 | 0.0026 | 0.0026 | 0.0028 | 0.0033 | 0.0041 | 0.0051 | 68% |
| V–O | 2.117 | 1 | 0.0041 | 0.0043 | 0.0054 | 0.0070 | 0.0096 | 0.0124 | 33% |
| Nb–O | 1.808 | 1 | 0.0016 | 0.0016 | 0.0016 | 0.0017 | 0.0020 | 0.0023 | 78% |
| Nb–O | 1.875 | 1 | 0.0020 | 0.0021 | 0.0023 | 0.0027 | 0.0033 | 0.0041 | 62% |
| Nb–O | 1.902 | 1 | 0.0023 | 0.0024 | 0.0028 | 0.0034 | 0.0044 | 0.0055 | 52% |
| Nb–O | 1.918 | 1 | 0.0023 | 0.0024 | 0.0028 | 0.0034 | 0.0044 | 0.0055 | 54% |
| Nb–O | 1.935 | 1 | 0.0025 | 0.0028 | 0.0034 | 0.0042 | 0.0057 | 0.0072 | 44% |
| Nb–O | 1.941 | 1 | 0.0025 | 0.0027 | 0.0033 | 0.0041 | 0.0054 | 0.0069 | 47% |
| Nb–O | 2.003 | 1 | 0.0026 | 0.0029 | 0.0035 | 0.0044 | 0.0060 | 0.0076 | 36% |
| Nb–O | 2.048 | 1 | 0.0027 | 0.0028 | 0.0035 | 0.0043 | 0.0058 | 0.0073 | 38% |
| Nb–O | 2.095 | 1 | 0.0029 | 0.0033 | 0.0042 | 0.0055 | 0.0075 | 0.0097 | 27% |
| Nb–O | 2.121 | 1 | 0.0027 | 0.0030 | 0.0038 | 0.0048 | 0.0065 | 0.0083 | 34% |
| Nb–O | 2.130 | 1 | 0.0026 | 0.0028 | 0.0035 | 0.0044 | 0.0058 | 0.0074 | 41% |
| Nb–O | 2.211 | 1 | 0.0035 | 0.0043 | 0.0061 | 0.0082 | 0.0116 | 0.0151 | 13% |
| Sb–O | 1.932 | 1 | 0.0019 | 0.0019 | 0.0020 | 0.0022 | 0.0027 | 0.0033 | 64% |
| Sb–O | 1.948 | 1 | 0.0020 | 0.0020 | 0.0022 | 0.0025 | 0.0031 | 0.0038 | 59% |
| Sb–O | 1.963 | 1 | 0.0019 | 0.0020 | 0.0022 | 0.0025 | 0.0031 | 0.0038 | 62% |
| Sb–O | 1.979 | 1 | 0.0021 | 0.0021 | 0.0023 | 0.0026 | 0.0032 | 0.0040 | 64% |
| Sb–O | 1.980 | 1 | 0.0020 | 0.0020 | 0.0022 | 0.0026 | 0.0032 | 0.0039 | 58% |
| Sb–O | 1.986 | 1 | 0.0021 | 0.0021 | 0.0023 | 0.0027 | 0.0034 | 0.0042 | 48% |
| Sb–O | 1.987 | 1 | 0.0020 | 0.0021 | 0.0023 | 0.0027 | 0.0034 | 0.0042 | 48% |
| Sb–O | 1.995 | 1 | 0.0021 | 0.0022 | 0.0024 | 0.0028 | 0.0036 | 0.0044 | 50% |
| Sb–O | 1.997 | 1 | 0.0021 | 0.0021 | 0.0024 | 0.0027 | 0.0034 | 0.0043 | 57% |
| Sb–O | 2.000 | 1 | 0.0021 | 0.0022 | 0.0024 | 0.0029 | 0.0036 | 0.0045 | 50% |
| Sb–O | 2.007 | 1 | 0.0021 | 0.0022 | 0.0024 | 0.0029 | 0.0036 | 0.0045 | 54% |
| Sb–O | 2.028 | 1 | 0.0022 | 0.0023 | 0.0027 | 0.0032 | 0.0042 | 0.0052 | 47% |
| Ta–O | 1.928 | 1 | 0.0018 | 0.0019 | 0.0021 | 0.0023 | 0.0029 | 0.0036 | 63% |
| Ta–O | 1.937 | 1 | 0.0020 | 0.0020 | 0.0023 | 0.0027 | 0.0034 | 0.0042 | 58% |
| Ta–O | 1.938 | 1 | 0.0020 | 0.0022 | 0.0025 | 0.0031 | 0.0040 | 0.0050 | 55% |
| Ta–O | 1.967 | 1 | 0.0020 | 0.0021 | 0.0023 | 0.0028 | 0.0035 | 0.0044 | 48% |
| Ta–O | 1.977 | 1 | 0.0020 | 0.0021 | 0.0024 | 0.0028 | 0.0036 | 0.0045 | 47% |
| Ta–O | 1.978 | 1 | 0.0021 | 0.0022 | 0.0025 | 0.0029 | 0.0038 | 0.0047 | 49% |
| Ta–O | 1.978 | 1 | 0.0021 | 0.0022 | 0.0025 | 0.0029 | 0.0038 | 0.0047 | 50% |
| Ta–O | 1.990 | 1 | 0.0024 | 0.0027 | 0.0035 | 0.0044 | 0.0060 | 0.0076 | 41% |
| Ta–O | 1.996 | 1 | 0.0023 | 0.0025 | 0.0029 | 0.0035 | 0.0046 | 0.0058 | 56% |
| Ta–O | 2.003 | 1 | 0.0023 | 0.0026 | 0.0033 | 0.0042 | 0.0057 | 0.0072 | 43% |
| Ta–O | 2.024 | 1 | 0.0022 | 0.0023 | 0.0028 | 0.0034 | 0.0045 | 0.0057 | 46% |
| Ta–O | 2.096 | 1 | 0.0023 | 0.0025 | 0.0031 | 0.0039 | 0.0052 | 0.0067 | 42% |
| K–V | 3.152 | 1 | 0.0041 | 0.0054 | 0.0087 | 0.0124 | 0.0181 | 0.0239 | 38% |
| K–V | 3.274 | 1 | 0.0035 | 0.0043 | 0.0065 | 0.0091 | 0.0132 | 0.0173 | 34% |
| K–V | 3.342 | 1 | 0.0032 | 0.0037 | 0.0053 | 0.0072 | 0.0104 | 0.0136 | 42% |
| K–V | 3.421 | 1 | 0.0043 | 0.0058 | 0.0094 | 0.0135 | 0.0197 | 0.0261 | 26% |
| K–V | 3.447 | 1 | 0.0039 | 0.0049 | 0.0075 | 0.0106 | 0.0155 | 0.0204 | 34% |
| K–V | 3.570 | 1 | 0.0041 | 0.0053 | 0.0084 | 0.0119 | 0.0174 | 0.0230 | 18% |
| K–V | 3.582 | 1 | 0.0041 | 0.0057 | 0.0093 | 0.0133 | 0.0194 | 0.0256 | 21% |
| K–V | 3.629 | 1 | 0.0042 | 0.0054 | 0.0086 | 0.0121 | 0.0177 | 0.0234 | 32% |
| K–V | 3.738 | 1 | 0.0054 | 0.0087 | 0.0151 | 0.0220 | 0.0325 | 0.0431 | 4% |

Where a shell is narrow, a measurement sees its thermal σ² and the static variance of its lengths added together. By kind, and split at any gap of over 0.2 Å, these are:

| Pair | Contacts in the primitive cell | Mean length (Å) | Static variance (Å²) | Thermal σ² at 20 K (Å²) | At 300 K | Range of lengths (Å) | Range of σ² at 300 K |
| --- | --- | --- | --- | --- | --- | --- | --- |
| K–O | 86 | 2.833 | 0.0165 | 0.0064 | 0.0155 | 2.566 to 3.231 | 0.0091 to 0.0598 |
| V–O from 1.59 Å | 8 | 1.750 | 0.0089 | 0.0019 | 0.0023 | 1.594 to 1.863 | 0.0014 to 0.0033 |
| V–O from 2.12 Å | 1 | 2.117 | 0.0000 | 0.0041 | 0.0070 | 2.117 to 2.117 | 0.0070 to 0.0070 |
| Nb–O | 12 | 1.999 | 0.0137 | 0.0025 | 0.0042 | 1.808 to 2.211 | 0.0017 to 0.0082 |
| Sb–O | 12 | 1.984 | 0.0006 | 0.0021 | 0.0027 | 1.932 to 2.028 | 0.0022 to 0.0032 |
| Ta–O | 12 | 1.984 | 0.0019 | 0.0021 | 0.0032 | 1.928 to 2.096 | 0.0023 to 0.0044 |
| K–V | 9 | 3.462 | 0.0309 | 0.0041 | 0.0125 | 3.152 to 3.738 | 0.0072 to 0.0220 |

#### Pair distribution

Every pair within 13.5 Å adds a Gaussian of variance σ² at its distance. With ρᵢⱼ(r) the pairs of two elements per Å and per atom, each counted from both of its atoms, ρ the atoms per Å³ and w an element's weight, G(r) = Σ wᵢ·wⱼ·ρᵢⱼ(r)/(⟨w⟩²·r) − 4πr·ρ. Here ρ = 1/13.232. For X-rays w is taken as the atomic number, and for neutrons it is the natural element's scattering length in pymatgen's table. That length is negative for V, whose pairs with the other elements give negative peaks. At 300 K, in 1/Å²:

| r (Å) | X-rays | neutrons |
| --- | --- | --- |
| 1.20 | −1.14 | −1.14 |
| 1.30 | −1.23 | −1.23 |
| 1.40 | −1.33 | −1.33 |
| 1.50 | −1.42 | −1.43 |
| 1.60 | −1.20 | −1.57 |
| 1.70 | −1.32 | −1.64 |
| 1.80 | −0.72 | −1.05 |
| 1.90 | 2.02 | 1.92 |
| 2.00 | 4.22 | 3.95 |
| 2.10 | −0.28 | −0.17 |
| 2.20 | −1.67 | −1.57 |
| 2.30 | −2.10 | −2.04 |
| 2.40 | −2.20 | −1.97 |
| 2.50 | −2.12 | −1.75 |
| 2.60 | −1.63 | −0.48 |
| 2.70 | −0.38 | 4.23 |
| 2.80 | 0.46 | 8.20 |
| 2.90 | −0.56 | 4.58 |
| 3.00 | −1.73 | −0.05 |
| 3.10 | −1.48 | −1.90 |
| 3.20 | −1.75 | −2.25 |
| 3.30 | 0.54 | −1.67 |
| 3.40 | 5.22 | −0.48 |
| 3.50 | 3.71 | −1.02 |
| 3.60 | −0.96 | −2.37 |
| 3.70 | −2.56 | −2.70 |
| 3.80 | −2.23 | −2.11 |
| 3.90 | 6.01 | 0.52 |
| 4.00 | 8.16 | 1.10 |
| 4.10 | −0.88 | −1.62 |
| 4.20 | −2.09 | −1.97 |
| 4.30 | 0.03 | 0.00 |
| 4.40 | 3.47 | 3.02 |
| 4.50 | 2.61 | 2.61 |
| 4.60 | −0.53 | 0.56 |
| 4.70 | −1.69 | 1.11 |
| 4.80 | −1.38 | 3.84 |
| 4.90 | −1.43 | 4.34 |
| 5.00 | −2.43 | 1.27 |
| 5.10 | −3.44 | −1.56 |
| 5.20 | −4.14 | −2.82 |
| 5.30 | −4.27 | −3.29 |
| 5.40 | −3.31 | −2.99 |
| 5.50 | 2.13 | −0.69 |
| 5.60 | 10.76 | 2.17 |
| 5.70 | 3.30 | 0.41 |
| 5.80 | −0.65 | −0.51 |
| 5.90 | 1.24 | 1.63 |
| 6.00 | 1.01 | 1.68 |
| 6.10 | −1.32 | 0.33 |
| 6.20 | −2.17 | 1.21 |
| 6.30 | −1.92 | 1.43 |
| 6.40 | −0.66 | −0.37 |
| 6.50 | 3.71 | −1.02 |
| 6.60 | 5.70 | −1.20 |
| 6.70 | 1.88 | −2.15 |
| 6.80 | 1.88 | −2.01 |
| 6.90 | 2.04 | −1.63 |
| 7.00 | −0.53 | −1.44 |
| 7.10 | 0.11 | 0.22 |
| 7.20 | 0.12 | 1.12 |
| 7.30 | −1.25 | 2.34 |
| 7.40 | −1.80 | 4.50 |
| 7.50 | −2.76 | 3.24 |
| 7.60 | −4.28 | −0.70 |
| 7.70 | −5.10 | −3.34 |
| 7.80 | −4.14 | −3.73 |
| 7.90 | 0.37 | −2.47 |
| 8.00 | −0.36 | −1.89 |

#### Kinetic energies and isotopes

An atom's kinetic energy K is half of its share of every mode's energy, and its mean force constant is its mass times its mean square angular frequency. K exceeds the classical 3kT/2 by an amount that, when hot, goes as the force constant over the mass, so among one element's sites the stiffest draws the heavy isotopes most. Modes too soft to count elsewhere are given their classical energy here. For a nominal isotope one unit heavier than the element's mean mass m, whether or not it has one, ln β = (K/kT − 3/2)/(m + 1), to first order in the mass. For the first site below at 300 K that is (53.910/25.852 − 1.5)/(16.00 + 1) = 34.43×10⁻³. Between two phases at equilibrium the difference of their 1000 ln β is the vibrational part of the fractionation, per thousand. In the heaviest elements the nucleus's size matters more.

| Element | Atoms | Nearest neighbour (Å) | K at 20 K (meV) | K at 300 K | K at 600 K | Force constant (N/m) | 1000 ln β at 300 K | At 600 K |
| --- | --- | --- | --- | --- | --- | --- | --- | --- |
| O | 1 | 1.977 | 40.639 | 53.910 | 85.893 | 220 | 34.43 | 9.49 |
| O | 1 | 1.935 | 38.699 | 52.995 | 85.421 | 208 | 32.35 | 8.95 |
| O | 1 | 1.594 | 40.695 | 56.747 | 88.207 | 292 | 40.89 | 12.12 |
| O | 1 | 1.948 | 39.801 | 53.573 | 85.713 | 215 | 33.67 | 9.28 |
| O | 1 | 1.963 | 38.042 | 52.836 | 85.329 | 205 | 31.99 | 8.84 |
| O | 1 | 1.932 | 38.814 | 52.846 | 85.271 | 203 | 32.01 | 8.78 |
| O | 1 | 1.808 | 38.427 | 53.765 | 85.985 | 224 | 34.10 | 9.59 |
| O | 1 | 1.850 | 43.644 | 55.746 | 86.848 | 244 | 38.61 | 10.57 |
| O | 1 | 1.978 | 40.356 | 53.627 | 85.709 | 215 | 33.79 | 9.28 |
| O | 1 | 1.875 | 39.733 | 53.692 | 85.833 | 219 | 33.94 | 9.42 |
| O | 1 | 1.666 | 38.479 | 54.768 | 86.749 | 248 | 36.39 | 10.46 |
| O | 1 | 1.928 | 41.476 | 54.755 | 86.446 | 236 | 36.36 | 10.11 |
| O | 1 | 1.967 | 40.956 | 54.159 | 86.047 | 224 | 35.00 | 9.66 |
| O | 1 | 1.902 | 39.260 | 53.187 | 85.506 | 210 | 32.79 | 9.05 |
| O | 1 | 1.648 | 38.296 | 55.165 | 87.099 | 259 | 37.29 | 10.86 |
| O | 1 | 1.937 | 40.377 | 53.787 | 85.820 | 218 | 34.15 | 9.40 |
| O | 1 | 1.938 | 41.373 | 54.438 | 86.233 | 230 | 35.64 | 9.87 |
| O | 1 | 1.941 | 40.325 | 53.687 | 85.782 | 217 | 33.93 | 9.36 |
| O | 1 | 1.768 | 38.318 | 53.014 | 85.441 | 208 | 32.39 | 8.97 |
| O | 1 | 1.786 | 43.267 | 55.927 | 87.027 | 250 | 39.02 | 10.78 |
| O | 1 | 1.978 | 40.542 | 53.765 | 85.795 | 217 | 34.10 | 9.37 |
| O | 1 | 1.918 | 38.822 | 52.976 | 85.395 | 207 | 32.31 | 8.92 |
| O | 1 | 1.823 | 39.069 | 53.666 | 85.757 | 216 | 33.88 | 9.33 |
| O | 1 | 1.997 | 41.900 | 54.594 | 86.243 | 229 | 35.99 | 9.88 |
| K | 1 | 2.748 | 17.183 | 41.389 | 78.879 | 82 | 2.52 | 0.64 |
| K | 1 | 2.753 | 16.797 | 41.280 | 78.824 | 79 | 2.41 | 0.61 |
| K | 1 | 2.673 | 14.628 | 40.750 | 78.555 | 62 | 1.90 | 0.48 |
| K | 1 | 2.618 | 13.224 | 40.440 | 78.397 | 52 | 1.60 | 0.41 |
| K | 1 | 2.681 | 17.539 | 41.508 | 78.940 | 86 | 2.63 | 0.67 |
| K | 1 | 2.759 | 16.761 | 41.271 | 78.819 | 79 | 2.40 | 0.61 |
| K | 1 | 2.566 | 15.620 | 41.059 | 78.714 | 72 | 2.20 | 0.56 |
| K | 1 | 2.692 | 13.033 | 40.370 | 78.362 | 50 | 1.54 | 0.39 |
| V | 1 | 1.594 | 35.829 | 52.591 | 85.393 | 669 | 10.29 | 2.92 |
| V | 1 | 1.648 | 38.356 | 54.918 | 86.808 | 792 | 12.02 | 3.44 |
| Nb | 1 | 1.808 | 23.930 | 45.146 | 80.973 | 518 | 2.62 | 0.70 |
| Nb | 1 | 1.875 | 24.382 | 45.010 | 80.853 | 496 | 2.57 | 0.68 |
| Sb | 1 | 1.948 | 22.719 | 44.114 | 80.356 | 551 | 1.68 | 0.44 |
| Sb | 1 | 1.932 | 23.037 | 44.068 | 80.320 | 543 | 1.67 | 0.44 |
| Ta | 1 | 1.928 | 17.215 | 42.133 | 79.309 | 512 | 0.71 | 0.19 |
| Ta | 1 | 1.967 | 17.349 | 42.069 | 79.263 | 497 | 0.70 | 0.18 |

### Limits

As a test, six supercells were drawn from the harmonic phonons' own distribution of displacements, with zero-point motion. This is the rms force that the harmonic constants miss in them, as a share of the whole, at the first of 100, 300 and 600 K where it passes 40%. The test's supercell is smaller than the phonons', and has harmonic constants of its own. A large share need not shift an element's mean frequency much.

| T (K) | All atoms of ordering F2-1 | O | K | V | Nb | Sb | Ta |
| --- | --- | --- | --- | --- | --- | --- | --- |
| 600 | 32% | 32% | 35% | 31% | 41% | 25% | 26% |

The motion is harmonic, so the peaks are symmetric. These values have no error bar of their own. With the force constants interpolated between the supercell's own wave vectors, ordering F2-1 has imaginary modes down to 0.07i THz, which are left out of any sum that meets them. At q = (0, 0, 1/8) in the conventional cell's reciprocal axes, interpolation gives 0.07i THz, and a supercell that holds that wave vector gives 0.24 THz. So that mode is an artefact of the interpolation. With the force constants interpolated between the supercell's own wave vectors, ordering F2-8 has imaginary modes down to 0.17i THz, which are left out of any sum that meets them. At q = (−1/27, 1/27, −1/9) in the conventional cell's reciprocal axes, interpolation gives 0.17i THz, and a supercell that holds that wave vector gives 0.43 THz. So that mode is an artefact of the interpolation. With the force constants interpolated between the supercell's own wave vectors, ordering F2-26 has imaginary modes down to 0.19i THz, which are left out of any sum that meets them. At q = (1/29, −1/29, −4/29) in the conventional cell's reciprocal axes, interpolation gives 0.19i THz, and a supercell that holds that wave vector gives 0.44 THz. So that mode is an artefact of the interpolation. For Nb in ordering F2-1 41% of the rms force isn't harmonic at 600 K, so that element's motion is rough from there. No separate long-range electric term is added to the phonons, so the splitting of longitudinal from transverse optical modes is missing at Γ and rough near it. The K–O shell has no clear end, as the next distance after 3.204 Å is 3.367 Å.

## Optical properties of K4TaNbVSbO12 in polymorph F2

Values are weighted means over 3 orderings of this polymorph, ordering F2-1 (P1) (55%), ordering F2-8 (P1) (30%) and ordering F2-26 (P1) (12%), which together stand for 97% of its weight at 300 K. Each one's share includes the orderings that it stands for, which have no DFT of their own.

### Ordering F2-1 (P1)

#### Set-up

The cell has 40 atoms, and these vectors in Å, which fix the axes x, y and z and all fractional coordinates: a₁ = (5.6162, 0.0026, 0.0036); a₂ = (0.0212, 5.6313, -0.0036); a₃ = (0.7999, 0.0855, 16.8159). The ground state is that of r²SCAN+rVV10 in VASP, at 600 eV on a 3×3×1 mesh, with 324 valence electrons.

```
       N       E                     dE             d eps       ncg     rms          rms(c)
DAV:   1    -0.540558064558E+03   -0.54056E+03   -0.10316E+01  3704   0.266E+01    0.620E+01
DAV:   2    -0.541064947742E+03   -0.50688E+00   -0.30723E+00  3944   0.311E+01    0.410E+01
DAV:   3    -0.554045869655E+03   -0.12981E+02   -0.12199E+01  3888   0.530E+01    0.415E+01
DAV:   4    -0.541508421785E+03    0.12537E+02   -0.24465E+01  3624   0.105E+02    0.103E+01
DAV:   5    -0.540579677996E+03    0.92874E+00   -0.56419E+00  3896   0.185E+01    0.747E+00
DAV:   6    -0.540144417763E+03    0.43526E+00   -0.71993E-01  3968   0.965E+00    0.449E+00
DAV:   7    -0.540080620478E+03    0.63797E-01   -0.36969E-01  3832   0.783E+00    0.155E+00
DAV:   8    -0.540060552538E+03    0.20068E-01   -0.12091E-01  3920   0.396E+00    0.628E-01
DAV:   9    -0.540060650306E+03   -0.97768E-04   -0.24698E-02  3944   0.132E+00    0.272E-01
DAV:  10    -0.540060725670E+03   -0.75364E-04   -0.71520E-03  3936   0.624E-01    0.188E-01
DAV:  11    -0.540060713405E+03    0.12265E-04   -0.16377E-03  3688   0.274E-01    0.143E-01
DAV:  12    -0.540060567084E+03    0.14632E-03   -0.51659E-04  3320   0.252E-01    0.507E-02
DAV:  13    -0.540060584082E+03   -0.16998E-04   -0.20509E-04  2880   0.110E-01    0.228E-02
DAV:  14    -0.540060586212E+03   -0.21300E-05   -0.33928E-05  1840   0.694E-02
   1 F= -.54006059E+03 E0= -.54006059E+03  d E =-.204908E-21
```

Its density was then held while many empty bands were found on other meshes. ε₂ is the sum of the squared dipoles of all the vertical transitions at each energy, integrated by tetrahedra, and ε₁ follows from it by the Kramers–Kronig relation. This treats electrons and holes as independent, so it has no excitons, no local fields and no transitions that need a phonon. These are the optical run's main settings.

```
ENCUT = 600
NBANDS = 320
ISMEAR = -5
SIGMA = 0.03
METAGGA = R2SCAN
LUSE_VDW = True
BPARAM = 11.95
CPARAM = 0.0093
ICHARG = 11
LOPTICS = True
OMEGAMAX = 120
NEDOS = 12001
CSHIFT = 1e-06
```

#### Convergence

On the 3×3×1 mesh VASP's real part begins with the static tensor:

```
  frequency dependent      REAL DIELECTRIC FUNCTION (independent particle, no local field effects) density-density
     E(ev)        X           Y           Z          XY          YZ          ZX
    0.000000    4.439962    4.368420    4.238700   -0.085557   -0.007966   -0.029078
```

On the 4×4×2 mesh VASP's real part begins with the static tensor:

```
  frequency dependent      REAL DIELECTRIC FUNCTION (independent particle, no local field effects) density-density
     E(ev)        X           Y           Z          XY          YZ          ZX
    0.000000    4.379019    4.305801    4.202723   -0.086320   -0.009553   -0.028028
```

| Mesh | Distinct points | Bands | Complete to (eV) | Least direct gap (eV) | ε₁(0) along x | Along y | Along z | Mean |
| --- | --- | --- | --- | --- | --- | --- | --- | --- |
| 3×3×1 | 5 | 320 | 22.6 | 2.242 | 4.440 | 4.368 | 4.239 | 4.349 |
| 4×4×2 | 20 | 320 | 22.38 | 2.242 | 4.379 | 4.306 | 4.203 | 4.296 |

A run is complete up to its top band's lowest level, measured from the valence top. VASP rounds the number of bands up to suit its processors, so two meshes can have unlike numbers. The finer mesh is the one used from here on. As a check, the static limit was also summed directly from the dipoles at the mesh's points, as ε = 1 + (8π e²/V) Σ w r²/ΔE, where r² is the squared dipole as a mean over x, y and z, with e² = 14.400 eV Å, V = 531.82 Å³ and w each point's weight with its spins. That gives 4.301, against 4.296 from VASP. Up to 20 eV, where both runs are complete, this sum is 3.972 on the coarser mesh and 3.950 on the finer. The table shows how this sum and the oscillator strengths build up with the transitions' energy.

| Up to (eV) | ε₁(0) so far | Electrons' worth of strength |
| --- | --- | --- |
| 3 | 1.006 | 0.02 |
| 4 | 1.126 | 0.62 |
| 5 | 1.617 | 4.49 |
| 6 | 2.227 | 11.62 |
| 7 | 2.606 | 17.72 |
| 8 | 2.819 | 22.30 |
| 9 | 3.004 | 27.46 |
| 10 | 3.194 | 34.12 |
| 12 | 3.501 | 48.27 |
| 14 | 3.676 | 59.59 |
| 16 | 3.781 | 68.70 |
| 18 | 3.869 | 78.41 |
| 20 | 3.950 | 89.77 |
| 22 | 4.077 | 111.49 |
| 24 | 4.205 | 137.42 |
| 26 | 4.237 | 144.99 |
| 28 | 4.248 | 147.90 |
| 30 | 4.254 | 150.02 |
| all | 4.301 | 179.64 |

A complete set of bands would give about the cell's 324 electrons, so 144 are missing, all in transitions above 22.38 eV. One electron's strength at the energy ΔE adds (4π e² ħ²/mV)/ΔE² = 2.59 eV²/ΔE² to the static permittivity. So the permittivity here is too low, by at most 144 × 2.59/22.38² = 0.75, and by less as far as those transitions lie higher.

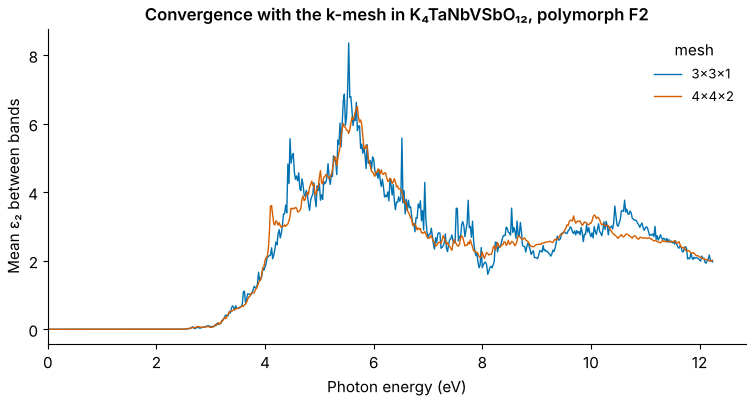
Ordering F2-1 (P1). The mean ε₂ of transitions between bands on each k-mesh, as calculated, with no shift and no further smoothing.

#### The gap

The band edges were sought on the finer mesh and in a further run at the held density, at Γ and at the band edges' own points. These are VASP's levels in eV round the gap, where the edges and the least direct gap lie.

```
 k-point     1 :       0.0000    0.0000    0.0000
  band No.  band energies     occupation
    161       3.8110      2.00000
    162       3.9575      2.00000
    163       6.1994      0.00000
    164       6.3720      0.00000
```

So r²SCAN+rVV10 has the valence top at Γ and the conduction bottom at Γ, and its gap is 6.1994 − 3.9575 = 2.242 eV. The least direct gap is 2.242 eV, at Γ.

A semilocal functional tends to make gaps too narrow, so the levels were calculated again in the hybrid HSE06. A gap needs fewer k-points than a spectrum does. It was run at 500 eV on a 3×3×1 mesh, with the band edges' own points added at no weight where the mesh lacks them. r²SCAN was run first with the same settings and no rVV10, to give the starting orbitals and a gap to compare with.

```
 k-point     1 :       0.0000    0.0000    0.0000
  band No.  band energies     occupation
    161       3.8274      2.00000
    162       3.9715      2.00000
    163       6.2175      0.00000
    164       6.3942      0.00000
```

Its gap is 6.2175 − 3.9715 = 2.246 eV, and its least direct gap among these few points 2.246 eV. The hybrid then took these settings and cycles.

```
ENCUT = 500
NBANDS = 192
GGA = PE
LHFCALC = True
HFSCREEN = 0.20787
PRECFOCK = Fast
```

```
       N       E                     dE             d eps       ncg     rms          rms(c)
DAV:   1    -0.382565942396E+03   -0.38257E+03   -0.66727E+00  3232   0.186E+01    0.907E+01
DAV:   2    -0.382519187572E+03    0.46755E-01   -0.75524E-01  3712   0.725E+00    0.120E+02
DAV:   3    -0.382528109841E+03   -0.89223E-02   -0.16016E-01  3824   0.293E+00    0.119E+02
DAV:   4    -0.382516510931E+03    0.11599E-01   -0.38410E-02  3760   0.129E+00    0.103E+02
DAV:   5    -0.382518652454E+03   -0.21415E-02   -0.20068E-02  3488   0.734E-01    0.868E+01
DAV:   6    -0.382519067776E+03   -0.41532E-03   -0.36584E-03  2256   0.530E-01    0.693E+01
DAV:   7    -0.382519934776E+03   -0.86700E-03   -0.25281E-03  1824   0.371E-01    0.548E+01
DAV:   8    -0.382520595108E+03   -0.66033E-03   -0.18272E-03  1648   0.399E-01    0.431E+01
DAV:   9    -0.382521072470E+03   -0.47736E-03   -0.14176E-03  1520   0.316E-01    0.341E+01
DAV:  10    -0.382521402900E+03   -0.33043E-03   -0.82019E-04  1440   0.341E-01
   1 F= -.38252140E+03 E0= -.38252140E+03  d E =-.775563E-15
```

These are its levels at every point that was run.

```
 k-point     1 :       0.0000    0.0000    0.0000
  band No.  band energies     occupation
    161       3.0448      2.00000
    162       3.2605      2.00000
    163       6.6098      0.00000
    164       6.7267      0.00000
 k-point     2 :       0.3333    0.0000    0.0000
  band No.  band energies     occupation
    161       2.8264      2.00000
    162       2.8913      2.00000
    163       6.8362      0.00000
    164       7.5959      0.00000
 k-point     3 :       0.0000    0.3333    0.0000
  band No.  band energies     occupation
    161       2.8449      2.00000
    162       2.9039      2.00000
    163       6.8364      0.00000
    164       7.5485      0.00000
 k-point     4 :       0.3333    0.3333    0.0000
  band No.  band energies     occupation
    161       2.7814      2.00000
    162       2.9884      2.00000
    163       6.8571      0.00000
    164       7.5375      0.00000
 k-point     5 :      -0.3333    0.3333    0.0000
  band No.  band energies     occupation
    161       2.8374      2.00000
    162       2.8941      2.00000
    163       6.8757      0.00000
    164       7.4885      0.00000
```

The valence top lies at Γ and the conduction bottom at Γ, so the gap is 6.6098 − 3.2605 = 3.349 eV. Among these points the least direct gap is 3.349 eV, at Γ. At the same settings the hybrid thus changes the gap by +1.103 eV. Those settings, with no rVV10, a lower cutoff and fewer points, take the gap from r²SCAN+rVV10's 2.242 to 2.246 eV, which no error bar here covers. Against the gap of the spectrum's own bands, HSE06's lies 3.3493 − 2.2419 = 1.1074 eV higher. Moving all their empty levels up by that puts their least direct gap at 2.242 + 1.107 = 3.35 eV.

For an error bar both were run again on a 2×2×1 mesh. First r²SCAN, then HSE06:

```
 k-point     1 :       0.0000    0.0000    0.0000
  band No.  band energies     occupation
    161       3.8538      2.00000
    162       3.9865      2.00000
    163       6.2152      0.00000
    164       6.3823      0.00000
```

```
 k-point     1 :       0.0000    0.0000    0.0000
  band No.  band energies     occupation
    161       3.0651      2.00000
    162       3.2613      2.00000
    163       6.6146      0.00000
    164       6.7204      0.00000
```

Here the gaps are 6.2152 − 3.9865 = 2.229 eV and 6.6146 − 3.2613 = 3.353 eV, so the hybrid's change is +1.125 eV. HSE06's gaps on the two meshes differ by |3.3493 − 3.3533| = 0.0040 eV.

Spin–orbit coupling was left out, since no p, d or f shell of arsenic or a heavier element makes up 5% of either band edge.

#### Which transitions are allowed

A transition's oscillator strength along an axis is f = ΔE |r|² / (ħ²/2m), with r the dipole between its two states, read from VASP's file WAVEDER. It is added up over degenerate levels, for one spin. ħ²/2m is 3.810 eV Å². Here and below, physical constants are CODATA's. V1 is the highest filled band and C1 the lowest empty one. Here a transition counts as allowed if f reaches 0.05 along some axis, as forbidden if it stays under 0.001, and as weak in between. These are the lowest at the points of the further run, among those from at most the 11 highest filled bands to at most the 7 lowest empty ones, with r²SCAN+rVV10's own energies.

At Γ:

| ΔE (eV) | From | To | r² along x, y, z (Å²) | f along x | f along y | f along z | Kind |
| --- | --- | --- | --- | --- | --- | --- | --- |
| 2.242 | V1 (O p 99%) | C1 (V d 77% and O p 14%) | 0.0007, 0.0001, 0.0000 | 0.0004 | 0.0001 | 0.0000 | forbidden |
| 2.388 | V2 (O p 100%) | C1 (V d 77% and O p 14%) | 0.0000, 0.0000, 0.0000 | 0.0000 | 0.0000 | 0.0000 | forbidden |
| 2.414 | V1 (O p 99%) | C2 (Nb d 88%) | 0.0020, 0.0008, 0.0000 | 0.0013 | 0.0005 | 0.0000 | weak |
| 2.434 | V3 (O p 99%) | C1 (V d 77% and O p 14%) | 0.0007, 0.0005, 0.0000 | 0.0004 | 0.0003 | 0.0000 | forbidden |
| 2.457 | V4 (O p 98%) | C1 (V d 77% and O p 14%) | 0.0002, 0.0005, 0.0005 | 0.0001 | 0.0003 | 0.0003 | forbidden |
| 2.561 | V2 (O p 100%) | C2 (Nb d 88%) | 0.0000, 0.0000, 0.0000 | 0.0000 | 0.0000 | 0.0000 | forbidden |
| 2.574 | V5 (O p 97%) | C1 (V d 77% and O p 14%) | 0.0007, 0.0037, 0.0177 | 0.0005 | 0.0025 | 0.0120 | weak |
| 2.607 | V3 (O p 99%) | C2 (Nb d 88%) | 0.0051, 0.0004, 0.0000 | 0.0035 | 0.0003 | 0.0000 | weak |
| 2.630 | V4 (O p 98%) | C2 (Nb d 88%) | 0.0000, 0.0001, 0.0000 | 0.0000 | 0.0001 | 0.0000 | forbidden |
| 2.746 | V5 (O p 97%) | C2 (Nb d 88%) | 0.0037, 0.0022, 0.0000 | 0.0027 | 0.0016 | 0.0000 | weak |
| 2.787 | V6 (O p 96%) | C1 (V d 77% and O p 14%) | 0.0153, 0.0091, 0.0189 | 0.0112 | 0.0066 | 0.0138 | weak |
| 2.960 | V6 (O p 96%) | C2 (Nb d 88%) | 0.0026, 0.0012, 0.0000 | 0.0020 | 0.0010 | 0.0000 | weak |

The lowest transition, at Γ, goes from O p 99% to V d 77% and O p 14%. It is forbidden. The lowest allowed one at the points listed lies 0.927 eV higher, at Γ.

#### The spectrum

These are rows of VASP's imaginary part, every 0.1 eV and then every 0.5, on the 4×4×2 mesh, from just under the gap, before any shift.

```
  frequency dependent IMAGINARY DIELECTRIC FUNCTION (independent particle, no local field effects) density-density
     E(ev)      X         Y         Z        XY        YZ        ZX
    2.000000    0.000000    0.000000    0.000000    0.000000    0.000000    0.000000
    2.100000    0.000000    0.000000    0.000000    0.000000    0.000000    0.000000
    2.200000    0.000000    0.000000    0.000000    0.000000    0.000000    0.000000
    2.300000    0.000371    0.000157    0.000301   -0.000039    0.000157   -0.000014
    2.400000    0.001167    0.000532    0.001224   -0.000044    0.000517   -0.000037
    2.500000    0.005106    0.003043    0.008341   -0.000217    0.002183   -0.000738
    2.600000    0.020496    0.012579    0.044087    0.003939    0.005438    0.002731
    2.700000    0.033849    0.019325    0.093851    0.010554   -0.003396    0.008166
    2.800000    0.049096    0.032523    0.117485    0.018207   -0.000393    0.009343
    2.900000    0.069551    0.048371    0.078625    0.016319    0.018265   -0.000434
    3.000000    0.066436    0.042267    0.058097    0.021098    0.008152    0.007903
    3.100000    0.134892    0.105241    0.122833    0.048820    0.006775    0.028508
    3.200000    0.309510    0.243749    0.283900    0.187607   -0.032275   -0.027070
    3.300000    0.423955    0.277401    0.513486    0.192956   -0.019436   -0.024768
    3.400000    0.446185    0.494545    0.655836    0.228980   -0.047242    0.010522
    3.500000    0.546130    0.507314    0.760127    0.129150   -0.076149   -0.026684
    3.600000    0.733352    0.634903    0.596968    0.063556   -0.005353    0.021465
    3.700000    1.104499    0.943704    0.806068   -0.037758   -0.069004   -0.007532
    3.800000    1.265720    1.112143    0.818153   -0.050656   -0.105476    0.099323
    3.900000    1.841613    1.549091    0.901432   -0.159737   -0.200036    0.046777
    4.000000    2.105350    2.386022    1.530120   -0.220702   -0.477229   -0.085174
    4.100000    3.595288    4.843954    2.444173   -0.471696   -0.543690   -0.021765
    4.200000    3.616686    2.940788    2.841112   -0.281691   -0.687075    0.041339
    4.300000    2.484276    2.786670    3.589731   -0.232355   -0.666676    0.072515
    4.400000    2.673277    2.896611    3.575212   -0.216894   -0.421319    0.012623
    4.500000    3.132249    3.143426    4.069002   -0.118148   -0.393327   -0.004633
    4.600000    3.285968    2.990074    3.945064   -0.086554   -0.028165   -0.117250
    4.700000    4.039018    3.554978    4.126790   -0.242596    0.065366   -0.021061
    4.800000    3.971000    3.751581    3.982108   -0.071092    0.231712   -0.004921
    4.900000    4.585844    3.963387    4.215381   -0.139385    0.391102   -0.112244
    5.000000    5.178979    4.372792    3.711746    0.010511    0.262209   -0.026927
    5.100000    4.817338    4.516613    3.969272   -0.286212    0.419056   -0.177335
    5.200000    4.546450    4.924069    3.905972   -0.487307    0.325769   -0.283586
    5.300000    5.618591    5.611344    4.052512   -0.619924    0.353713   -0.658397
    5.400000    6.967287    5.961051    4.066289   -0.667381    0.226767   -0.460410
    5.500000    6.889305    5.887134    4.569092   -0.626626    0.277201   -0.485885
    5.600000    6.644153    6.836932    5.276267   -0.669657    0.229836   -0.352160
    5.700000    7.490777    7.279302    5.057922   -0.105507   -0.154876   -0.180811
    5.800000    5.993095    5.872187    4.997527   -0.404828   -0.144424   -0.213865
    5.900000    4.811581    4.833089    5.230512   -0.213384   -0.189688   -0.100461
    6.000000    4.244606    4.409840    4.879078   -0.200217   -0.150015   -0.069364
    6.100000    4.522559    4.584322    4.825364   -0.183648   -0.199204    0.038302
    6.200000    4.399487    4.380641    4.859487   -0.110670   -0.070414   -0.131946
    6.300000    4.437052    4.156124    4.607553    0.049666   -0.085734    0.094525
    6.400000    4.728701    4.049166    4.137168    0.187535    0.040706    0.007136
    6.500000    4.041502    4.007116    4.277806   -0.048640    0.135645    0.110062
    6.600000    3.656628    3.407893    3.948759    0.020618    0.110712    0.078088
    6.700000    3.045034    3.205152    3.599777   -0.109002    0.165699    0.047474
    6.800000    2.649116    2.811877    3.138516    0.048110    0.113183    0.126112
    6.900000    2.681965    2.603547    3.287272   -0.073081    0.206853    0.045724
    7.000000    2.656488    2.468482    2.877454   -0.144216    0.274021   -0.050213
    7.100000    2.614358    2.321015    2.761050   -0.091699    0.166157    0.081683
    7.200000    2.566098    2.437992    2.584246   -0.093075    0.464831    0.037280
    7.300000    2.807419    2.472279    2.652825   -0.074879    0.319543    0.276289
    7.400000    2.732650    2.291183    2.306175   -0.035212    0.264241    0.198616
    7.500000    3.062700    2.253908    2.347062   -0.046554    0.180495    0.471156
    7.600000    3.486129    2.180318    2.413620   -0.239881   -0.017360    0.392093
    7.700000    2.946244    2.081436    2.353018   -0.229392    0.187180    0.101095
    7.800000    2.889215    2.274076    2.263598   -0.338931    0.055356    0.102082
    7.900000    2.521204    2.258701    1.981971   -0.090398    0.000916   -0.040783
    8.000000    2.495378    2.568009    1.867533   -0.186903    0.055876    0.130327
    8.100000    2.488022    2.379140    1.789315   -0.010783    0.066656    0.128413
    8.200000    2.606331    2.725637    1.914777   -0.130470    0.009244    0.151689
    8.300000    2.524292    2.704769    2.090343   -0.035767    0.155312    0.114192
    8.400000    2.758357    2.884827    2.156098   -0.179249    0.164148    0.007350
    8.500000    2.586301    2.770752    2.060664   -0.107343    0.180139   -0.023985
    8.600000    2.519499    2.817668    1.951425   -0.108018    0.031200   -0.096177
    8.700000    2.663151    3.178905    2.225078   -0.125569   -0.232312   -0.075821
    8.800000    2.751643    2.964361    2.066892   -0.245171   -0.111666   -0.058463
    8.900000    2.588782    2.760489    1.904180   -0.160629   -0.051030   -0.052417
    9.000000    2.627896    2.892121    1.900964   -0.045067   -0.021578   -0.036942
    9.100000    2.695163    2.896987    1.955512   -0.010384   -0.026751   -0.028563
    9.200000    2.770593    2.852035    1.999391   -0.001019    0.004110    0.044464
    9.300000    2.738653    2.723475    2.113860    0.078125    0.037534    0.003732
    9.400000    2.684134    2.754945    2.493429    0.026134    0.008024    0.025628
    9.500000    2.713506    2.833235    3.009332   -0.037587    0.011883   -0.073601
    9.600000    2.961651    3.264910    3.213647   -0.002264    0.074032   -0.066091
    9.700000    3.115711    3.142792    3.271806    0.246607   -0.035588   -0.131587
    9.800000    2.994837    2.942269    3.572132    0.089483   -0.042825    0.006263
    9.900000    2.910066    2.943652    3.483000    0.007296   -0.061657   -0.063807
   10.000000    2.977096    3.056234    3.207723   -0.074175   -0.001685   -0.142969
   10.100000    3.371572    3.099038    3.190575    0.008161   -0.014339   -0.070481
   10.200000    3.112635    3.041291    2.973968    0.053835    0.056793   -0.047871
   10.300000    3.047801    3.049984    3.028605   -0.065070    0.138160   -0.047536
   10.400000    2.811651    2.712875    2.869453   -0.036719    0.125844    0.009157
   10.500000    2.603737    2.457640    2.867539   -0.050929    0.026567   -0.042642
   10.600000    2.682000    2.520882    2.889728   -0.011757   -0.025913   -0.098674
   10.700000    2.682475    2.686745    2.855140   -0.002442   -0.058102   -0.101288
   10.800000    2.684686    2.684716    2.824062   -0.072168    0.007138   -0.132330
   10.900000    2.627325    2.624358    2.785066   -0.008906   -0.029766   -0.111370
   11.000000    2.643283    2.623922    2.734550    0.087868   -0.031770   -0.093192
   11.100000    2.568661    2.672389    2.619554    0.009321   -0.063115   -0.091750
   11.200000    2.545853    2.672688    2.542782    0.028409   -0.017066   -0.041807
   11.300000    2.611483    2.571134    2.545986    0.024117   -0.009340    0.030202
   11.400000    2.510789    2.622871    2.551513   -0.007904    0.006586    0.005894
   11.500000    2.617803    2.656770    2.415521   -0.014481    0.002939    0.031917
   11.600000    2.614201    2.503982    2.430230    0.038215    0.034409    0.027906
   11.700000    2.449531    2.359120    2.306148    0.060346    0.014112    0.005926
   11.800000    2.280375    2.279877    2.326272    0.047101   -0.036297   -0.005818
   11.900000    2.125050    2.231225    2.290218    0.006704   -0.022156    0.012470
   12.000000    2.096751    2.063509    2.173145   -0.014455   -0.104207    0.019855
   12.100000    2.062464    2.007754    2.031676    0.004546   -0.058376    0.017741
   12.200000    2.007988    1.911941    2.023752    0.044529   -0.034367    0.038688
   12.500000    1.872024    1.964889    2.037090    0.068714    0.019282    0.003657
   13.000000    1.811822    1.838600    1.782842    0.020486    0.032645   -0.042117
   13.500000    1.580900    1.461667    1.547003    0.010729   -0.048407   -0.030025
   14.000000    1.376711    1.296678    1.503172    0.056793    0.029020   -0.068496
   14.500000    1.169516    1.172306    1.337230   -0.014419    0.004175   -0.000632
   15.000000    1.154048    1.116814    1.207228    0.011655    0.011212   -0.004786
   15.500000    1.247192    1.186694    1.259749    0.031332    0.008853   -0.033174
   16.000000    1.298341    1.327827    1.477373    0.058403   -0.016882   -0.040540
   16.500000    1.160410    1.177039    1.187101    0.014536   -0.046771    0.029332
   17.000000    1.124109    1.145181    1.261765   -0.008325   -0.046554    0.011194
   17.500000    1.093618    1.081567    1.142204    0.008275   -0.069457   -0.029126
   18.000000    1.082839    1.075209    1.191304   -0.014312   -0.022767    0.058813
   18.500000    1.098710    1.172232    1.095832    0.001975    0.000534    0.033832
   19.000000    1.224922    1.159528    1.143923   -0.018111   -0.001350    0.018379
   19.500000    1.218152    1.368247    1.239932    0.003616   -0.004750    0.067925
   20.000000    1.549254    1.764318    1.553108   -0.070080   -0.068442    0.129660
   20.500000    1.825178    2.076147    1.822220   -0.100944   -0.107746    0.107133
   21.000000    2.060045    2.207716    1.988049   -0.002813   -0.023704   -0.052677
   21.500000    2.344943    2.318957    2.194174    0.009494    0.041036   -0.024642
   22.000000    2.308279    2.148211    2.316557   -0.045877    0.067602    0.075666
```

Every transition under 30 eV was moved up by the 1.107 eV that brings the gap to HSE06's, with its dipole kept, and ε₁ was found again. That takes the mean static permittivity from 4.30 to 3.87, with principal values from 3.78 to 3.99.

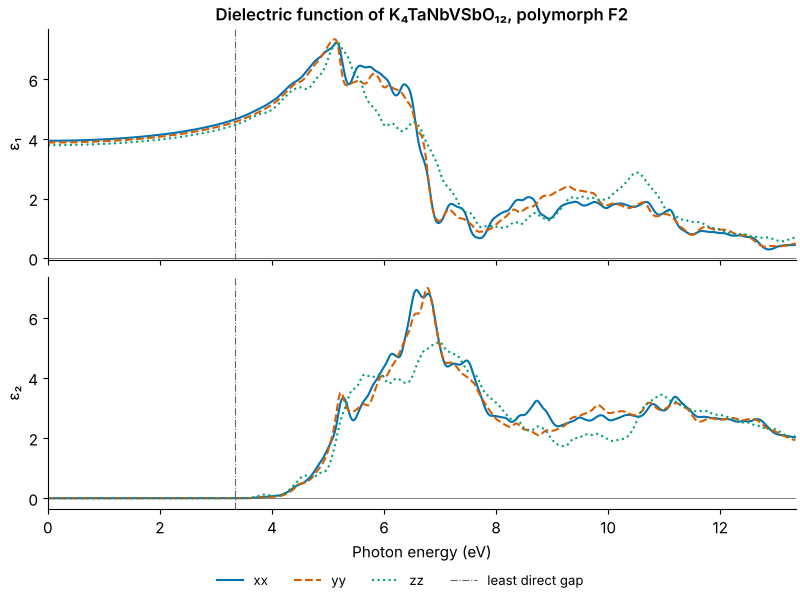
Ordering F2-1 (P1). The real (top) and imaginary (bottom) diagonal parts of the dielectric tensor from independent transitions in r²SCAN+rVV10, moved up by 1.11 eV to HSE06's gap, smoothed by 0.05 eV.

The table gives the tensor that results, in the axes above, each value as a mean over 0.02 eV. The complex index is n + ik = √ε, the absorption coefficient is α = 4πk/λ, and the reflectance face on is |(√ε − 1)/(√ε + 1)|². In the table n, k and α are those of the mean of the tensor's diagonal, and R is the mean over its three principal polarisations.

| Energy (eV) | ε₁ xx | ε₁ yy | ε₁ zz | ε₁ xy | ε₁ xz | ε₁ yz | ε₂ xx | ε₂ yy | ε₂ zz | ε₂ xy | ε₂ xz | ε₂ yz | n | k | α (1/µm) | R (%) |
| --- | --- | --- | --- | --- | --- | --- | --- | --- | --- | --- | --- | --- | --- | --- | --- | --- |
| 0.0 | 3.94 | 3.88 | 3.79 | -0.07 | -0.02 | -0.01 | 0.00 | 0.00 | 0.00 | 0.00 | 0.00 | 0.00 | 1.967 | 0.000 | 0.00 | 10.6 |
| 0.5 | 3.95 | 3.89 | 3.80 | -0.07 | -0.02 | -0.01 | 0.00 | 0.00 | 0.00 | 0.00 | 0.00 | 0.00 | 1.970 | 0.000 | 0.00 | 10.7 |
| 1.0 | 3.99 | 3.92 | 3.84 | -0.07 | -0.02 | -0.01 | 0.00 | 0.00 | 0.00 | 0.00 | 0.00 | 0.00 | 1.979 | 0.000 | 0.00 | 10.8 |
| 1.5 | 4.05 | 3.98 | 3.89 | -0.08 | -0.02 | -0.01 | 0.00 | 0.00 | 0.00 | 0.00 | 0.00 | 0.00 | 1.994 | 0.000 | 0.00 | 11.0 |
| 2.0 | 4.14 | 4.07 | 3.98 | -0.08 | -0.03 | -0.01 | 0.00 | 0.00 | 0.00 | 0.00 | 0.00 | 0.00 | 2.016 | 0.000 | 0.00 | 11.4 |
| 2.4 | 4.25 | 4.18 | 4.08 | -0.08 | -0.03 | -0.01 | 0.00 | 0.00 | 0.00 | 0.00 | 0.00 | 0.00 | 2.041 | 0.000 | 0.00 | 11.7 |
| 2.5 | 4.28 | 4.21 | 4.11 | -0.08 | -0.03 | -0.01 | 0.00 | 0.00 | 0.00 | 0.00 | 0.00 | 0.00 | 2.049 | 0.000 | 0.00 | 11.8 |
| 2.6 | 4.31 | 4.24 | 4.14 | -0.08 | -0.03 | -0.01 | 0.00 | 0.00 | 0.00 | 0.00 | 0.00 | 0.00 | 2.056 | 0.000 | 0.00 | 11.9 |
| 2.7 | 4.35 | 4.27 | 4.17 | -0.08 | -0.03 | -0.01 | 0.00 | 0.00 | 0.00 | 0.00 | 0.00 | 0.00 | 2.065 | 0.000 | 0.00 | 12.1 |
| 2.8 | 4.38 | 4.31 | 4.21 | -0.09 | -0.03 | -0.01 | 0.00 | 0.00 | 0.00 | 0.00 | 0.00 | 0.00 | 2.074 | 0.000 | 0.00 | 12.2 |
| 2.9 | 4.43 | 4.35 | 4.25 | -0.09 | -0.03 | -0.02 | 0.00 | 0.00 | 0.00 | 0.00 | 0.00 | 0.00 | 2.084 | 0.000 | 0.00 | 12.3 |
| 3.0 | 4.47 | 4.39 | 4.29 | -0.09 | -0.03 | -0.02 | 0.00 | 0.00 | 0.00 | 0.00 | 0.00 | 0.00 | 2.094 | 0.000 | 0.00 | 12.5 |
| 3.1 | 4.52 | 4.44 | 4.34 | -0.09 | -0.03 | -0.02 | 0.00 | 0.00 | 0.00 | 0.00 | 0.00 | 0.00 | 2.106 | 0.000 | 0.00 | 12.7 |
| 3.2 | 4.57 | 4.49 | 4.39 | -0.09 | -0.03 | -0.02 | 0.00 | 0.00 | 0.00 | 0.00 | 0.00 | 0.00 | 2.118 | 0.000 | 0.00 | 12.9 |
| 3.3 | 4.63 | 4.55 | 4.45 | -0.09 | -0.03 | -0.02 | 0.00 | 0.00 | 0.00 | 0.00 | 0.00 | 0.00 | 2.131 | 0.000 | 0.00 | 13.1 |
| 3.4 | 4.70 | 4.61 | 4.51 | -0.09 | -0.03 | -0.02 | 0.00 | 0.00 | 0.00 | 0.00 | 0.00 | 0.00 | 2.146 | 0.000 | 0.00 | 13.3 |
| 3.5 | 4.77 | 4.68 | 4.59 | -0.09 | -0.03 | -0.03 | 0.00 | 0.00 | 0.00 | 0.00 | 0.00 | 0.00 | 2.163 | 0.000 | 0.01 | 13.5 |
| 3.6 | 4.86 | 4.76 | 4.67 | -0.09 | -0.03 | -0.03 | 0.00 | 0.00 | 0.01 | 0.00 | 0.00 | 0.00 | 2.182 | 0.001 | 0.04 | 13.8 |
| 3.7 | 4.95 | 4.84 | 4.77 | -0.08 | -0.03 | -0.03 | 0.02 | 0.01 | 0.04 | 0.00 | 0.00 | 0.01 | 2.204 | 0.005 | 0.20 | 14.1 |
| 3.8 | 5.04 | 4.93 | 4.85 | -0.08 | -0.03 | -0.04 | 0.04 | 0.02 | 0.10 | 0.01 | 0.01 | 0.00 | 2.222 | 0.012 | 0.46 | 14.4 |
| 3.9 | 5.14 | 5.04 | 4.86 | -0.09 | -0.04 | -0.03 | 0.05 | 0.03 | 0.13 | 0.02 | 0.01 | 0.00 | 2.239 | 0.016 | 0.61 | 14.6 |
| 4.0 | 5.27 | 5.16 | 4.99 | -0.08 | -0.03 | -0.05 | 0.07 | 0.05 | 0.08 | 0.02 | 0.00 | 0.02 | 2.266 | 0.014 | 0.57 | 15.0 |
| 4.1 | 5.38 | 5.28 | 5.13 | -0.08 | -0.03 | -0.06 | 0.07 | 0.04 | 0.06 | 0.02 | 0.01 | 0.01 | 2.294 | 0.012 | 0.52 | 15.4 |
| 4.2 | 5.58 | 5.47 | 5.35 | -0.04 | -0.05 | -0.08 | 0.14 | 0.11 | 0.15 | 0.05 | 0.05 | 0.02 | 2.338 | 0.029 | 1.24 | 16.1 |
| 4.3 | 5.78 | 5.68 | 5.55 | -0.02 | -0.07 | -0.09 | 0.24 | 0.19 | 0.24 | 0.14 | -0.01 | -0.02 | 2.382 | 0.047 | 2.03 | 16.7 |
| 4.4 | 5.93 | 5.87 | 5.67 | -0.08 | -0.03 | -0.11 | 0.37 | 0.25 | 0.46 | 0.17 | -0.02 | -0.01 | 2.414 | 0.075 | 3.33 | 17.2 |
| 4.5 | 6.02 | 5.87 | 5.77 | -0.28 | -0.06 | -0.12 | 0.45 | 0.50 | 0.64 | 0.24 | 0.01 | -0.06 | 2.429 | 0.109 | 4.98 | 17.5 |
| 4.6 | 6.24 | 6.07 | 5.64 | -0.35 | -0.03 | -0.10 | 0.54 | 0.51 | 0.78 | 0.14 | -0.03 | -0.08 | 2.449 | 0.125 | 5.81 | 17.8 |
| 4.7 | 6.45 | 6.33 | 5.75 | -0.37 | -0.04 | -0.13 | 0.73 | 0.63 | 0.65 | 0.07 | 0.02 | -0.01 | 2.489 | 0.135 | 6.42 | 18.3 |
| 4.8 | 6.69 | 6.57 | 6.09 | -0.40 | -0.05 | -0.21 | 1.07 | 0.92 | 0.77 | -0.02 | 0.00 | -0.07 | 2.546 | 0.180 | 8.78 | 19.2 |
| 4.9 | 6.81 | 6.81 | 6.19 | -0.36 | -0.04 | -0.24 | 1.25 | 1.10 | 0.83 | -0.06 | 0.10 | -0.11 | 2.578 | 0.206 | 10.22 | 19.7 |
| 5.0 | 7.01 | 7.12 | 6.64 | -0.42 | -0.19 | -0.34 | 1.75 | 1.52 | 0.92 | -0.15 | 0.07 | -0.19 | 2.645 | 0.264 | 13.37 | 20.8 |
| 5.1 | 7.11 | 7.37 | 7.11 | -0.38 | -0.13 | -0.35 | 2.05 | 2.26 | 1.52 | -0.22 | -0.08 | -0.46 | 2.706 | 0.359 | 18.58 | 21.9 |
| 5.2 | 7.59 | 7.43 | 7.33 | -0.43 | -0.01 | -0.19 | 3.25 | 4.29 | 2.41 | -0.38 | -0.06 | -0.57 | 2.793 | 0.593 | 31.27 | 24.2 |
| 5.3 | 6.16 | 5.81 | 6.91 | -0.17 | 0.07 | 0.05 | 3.50 | 3.03 | 2.84 | -0.28 | 0.02 | -0.69 | 2.580 | 0.605 | 32.50 | 21.8 |
| 5.4 | 5.76 | 5.84 | 6.53 | -0.15 | -0.13 | 0.40 | 2.53 | 2.84 | 3.60 | -0.24 | 0.09 | -0.71 | 2.528 | 0.592 | 32.37 | 21.1 |
| 5.5 | 6.39 | 5.88 | 6.08 | -0.17 | -0.09 | 0.58 | 2.62 | 2.90 | 3.56 | -0.22 | 0.01 | -0.44 | 2.544 | 0.596 | 33.20 | 21.3 |
| 5.6 | 6.45 | 5.93 | 5.88 | -0.08 | -0.21 | 0.61 | 3.19 | 3.21 | 4.16 | -0.15 | 0.02 | -0.39 | 2.560 | 0.687 | 39.01 | 22.3 |
| 5.7 | 6.35 | 5.79 | 5.21 | -0.22 | -0.21 | 0.74 | 3.33 | 3.03 | 4.04 | -0.08 | -0.11 | -0.08 | 2.503 | 0.693 | 40.01 | 21.6 |
| 5.8 | 6.35 | 6.31 | 5.01 | -0.23 | 0.00 | 0.63 | 3.99 | 3.47 | 4.12 | -0.23 | -0.07 | 0.08 | 2.543 | 0.758 | 44.58 | 22.6 |
| 5.9 | 6.25 | 6.18 | 4.82 | -0.14 | -0.15 | 0.53 | 4.01 | 3.76 | 4.11 | -0.09 | -0.01 | 0.26 | 2.523 | 0.785 | 46.95 | 22.6 |
| 6.0 | 6.03 | 5.44 | 4.35 | -0.16 | -0.19 | 0.37 | 4.47 | 4.03 | 4.15 | -0.14 | -0.07 | 0.37 | 2.452 | 0.860 | 52.29 | 22.5 |
| 6.1 | 6.12 | 5.90 | 4.62 | -0.34 | -0.22 | 0.27 | 4.94 | 4.34 | 3.71 | -0.03 | -0.03 | 0.26 | 2.509 | 0.863 | 53.37 | 23.0 |
| 6.2 | 5.50 | 5.68 | 4.53 | -0.48 | -0.33 | 0.29 | 4.80 | 4.52 | 4.02 | -0.26 | -0.16 | 0.41 | 2.460 | 0.904 | 56.78 | 23.0 |
| 6.3 | 5.66 | 5.56 | 4.26 | -0.32 | -0.28 | 0.12 | 4.52 | 4.85 | 3.91 | -0.48 | -0.31 | 0.36 | 2.445 | 0.905 | 57.79 | 22.8 |
| 6.4 | 5.58 | 5.15 | 4.35 | -0.29 | -0.25 | -0.16 | 5.64 | 5.54 | 3.90 | -0.58 | -0.57 | 0.39 | 2.463 | 1.020 | 66.18 | 24.2 |
| 6.5 | 5.62 | 5.27 | 4.62 | -0.24 | -0.03 | -0.06 | 6.66 | 5.85 | 4.00 | -0.68 | -0.46 | 0.25 | 2.521 | 1.091 | 71.89 | 25.5 |
| 6.6 | 3.90 | 4.09 | 4.49 | 0.22 | 0.23 | -0.07 | 7.00 | 5.95 | 4.57 | -0.66 | -0.47 | 0.23 | 2.380 | 1.227 | 82.06 | 26.4 |
| 6.7 | 3.28 | 4.14 | 4.25 | 0.37 | 0.23 | -0.28 | 6.62 | 6.70 | 5.05 | -0.67 | -0.33 | 0.20 | 2.360 | 1.297 | 88.09 | 27.3 |
| 6.8 | 2.51 | 2.31 | 3.85 | 0.21 | 0.26 | -0.22 | 7.20 | 7.29 | 4.94 | -0.17 | -0.17 | -0.11 | 2.234 | 1.450 | 99.95 | 29.0 |
| 6.9 | 1.10 | 1.22 | 3.20 | 0.38 | 0.21 | -0.20 | 6.21 | 6.01 | 5.06 | -0.50 | -0.23 | -0.12 | 1.985 | 1.451 | 101.44 | 28.3 |
| 7.0 | 1.10 | 1.09 | 2.76 | 0.22 | 0.35 | 0.02 | 4.99 | 5.04 | 5.34 | -0.18 | -0.12 | -0.19 | 1.875 | 1.366 | 96.90 | 26.4 |
| 7.1 | 1.54 | 1.58 | 2.43 | 0.28 | 0.25 | 0.08 | 4.27 | 4.44 | 4.94 | -0.24 | -0.06 | -0.15 | 1.839 | 1.238 | 89.08 | 23.4 |
| 7.2 | 1.86 | 1.60 | 2.20 | 0.26 | 0.23 | 0.14 | 4.50 | 4.60 | 4.86 | -0.21 | 0.03 | -0.20 | 1.858 | 1.251 | 91.32 | 23.7 |
| 7.3 | 1.70 | 1.44 | 2.04 | 0.28 | 0.14 | 0.20 | 4.44 | 4.39 | 4.83 | -0.13 | -0.11 | -0.08 | 1.816 | 1.254 | 92.76 | 23.6 |
| 7.4 | 1.71 | 1.42 | 1.61 | 0.38 | 0.22 | 0.28 | 4.44 | 4.13 | 4.60 | 0.02 | 0.07 | -0.10 | 1.767 | 1.242 | 93.13 | 23.3 |
| 7.5 | 1.20 | 1.19 | 1.48 | 0.13 | 0.23 | 0.27 | 4.75 | 4.09 | 4.16 | 0.19 | -0.01 | 0.03 | 1.704 | 1.271 | 96.63 | 23.7 |
| 7.6 | 0.67 | 1.15 | 1.38 | -0.08 | 0.20 | 0.24 | 4.08 | 3.92 | 4.27 | -0.02 | 0.10 | 0.14 | 1.627 | 1.256 | 96.74 | 23.4 |
| 7.7 | 0.62 | 0.91 | 0.99 | 0.03 | 0.13 | 0.15 | 3.68 | 3.41 | 3.95 | 0.00 | 0.13 | 0.18 | 1.518 | 1.211 | 94.52 | 22.3 |
| 7.8 | 0.71 | 0.86 | 1.07 | 0.02 | 0.06 | 0.09 | 3.06 | 3.14 | 3.49 | -0.08 | 0.07 | 0.17 | 1.453 | 1.110 | 87.76 | 19.9 |
| 7.9 | 1.23 | 0.97 | 1.03 | 0.06 | 0.08 | 0.11 | 2.68 | 2.86 | 3.27 | 0.03 | 0.11 | 0.14 | 1.450 | 1.013 | 81.11 | 17.5 |
| 8.0 | 1.36 | 1.10 | 1.11 | -0.08 | 0.04 | 0.17 | 2.68 | 2.59 | 3.19 | -0.06 | 0.03 | 0.18 | 1.458 | 0.966 | 78.35 | 16.4 |
| 8.1 | 1.48 | 1.28 | 1.02 | 0.06 | 0.11 | 0.10 | 2.67 | 2.48 | 2.89 | -0.16 | -0.05 | 0.28 | 1.452 | 0.921 | 75.63 | 15.4 |
| 8.2 | 1.48 | 1.40 | 1.03 | 0.04 | 0.23 | 0.11 | 2.68 | 2.35 | 2.74 | -0.09 | 0.04 | 0.20 | 1.449 | 0.894 | 74.30 | 14.8 |
| 8.3 | 1.82 | 1.70 | 1.21 | 0.06 | 0.26 | 0.06 | 2.55 | 2.41 | 2.60 | -0.10 | 0.01 | 0.44 | 1.508 | 0.835 | 70.26 | 13.7 |
| 8.4 | 1.98 | 1.47 | 1.13 | 0.07 | 0.27 | -0.04 | 2.82 | 2.55 | 2.70 | -0.07 | 0.26 | 0.30 | 1.520 | 0.885 | 75.32 | 14.9 |
| 8.5 | 1.89 | 1.63 | 1.13 | -0.04 | 0.17 | -0.16 | 2.72 | 2.27 | 2.30 | -0.03 | 0.21 | 0.28 | 1.488 | 0.816 | 70.27 | 13.3 |
| 8.6 | 2.01 | 1.67 | 1.40 | -0.02 | 0.08 | -0.22 | 3.07 | 2.30 | 2.37 | -0.08 | 0.45 | 0.21 | 1.546 | 0.835 | 72.75 | 13.8 |
| 8.7 | 2.06 | 1.81 | 1.68 | -0.02 | -0.10 | -0.20 | 3.35 | 2.15 | 2.31 | -0.24 | 0.39 | 0.02 | 1.587 | 0.819 | 72.20 | 13.7 |
| 8.8 | 1.40 | 2.08 | 1.38 | 0.00 | -0.16 | -0.04 | 2.96 | 2.06 | 2.32 | -0.21 | 0.10 | 0.17 | 1.509 | 0.811 | 72.34 | 13.4 |
| 8.9 | 1.32 | 2.06 | 1.22 | 0.13 | -0.20 | -0.21 | 2.97 | 2.32 | 2.32 | -0.33 | 0.13 | 0.07 | 1.499 | 0.846 | 76.36 | 14.2 |
| 9.0 | 1.35 | 2.13 | 1.34 | 0.23 | -0.11 | -0.11 | 2.52 | 2.27 | 1.97 | -0.10 | -0.03 | 0.00 | 1.480 | 0.762 | 69.49 | 12.3 |
| 9.1 | 1.65 | 2.33 | 1.52 | 0.18 | 0.00 | -0.07 | 2.41 | 2.39 | 1.82 | -0.16 | 0.13 | 0.01 | 1.533 | 0.720 | 66.41 | 11.7 |
| 9.2 | 1.77 | 2.32 | 1.73 | 0.16 | -0.05 | -0.04 | 2.48 | 2.39 | 1.80 | -0.02 | 0.12 | 0.06 | 1.564 | 0.710 | 66.25 | 11.7 |
| 9.3 | 1.89 | 2.52 | 2.08 | 0.02 | -0.11 | -0.04 | 2.55 | 2.62 | 1.84 | -0.09 | 0.15 | 0.02 | 1.635 | 0.714 | 67.30 | 12.3 |
| 9.4 | 1.89 | 2.25 | 1.95 | 0.05 | -0.15 | -0.04 | 2.56 | 2.75 | 2.14 | -0.04 | 0.12 | 0.17 | 1.618 | 0.768 | 73.12 | 13.1 |
| 9.5 | 1.82 | 2.27 | 2.13 | 0.05 | -0.23 | -0.07 | 2.74 | 2.80 | 2.03 | -0.19 | 0.04 | 0.16 | 1.634 | 0.773 | 74.42 | 13.3 |
| 9.6 | 1.76 | 2.21 | 1.97 | 0.14 | -0.20 | -0.23 | 2.61 | 2.82 | 2.14 | -0.10 | -0.01 | 0.21 | 1.611 | 0.784 | 76.26 | 13.4 |
| 9.7 | 1.83 | 2.14 | 1.99 | 0.05 | -0.14 | -0.32 | 2.54 | 2.85 | 1.99 | -0.10 | -0.10 | 0.05 | 1.605 | 0.767 | 75.42 | 12.9 |
| 9.8 | 1.85 | 2.02 | 1.92 | 0.03 | -0.06 | -0.13 | 2.69 | 3.18 | 2.22 | -0.13 | -0.08 | -0.22 | 1.619 | 0.832 | 82.69 | 14.2 |
| 9.9 | 1.71 | 1.76 | 1.96 | 0.16 | -0.05 | -0.06 | 2.78 | 3.01 | 2.09 | -0.26 | -0.06 | -0.11 | 1.581 | 0.831 | 83.37 | 14.0 |
| 10.0 | 1.67 | 1.78 | 1.97 | 0.27 | -0.04 | -0.01 | 2.59 | 2.78 | 1.93 | -0.17 | -0.05 | -0.05 | 1.555 | 0.782 | 79.27 | 13.0 |
| 10.1 | 1.82 | 1.85 | 2.19 | 0.23 | -0.05 | -0.03 | 2.63 | 2.88 | 1.90 | -0.04 | -0.03 | -0.02 | 1.596 | 0.773 | 79.10 | 13.1 |
| 10.2 | 1.84 | 1.82 | 2.31 | 0.25 | -0.01 | -0.02 | 2.67 | 2.88 | 1.95 | -0.02 | -0.04 | -0.02 | 1.611 | 0.776 | 80.27 | 13.4 |
| 10.3 | 1.81 | 1.70 | 2.50 | 0.19 | -0.01 | 0.02 | 2.77 | 2.86 | 2.00 | 0.00 | 0.04 | 0.00 | 1.619 | 0.786 | 82.09 | 13.7 |
| 10.4 | 1.74 | 1.66 | 2.75 | 0.22 | -0.04 | -0.02 | 2.75 | 2.76 | 2.10 | 0.07 | 0.00 | 0.04 | 1.630 | 0.778 | 82.03 | 13.8 |
| 10.5 | 1.73 | 1.79 | 2.88 | 0.09 | -0.11 | -0.02 | 2.69 | 2.76 | 2.49 | 0.04 | 0.03 | 0.00 | 1.663 | 0.795 | 84.63 | 14.3 |
| 10.6 | 1.83 | 1.87 | 2.80 | 0.12 | -0.12 | -0.01 | 2.70 | 2.81 | 2.95 | -0.04 | -0.06 | 0.01 | 1.692 | 0.834 | 89.57 | 15.0 |
| 10.7 | 1.94 | 1.80 | 2.52 | 0.17 | -0.10 | -0.04 | 2.91 | 3.22 | 3.17 | -0.01 | -0.06 | 0.07 | 1.706 | 0.908 | 98.44 | 16.3 |
| 10.8 | 1.53 | 1.40 | 2.28 | 0.20 | -0.03 | -0.08 | 3.23 | 3.20 | 3.26 | 0.25 | -0.13 | -0.02 | 1.643 | 0.983 | 107.57 | 17.5 |
| 10.9 | 1.39 | 1.41 | 2.06 | 0.01 | 0.00 | -0.07 | 3.02 | 2.94 | 3.50 | 0.10 | 0.00 | -0.04 | 1.608 | 0.981 | 108.39 | 17.2 |
| 11.0 | 1.52 | 1.53 | 1.66 | -0.01 | -0.08 | -0.01 | 2.92 | 2.94 | 3.51 | 0.01 | -0.06 | -0.07 | 1.592 | 0.981 | 109.39 | 17.1 |
| 11.1 | 1.68 | 1.49 | 1.54 | 0.06 | -0.04 | 0.03 | 3.01 | 3.04 | 3.24 | -0.08 | -0.15 | -0.01 | 1.588 | 0.975 | 109.70 | 16.9 |
| 11.2 | 1.20 | 1.25 | 1.44 | 0.11 | 0.01 | 0.04 | 3.42 | 3.13 | 3.23 | 0.00 | -0.08 | -0.02 | 1.551 | 1.052 | 119.39 | 18.5 |
| 11.3 | 0.97 | 1.01 | 1.27 | 0.01 | -0.01 | 0.09 | 3.14 | 3.07 | 3.00 | 0.06 | -0.05 | 0.05 | 1.473 | 1.042 | 119.30 | 18.2 |
| 11.4 | 0.89 | 0.93 | 1.29 | 0.03 | 0.05 | 0.01 | 3.04 | 3.03 | 3.03 | -0.05 | -0.05 | 0.13 | 1.456 | 1.042 | 120.42 | 18.2 |
| 11.5 | 0.78 | 0.74 | 1.19 | 0.09 | 0.00 | -0.07 | 2.83 | 2.74 | 2.90 | -0.05 | 0.00 | 0.12 | 1.391 | 1.015 | 118.31 | 17.6 |
| 11.6 | 0.87 | 0.90 | 1.22 | 0.08 | -0.05 | -0.13 | 2.63 | 2.49 | 2.88 | -0.06 | -0.05 | 0.04 | 1.386 | 0.962 | 113.07 | 16.3 |
| 11.7 | 0.89 | 1.04 | 1.16 | 0.07 | -0.04 | -0.13 | 2.69 | 2.52 | 2.89 | -0.01 | -0.10 | -0.02 | 1.400 | 0.965 | 114.42 | 16.3 |
| 11.8 | 0.86 | 1.00 | 1.01 | 0.11 | -0.03 | -0.05 | 2.69 | 2.68 | 2.87 | -0.01 | -0.10 | -0.06 | 1.390 | 0.989 | 118.25 | 16.9 |
| 11.9 | 0.92 | 0.96 | 1.01 | 0.09 | -0.02 | -0.05 | 2.67 | 2.68 | 2.81 | -0.06 | -0.13 | 0.00 | 1.388 | 0.980 | 118.15 | 16.7 |
| 12.0 | 0.86 | 0.99 | 0.99 | 0.13 | 0.07 | -0.06 | 2.61 | 2.60 | 2.77 | 0.00 | -0.12 | -0.03 | 1.373 | 0.970 | 117.96 | 16.4 |
| 12.1 | 0.85 | 0.94 | 0.86 | 0.11 | 0.07 | -0.02 | 2.63 | 2.62 | 2.74 | 0.08 | -0.10 | -0.03 | 1.359 | 0.980 | 120.22 | 16.7 |
| 12.2 | 0.74 | 0.86 | 0.82 | 0.04 | 0.10 | -0.03 | 2.60 | 2.70 | 2.65 | 0.02 | -0.09 | -0.06 | 1.337 | 0.991 | 122.50 | 17.0 |
| 12.3 | 0.75 | 0.79 | 0.79 | 0.05 | 0.09 | 0.02 | 2.55 | 2.67 | 2.55 | 0.03 | -0.03 | -0.03 | 1.320 | 0.981 | 122.35 | 16.8 |
| 12.4 | 0.78 | 0.81 | 0.83 | 0.09 | 0.08 | 0.02 | 2.58 | 2.54 | 2.52 | 0.00 | 0.02 | -0.02 | 1.319 | 0.966 | 121.44 | 16.4 |
| 12.5 | 0.71 | 0.71 | 0.78 | 0.05 | 0.06 | -0.01 | 2.51 | 2.62 | 2.54 | -0.01 | 0.01 | 0.01 | 1.302 | 0.981 | 124.33 | 16.8 |
| 12.6 | 0.68 | 0.61 | 0.71 | 0.11 | 0.05 | -0.02 | 2.61 | 2.65 | 2.41 | -0.02 | 0.03 | 0.01 | 1.287 | 0.994 | 126.94 | 17.2 |
| 12.7 | 0.51 | 0.46 | 0.73 | 0.14 | -0.02 | -0.02 | 2.61 | 2.51 | 2.43 | 0.02 | 0.04 | 0.03 | 1.255 | 1.004 | 129.18 | 17.7 |
| 12.8 | 0.33 | 0.37 | 0.73 | 0.08 | 0.03 | -0.03 | 2.46 | 2.38 | 2.30 | 0.06 | 0.00 | 0.02 | 1.205 | 0.987 | 128.10 | 17.5 |
| 12.9 | 0.29 | 0.44 | 0.67 | 0.03 | 0.02 | -0.08 | 2.28 | 2.28 | 2.34 | 0.05 | -0.01 | -0.03 | 1.186 | 0.969 | 126.73 | 17.1 |
| 13.0 | 0.37 | 0.38 | 0.59 | 0.03 | 0.03 | -0.05 | 2.14 | 2.24 | 2.30 | 0.00 | 0.01 | -0.02 | 1.165 | 0.954 | 125.71 | 16.8 |
| 13.1 | 0.42 | 0.39 | 0.55 | 0.06 | 0.03 | -0.04 | 2.10 | 2.08 | 2.18 | -0.01 | 0.02 | -0.10 | 1.145 | 0.926 | 122.91 | 16.1 |
| 13.2 | 0.43 | 0.41 | 0.60 | 0.07 | 0.02 | 0.03 | 2.07 | 2.02 | 2.04 | 0.01 | 0.02 | -0.06 | 1.136 | 0.899 | 120.24 | 15.4 |
| 13.3 | 0.44 | 0.47 | 0.70 | 0.08 | -0.02 | 0.06 | 2.01 | 1.93 | 2.02 | 0.04 | 0.04 | -0.03 | 1.139 | 0.873 | 117.63 | 14.7 |
| 13.5 | 0.46 | 0.50 | 0.68 | 0.06 | -0.01 | 0.02 | 1.94 | 2.00 | 1.98 | 0.05 | 0.00 | 0.03 | 1.139 | 0.866 | 118.51 | 14.5 |
| 14.0 | 0.50 | 0.43 | 0.40 | 0.02 | -0.02 | -0.02 | 1.89 | 1.84 | 1.93 | 0.07 | -0.04 | 0.02 | 1.093 | 0.865 | 122.74 | 14.8 |
| 14.5 | 0.35 | 0.29 | 0.49 | 0.05 | 0.00 | -0.02 | 1.71 | 1.66 | 1.62 | 0.05 | -0.06 | 0.00 | 1.020 | 0.815 | 119.80 | 14.1 |
| 15.0 | 0.44 | 0.40 | 0.57 | 0.01 | 0.02 | 0.00 | 1.35 | 1.37 | 1.49 | 0.03 | -0.09 | 0.00 | 0.987 | 0.711 | 108.06 | 11.4 |
| 15.5 | 0.56 | 0.59 | 0.65 | 0.01 | 0.04 | -0.04 | 1.22 | 1.19 | 1.32 | 0.02 | -0.03 | 0.00 | 0.995 | 0.624 | 98.02 | 8.9 |
| 16.0 | 0.77 | 0.83 | 0.73 | 0.04 | 0.06 | -0.01 | 1.14 | 1.09 | 1.27 | 0.01 | -0.03 | 0.00 | 1.044 | 0.559 | 90.58 | 7.0 |
| 16.5 | 0.86 | 0.89 | 0.98 | -0.02 | 0.03 | -0.04 | 1.23 | 1.14 | 1.24 | 0.02 | -0.03 | 0.04 | 1.100 | 0.547 | 91.45 | 6.6 |
| 17.0 | 0.78 | 0.90 | 0.98 | 0.01 | 0.02 | -0.04 | 1.35 | 1.29 | 1.43 | 0.03 | 0.00 | 0.00 | 1.119 | 0.606 | 104.40 | 7.9 |
| 17.5 | 0.79 | 0.86 | 0.83 | -0.03 | 0.08 | -0.03 | 1.14 | 1.10 | 1.24 | 0.02 | 0.01 | -0.03 | 1.060 | 0.546 | 96.81 | 6.7 |
| 18.0 | 0.86 | 0.89 | 0.92 | 0.02 | 0.02 | -0.01 | 1.13 | 1.18 | 1.24 | -0.01 | 0.01 | -0.04 | 1.089 | 0.545 | 99.38 | 6.5 |
| 18.5 | 0.94 | 0.94 | 0.86 | -0.01 | 0.03 | -0.04 | 1.10 | 1.08 | 1.21 | 0.02 | 0.00 | -0.01 | 1.088 | 0.518 | 97.14 | 6.0 |
| 19.0 | 1.00 | 1.05 | 1.01 | -0.03 | 0.07 | 0.00 | 1.06 | 1.02 | 1.11 | 0.03 | 0.02 | 0.00 | 1.116 | 0.477 | 91.94 | 5.2 |
| 19.5 | 1.13 | 1.21 | 1.05 | -0.02 | 0.05 | 0.00 | 1.13 | 1.13 | 1.11 | 0.04 | 0.02 | 0.03 | 1.167 | 0.481 | 95.00 | 5.3 |
| 20.0 | 1.20 | 1.23 | 1.20 | -0.02 | 0.06 | 0.01 | 1.14 | 1.16 | 1.17 | 0.01 | 0.03 | 0.01 | 1.201 | 0.482 | 97.65 | 5.4 |
| 20.5 | 1.27 | 1.48 | 1.33 | -0.02 | 0.04 | -0.05 | 1.16 | 1.19 | 1.33 | 0.05 | 0.05 | -0.01 | 1.263 | 0.486 | 101.05 | 5.7 |
| 21.0 | 1.48 | 1.72 | 1.46 | -0.06 | 0.01 | 0.03 | 1.41 | 1.55 | 1.45 | -0.03 | 0.08 | -0.10 | 1.359 | 0.541 | 115.06 | 7.2 |
| 21.5 | 1.51 | 1.48 | 1.40 | 0.04 | -0.02 | -0.03 | 1.80 | 2.08 | 1.82 | -0.10 | 0.11 | -0.06 | 1.391 | 0.683 | 148.89 | 10.0 |
| 22.0 | 1.35 | 1.14 | 1.28 | 0.08 | -0.11 | 0.03 | 1.99 | 2.14 | 1.85 | 0.02 | -0.01 | 0.02 | 1.343 | 0.742 | 165.36 | 11.1 |
| 22.5 | 1.02 | 0.78 | 0.91 | -0.04 | -0.10 | 0.04 | 2.27 | 2.33 | 2.19 | 0.06 | -0.02 | 0.01 | 1.292 | 0.876 | 199.71 | 14.2 |
| 23.0 | 0.70 | 0.47 | 0.66 | -0.05 | -0.01 | 0.06 | 2.36 | 2.42 | 2.55 | 0.01 | -0.02 | -0.01 | 1.251 | 0.977 | 227.71 | 16.9 |

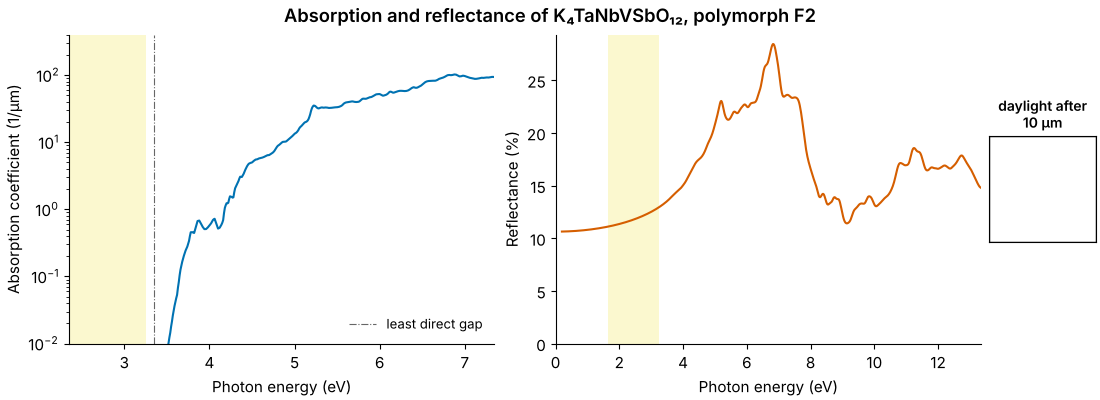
Ordering F2-1 (P1). The absorption coefficient of the mean permittivity (left), and the reflectance face on as a mean over polarisations, smoothed by 0.05 eV (middle), moved up by 1.11 eV to HSE06's gap. Yellow marks the visible range. The square is the colour of daylight after 10 µm of the crystal, with no loss to reflection.

Daylight that has passed 10 µm of the crystal has the CIELAB coordinates L* 100, a* 0, b* 0, which is colourless. With no shift it has L* 98, a* -21, b* 95, which is yellow. Daylight and the eye are the CIE's standards, D65 and the observer of 1931. Excitons, which are left out, absorb below the gap, and so could colour it.

These are the most prominent peaks of the mean ε₂ between bands below 13 eV, after smoothing by 0.1 eV. The shares are those of the transitions within 0.25 eV of each, by the shells on which they start and end.

| Energy (eV) | ε₂ | Largest shares |
| --- | --- | --- |
| 6.76 | 6.06 | O p → Ta d 28%, O p → O p 20% and O p → V d 17% |
| 11.18 | 3.18 | O p → K d 20%, O p → O p 13% and O p → K s 10% |

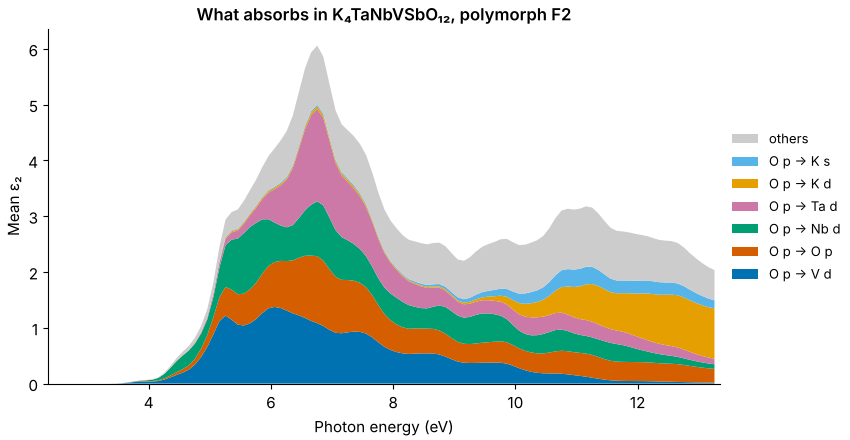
Ordering F2-1 (P1). The mean ε₂, moved up by 1.11 eV to HSE06's gap, smoothed by 0.1 eV and split by the shells on which its transitions start and end. The shares are those at the coarser mesh's points, by the states' weights in the atoms' spheres.

#### Energy loss and films

A fast electron loses energy in proportion to −Im(1/ε), which peaks at a plasmon, where ε₁ passes through zero. A peak at which ε₁ stays far from zero comes from transitions between bands, and the main plasmon can lie above the range shown. Local fields, which are left out, move such peaks, and transitions above 30 eV count here only by their static part.

A free-standing film of thickness d passes the share |(1 − r²) e^(iδ) / (1 − r² e^(2iδ))|² of the light, with r = (√ε − 1)/(√ε + 1) and δ = 2π √ε d/λ. The table gives it in %, for the mean permittivity.

| Wavelength (nm) | 50 nm | 200 nm | 1000 nm |
| --- | --- | --- | --- |
| 193 | 2.6 | 0.0 | 0.0 |
| 248 | 39.0 | 4.4 | 0.0 |
| 355 | 60.9 | 59.0 | 82.4 |
| 405 | 60.3 | 96.5 | 63.9 |
| 486 | 63.4 | 70.4 | 62.7 |
| 589 | 68.8 | 66.9 | 91.2 |
| 656 | 72.2 | 80.4 | 91.7 |
| 1064 | 85.7 | 78.1 | 76.2 |
| 1550 | 92.4 | 65.0 | 65.5 |
| 2500 | 96.9 | 72.8 | 66.5 |

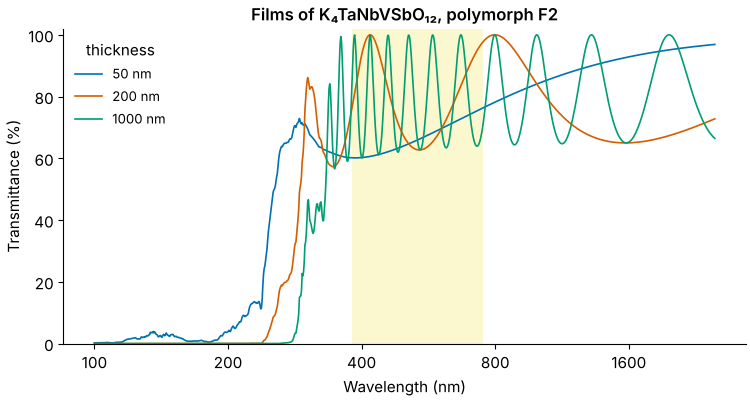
Ordering F2-1 (P1). The transmittance of free-standing films of fine grains, with their interference fringes, moved up by 1.11 eV to HSE06's gap. Yellow marks the visible range.

#### Refractive index

Under the gap the principal indices are the roots of the tensor's eigenvalues, and the birefringence is the greatest less the least. The lattice's part, which lowers the index in the infrared, is left out.

| Wavelength (nm) | Least | Middle | Greatest | Mean | Birefringence |
| --- | --- | --- | --- | --- | --- |
| 405 | 2.075 | 2.093 | 2.135 | 2.101 | 0.061 |
| 486 | 2.027 | 2.044 | 2.085 | 2.052 | 0.058 |
| 589 | 1.998 | 2.014 | 2.054 | 2.022 | 0.056 |
| 656 | 1.987 | 2.002 | 2.042 | 2.010 | 0.055 |
| 1064 | 1.960 | 1.975 | 2.014 | 1.983 | 0.053 |
| 1550 | 1.952 | 1.966 | 2.005 | 1.974 | 0.053 |
| 2500 | 1.948 | 1.962 | 2.000 | 1.970 | 0.052 |
| 5000 | 1.946 | 1.960 | 1.998 | 1.968 | 0.052 |

The Abbe number is (n₅₈₉ − 1)/(n₄₈₆ − n₆₅₆) = 1.0220/0.04183 = 24. Infrared phonons and excitons, which are missing, would both lower it.

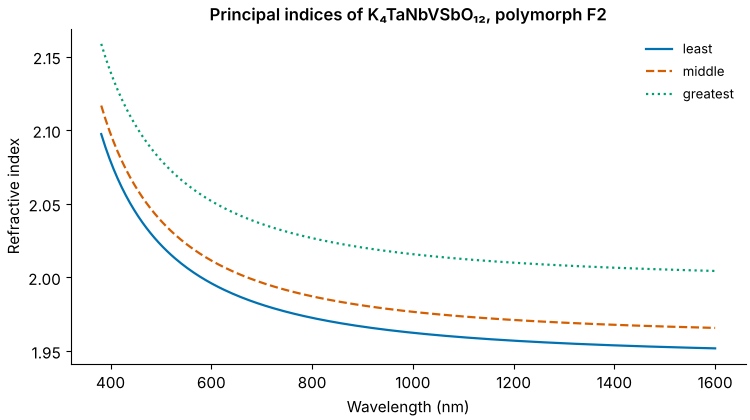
Ordering F2-1 (P1). The three principal refractive indices where the crystal doesn't absorb by direct transitions, moved up by 1.11 eV to HSE06's gap. The lattice's part is left out.

Up to 2.51 eV the mean permittivity fits Sellmeier's form n² = 2.1527 + 1.7177 λ²/(λ² − 0.03921), with λ in µm, and misses by 5.6e-05 as a root mean square. From it come the group index, n − λ dn/dλ, and the dispersion of the group velocity, λ³/(2πc²) d²n/dλ². The lattice's part, which turns the dispersion negative in the infrared, is left out.

| Wavelength (nm) | Index | Group index | Dispersion (fs²/mm) |
| --- | --- | --- | --- |
| 589 | 2.022 | 2.144 | 439 |
| 656 | 2.011 | 2.105 | 367 |
| 1064 | 1.983 | 2.015 | 190 |
| 1550 | 1.975 | 1.989 | 123 |
| 2500 | 1.970 | 1.976 | 74 |

#### Excitons

The band structure's run gave the edges' curvatures along x, y and z, as inverse masses in units of the free electron's: 0.903, 0.882, 0.000 for holes and 0.273, 0.294, 0.021 for electrons. Their means are 0.595 and 0.196, so the reduced mass is μ = 1/(0.595 + 0.196) = 1.264. With the electronic permittivity ε = 3.87, the hydrogen model binds an exciton by 13.606 eV × μ/ε² = 1148 meV, at a radius of 0.529 Å × ε/μ = 1.6 Å. That radius is under 8 Å, the least at which the model is trusted here, so the number only says that the exciton is tightly bound.

#### As a solar absorber

A film of thickness d with a mirror behind it absorbs the share 1 − exp(−2αd) of each energy in the standard spectrum AM1.5G (ASTM G173, 1000 W/m²), which gives its short-circuit current J. Its dark current is taken as the emission of a perfect absorber with its gap of 3.3493 eV, without spin–orbit coupling, at 300 K: J₀ = 2πq (kT)³ (x² + 2x + 2) exp(−x)/(h³c²) = 2.53e-50 mA/cm², with q the electron's charge and x the gap over kT. So a weak edge lowers the current, and isn't allowed to raise the open-circuit voltage, V = kT ln(J/J₀ + 1)/q. The efficiency is the greatest power on the diode's curve, J × V × the fill factor, over the sunlight's. All the sunlight above the gap would give 0.7 mA/cm² and 2.0%, which is Shockley and Queisser's limit. Defects, reflection and transport are left out.

| Thickness (nm) | J (mA/cm²) | Share of the light above the gap (%) | V (V) | Fill factor | Efficiency (%) |
| --- | --- | --- | --- | --- | --- |
| 50 | 0.01 | 1 | 2.831 | 0.948 | 0.0 |
| 100 | 0.02 | 3 | 2.848 | 0.949 | 0.0 |
| 200 | 0.03 | 5 | 2.865 | 0.949 | 0.1 |
| 500 | 0.08 | 11 | 2.886 | 0.949 | 0.2 |
| 1000 | 0.13 | 18 | 2.899 | 0.949 | 0.4 |
| 2000 | 0.19 | 27 | 2.910 | 0.950 | 0.5 |
| 5000 | 0.28 | 39 | 2.919 | 0.950 | 0.8 |

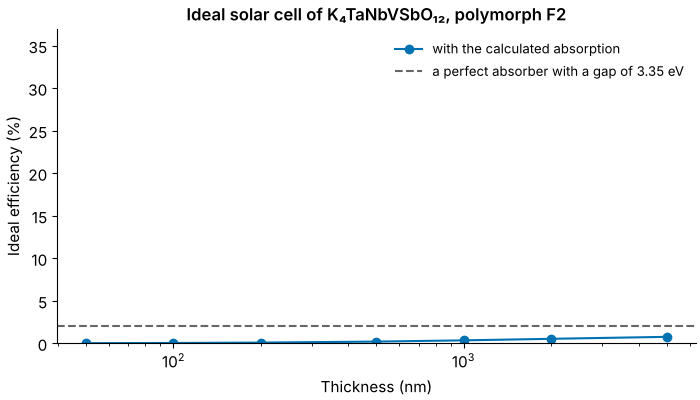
Ordering F2-1 (P1). An ideal solar cell's efficiency against the film's thickness, with two passes of the light and a perfect absorber's dark current.

#### Error bars

Each value was found again from the coarser mesh's spectrum, and with the gap raised by its own error bar. Its error bar is the root of the sum of the two changes' squares. That covers the sampling of the Brillouin zone alone. The last column has each value with r²SCAN+rVV10's own gap, and so shows how much it hangs on the functional. Neither covers excitons, local fields or the lattice's motion.

|  | Finer mesh | Coarser mesh | Gap raised by its error bar | ± | With no shift |
| --- | --- | --- | --- | --- | --- |
| Mean electronic permittivity after the shift | 3.870 | 3.911 | 3.869 | 0.041 | 4.296 |
| Least principal permittivity | 3.784 | 3.814 | 3.783 | 0.030 | 4.192 |
| Greatest principal permittivity | 3.989 | 4.036 | 3.988 | 0.046 | 4.438 |
| Mean index at 589 nm | 2.0220 | 2.0331 | 2.0216 | 0.0111 | 2.1719 |
| Birefringence at 589 nm without local fields | 0.0560 | 0.0601 | 0.0560 | 0.0041 | 0.0643 |
| Abbe number | 24.4 | 24.3 | 24.5 | 0.1 | – |
| Energy at which absorption first reaches 1 per µm (eV) | 4.178 | 4.196 | 4.184 | 0.020 | 3.126 |
| Absorption 0.5 eV above the least direct gap (1/µm) | 0.60 | 0.42 | 0.60 | 0.17 | 0.42 |
| Absorption 1 eV above the least direct gap (1/µm) | 2.82 | 2.91 | 2.83 | 0.09 | 2.08 |
| Ideal solar efficiency of a 500 nm film (%) | 0.21 | 0.18 | 0.21 | 0.03 | 4.34 |
| Ideal solar efficiency of a 2 µm film (%) | 0.54 | 0.47 | 0.53 | 0.06 | 8.03 |
| Solar limit of a perfect absorber with the same gap (%) | 2.00 | 2.00 | 1.97 | 0.02 | 17.70 |
| Reflectance at 589 nm (%) | 11.44 | 11.60 | 11.43 | 0.16 | 13.65 |

The error bar of HSE06's gaps is the 0.0040 eV between its two meshes, and covers the mesh alone.

### Ordering F2-8 (P1)

#### Set-up

The cell has 40 atoms, and these vectors in Å, which fix the axes x, y and z and all fractional coordinates: a₁ = (5.6235, 0.0066, -0.0014); a₂ = (-0.0322, 5.6377, 0.0065); a₃ = (-0.7860, -0.1433, 16.7369). The ground state is that of r²SCAN+rVV10 in VASP, at 600 eV on a 3×3×1 mesh, with 324 valence electrons.

```
       N       E                     dE             d eps       ncg     rms          rms(c)
DAV:   1    -0.544236285213E+03   -0.54424E+03   -0.19009E+01  3728   0.369E+01    0.666E+01
DAV:   2    -0.542241982833E+03    0.19943E+01   -0.11705E+01  3896   0.579E+01    0.381E+01
DAV:   3    -0.547825151180E+03   -0.55832E+01   -0.11677E+01  3832   0.513E+01    0.313E+01
DAV:   4    -0.541217788894E+03    0.66074E+01   -0.96161E+00  3520   0.793E+01    0.989E+00
DAV:   5    -0.540181226624E+03    0.10366E+01   -0.25681E+00  3912   0.146E+01    0.444E+00
DAV:   6    -0.540069977856E+03    0.11125E+00   -0.37786E-01  3928   0.541E+00    0.313E+00
DAV:   7    -0.540025102793E+03    0.44875E-01   -0.81124E-02  4000   0.311E+00    0.192E+00
DAV:   8    -0.540012540463E+03    0.12562E-01   -0.30194E-02  3848   0.189E+00    0.112E+00
DAV:   9    -0.540007480724E+03    0.50597E-02   -0.31662E-02  3984   0.197E+00    0.392E-01
DAV:  10    -0.540007496313E+03   -0.15588E-04   -0.84592E-03  3592   0.760E-01    0.349E-01
DAV:  11    -0.540007603782E+03   -0.10747E-03   -0.14480E-03  3584   0.252E-01    0.360E-01
DAV:  12    -0.540007732829E+03   -0.12905E-03   -0.29652E-04  3088   0.125E-01    0.435E-01
DAV:  13    -0.540007274183E+03    0.45865E-03   -0.97722E-04  3312   0.398E-01    0.755E-02
DAV:  14    -0.540007294132E+03   -0.19949E-04   -0.40213E-04  3416   0.133E-01    0.935E-02
DAV:  15    -0.540007291890E+03    0.22420E-05   -0.40887E-05  2032   0.627E-02
   1 F= -.54000729E+03 E0= -.54000729E+03  d E =-.674351E-38
```

Its density was then held while many empty bands were found on other meshes. ε₂ is the sum of the squared dipoles of all the vertical transitions at each energy, integrated by tetrahedra, and ε₁ follows from it by the Kramers–Kronig relation. This treats electrons and holes as independent, so it has no excitons, no local fields and no transitions that need a phonon. These are the optical run's main settings.

```
ENCUT = 600
NBANDS = 320
ISMEAR = -5
SIGMA = 0.03
METAGGA = R2SCAN
LUSE_VDW = True
BPARAM = 11.95
CPARAM = 0.0093
ICHARG = 11
LOPTICS = True
OMEGAMAX = 120
NEDOS = 12001
CSHIFT = 1e-06
```

#### Convergence

On the 3×3×1 mesh VASP's real part begins with the static tensor:

```
  frequency dependent      REAL DIELECTRIC FUNCTION (independent particle, no local field effects) density-density
     E(ev)        X           Y           Z          XY          YZ          ZX
    0.000000    4.342116    4.291520    4.240758   -0.057885   -0.016244    0.025092
```

On the 4×4×2 mesh VASP's real part begins with the static tensor:

```
  frequency dependent      REAL DIELECTRIC FUNCTION (independent particle, no local field effects) density-density
     E(ev)        X           Y           Z          XY          YZ          ZX
    0.000000    4.294040    4.232219    4.217018   -0.069549   -0.012749    0.030539
```

| Mesh | Distinct points | Bands | Complete to (eV) | Least direct gap (eV) | ε₁(0) along x | Along y | Along z | Mean |
| --- | --- | --- | --- | --- | --- | --- | --- | --- |
| 3×3×1 | 5 | 320 | 22.52 | 2.304 | 4.342 | 4.292 | 4.241 | 4.291 |
| 4×4×2 | 20 | 320 | 22.2 | 2.303 | 4.294 | 4.232 | 4.217 | 4.248 |

A run is complete up to its top band's lowest level, measured from the valence top. VASP rounds the number of bands up to suit its processors, so two meshes can have unlike numbers. The finer mesh is the one used from here on. As a check, the static limit was also summed directly from the dipoles at the mesh's points, as ε = 1 + (8π e²/V) Σ w r²/ΔE, where r² is the squared dipole as a mean over x, y and z, with e² = 14.400 eV Å, V = 530.62 Å³ and w each point's weight with its spins. That gives 4.250, against 4.248 from VASP. Up to 20 eV, where both runs are complete, this sum is 3.911 on the coarser mesh and 3.898 on the finer. The table shows how this sum and the oscillator strengths build up with the transitions' energy.

| Up to (eV) | ε₁(0) so far | Electrons' worth of strength |
| --- | --- | --- |
| 3 | 1.004 | 0.01 |
| 4 | 1.094 | 0.47 |
| 5 | 1.523 | 3.96 |
| 6 | 2.154 | 11.26 |
| 7 | 2.544 | 17.52 |
| 8 | 2.745 | 21.82 |
| 9 | 2.949 | 27.55 |
| 10 | 3.139 | 34.20 |
| 12 | 3.448 | 48.40 |
| 14 | 3.622 | 59.56 |
| 16 | 3.729 | 68.84 |
| 18 | 3.816 | 78.45 |
| 20 | 3.898 | 89.92 |
| 22 | 4.025 | 111.53 |
| 24 | 4.153 | 137.40 |
| 26 | 4.186 | 145.08 |
| 28 | 4.196 | 148.07 |
| 30 | 4.203 | 150.14 |
| all | 4.250 | 179.70 |

A complete set of bands would give about the cell's 324 electrons, so 144 are missing, all in transitions above 22.2 eV. One electron's strength at the energy ΔE adds (4π e² ħ²/mV)/ΔE² = 2.60 eV²/ΔE² to the static permittivity. So the permittivity here is too low, by at most 144 × 2.60/22.2² = 0.76, and by less as far as those transitions lie higher.

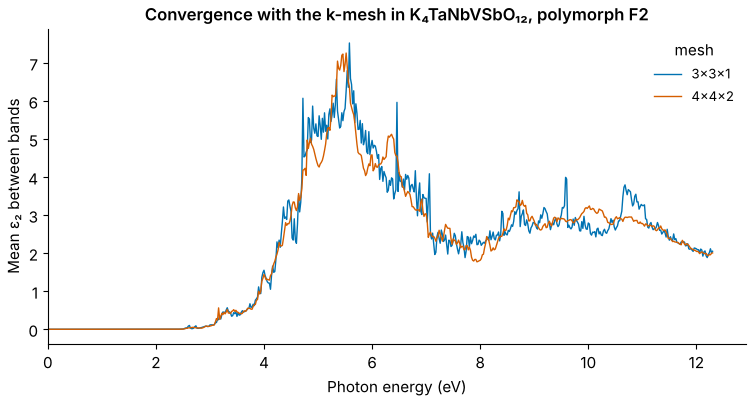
Ordering F2-8 (P1). The mean ε₂ of transitions between bands on each k-mesh, as calculated, with no shift and no further smoothing.

#### The gap

The band edges were sought on the finer mesh and in a further run at the held density, at Γ and at the band edges' own points. These are VASP's levels in eV round the gap, where the edges and the least direct gap lie.

```
 k-point     2 :       0.0000    0.0000    0.0000
  band No.  band energies     occupation
    161       3.8978      2.00000
    162       3.9848      2.00000
    163       6.2888      0.00000
    164       7.0478      0.00000
 k-point     1 :       0.0000    0.0000    0.5000
  band No.  band energies     occupation
    161       3.8977      2.00000
    162       3.9847      2.00000
    163       6.2879      0.00000
    164       7.0468      0.00000
```

So r²SCAN+rVV10 has the valence top at Γ and the conduction bottom at (0, 0, 0.5), and its gap is 6.2879 − 3.9848 = 2.303 eV. The least direct gap is 2.303 eV, at (0, 0, 0.5).

A semilocal functional tends to make gaps too narrow, so the levels were calculated again in the hybrid HSE06. A gap needs fewer k-points than a spectrum does. It was run at 500 eV on a 3×3×1 mesh, with the band edges' own points added at no weight where the mesh lacks them. r²SCAN was run first with the same settings and no rVV10, to give the starting orbitals and a gap to compare with.

```
 k-point     1 :       0.0000    0.0000    0.0000
  band No.  band energies     occupation
    161       3.9139      2.00000
    162       4.0005      2.00000
    163       6.3065      0.00000
    164       7.0663      0.00000
 k-point     6 :       0.0000    0.0000    0.5000
  band No.  band energies     occupation
    161       3.9138      2.00000
    162       4.0004      2.00000
    163       6.3056      0.00000
    164       7.0655      0.00000
```

Its gap is 6.3056 − 4.0005 = 2.305 eV, and its least direct gap among these few points 2.305 eV. The hybrid then took these settings and cycles.

```
ENCUT = 500
NBANDS = 184
GGA = PE
LHFCALC = True
HFSCREEN = 0.20787
PRECFOCK = Fast
```

```
       N       E                     dE             d eps       ncg     rms          rms(c)
DAV:   1    -0.382475397366E+03   -0.38248E+03   -0.66773E+00  3832   0.195E+01    0.837E+01
DAV:   2    -0.382454113233E+03    0.21284E-01   -0.90941E-01  4416   0.871E+00    0.105E+02
DAV:   3    -0.382470814457E+03   -0.16701E-01   -0.25276E-01  4216   0.386E+00    0.106E+02
DAV:   4    -0.382462982303E+03    0.78322E-02   -0.68301E-02  3864   0.214E+00    0.960E+01
DAV:   5    -0.382464780122E+03   -0.17978E-02   -0.38721E-02  3800   0.124E+00    0.851E+01
DAV:   6    -0.382466252528E+03   -0.14724E-02   -0.13200E-02  3200   0.983E-01    0.718E+01
DAV:   7    -0.382467213052E+03   -0.96052E-03   -0.61888E-03  2280   0.690E-01    0.601E+01
DAV:   8    -0.382468053107E+03   -0.84006E-03   -0.36010E-03  1936   0.596E-01    0.480E+01
DAV:   9    -0.382468617035E+03   -0.56393E-03   -0.24583E-03  1664   0.559E-01    0.380E+01
DAV:  10    -0.382469040169E+03   -0.42313E-03   -0.18691E-03  1648   0.526E-01    0.297E+01
DAV:  11    -0.382469357539E+03   -0.31737E-03   -0.16163E-03  1584   0.536E-01
   1 F= -.38246936E+03 E0= -.38246936E+03  d E =-.714351E-34
```

These are its levels at every point that was run.

```
 k-point     1 :       0.0000    0.0000    0.0000
  band No.  band energies     occupation
    161       3.1355      2.00000
    162       3.2361      2.00000
    163       6.8569      0.00000
    164       7.3894      0.00000
 k-point     2 :       0.3333    0.0000    0.0000
  band No.  band energies     occupation
    161       2.7987      2.00000
    162       2.9230      2.00000
    163       6.8943      0.00000
    164       7.5548      0.00000
 k-point     3 :       0.0000    0.3333    0.0000
  band No.  band energies     occupation
    161       2.8134      2.00000
    162       2.9316      2.00000
    163       6.8875      0.00000
    164       7.5155      0.00000
 k-point     4 :       0.3333    0.3333    0.0000
  band No.  band energies     occupation
    161       2.8127      2.00000
    162       3.0513      2.00000
    163       6.8977      0.00000
    164       7.5064      0.00000
 k-point     5 :      -0.3333    0.3333    0.0000
  band No.  band energies     occupation
    161       2.8635      2.00000
    162       2.9753      2.00000
    163       6.8951      0.00000
    164       7.5369      0.00000
 k-point     6 :       0.0000    0.0000    0.5000
  band No.  band energies     occupation
    161       3.1354      2.00000
    162       3.2360      2.00000
    163       6.8558      0.00000
    164       7.3875      0.00000
```

The valence top lies at Γ and the conduction bottom at (0, 0, 0.5), so the gap is 6.8558 − 3.2361 = 3.620 eV. Among these points the least direct gap is 3.620 eV, at (0, 0, 0.5). At the same settings the hybrid thus changes the gap by +1.315 eV. Those settings, with no rVV10, a lower cutoff and fewer points, take the gap from r²SCAN+rVV10's 2.303 to 2.305 eV, which no error bar here covers. Against the gap of the spectrum's own bands, HSE06's lies 3.6197 − 2.3031 = 1.3166 eV higher. Moving all their empty levels up by that puts their least direct gap at 2.303 + 1.317 = 3.62 eV.

For an error bar both were run again on a 2×2×1 mesh. First r²SCAN, then HSE06:

```
 k-point     1 :       0.0000    0.0000    0.0000
  band No.  band energies     occupation
    161       3.9395      2.00000
    162       4.0284      2.00000
    163       6.3006      0.00000
    164       7.0601      0.00000
 k-point     5 :       0.0000    0.0000    0.5000
  band No.  band energies     occupation
    161       3.9394      2.00000
    162       4.0283      2.00000
    163       6.2997      0.00000
    164       7.0593      0.00000
```

```
 k-point     1 :       0.0000    0.0000    0.0000
  band No.  band energies     occupation
    161       3.1495      2.00000
    162       3.2514      2.00000
    163       6.8560      0.00000
    164       7.3957      0.00000
 k-point     5 :       0.0000    0.0000    0.5000
  band No.  band energies     occupation
    161       3.1482      2.00000
    162       3.2501      2.00000
    163       6.8549      0.00000
    164       7.3937      0.00000
```

Here the gaps are 6.2997 − 4.0284 = 2.271 eV and 6.8549 − 3.2514 = 3.603 eV, so the hybrid's change is +1.332 eV. HSE06's gaps on the two meshes differ by |3.6197 − 3.6035| = 0.0162 eV.

Spin–orbit coupling was left out, since no p, d or f shell of arsenic or a heavier element makes up 5% of either band edge.

#### Which transitions are allowed

A transition's oscillator strength along an axis is f = ΔE |r|² / (ħ²/2m), with r the dipole between its two states, read from VASP's file WAVEDER. It is added up over degenerate levels, for one spin. ħ²/2m is 3.810 eV Å². Here and below, physical constants are CODATA's. V1 is the highest filled band and C1 the lowest empty one. Here a transition counts as allowed if f reaches 0.05 along some axis, as forbidden if it stays under 0.001, and as weak in between. These are the lowest at the points of the further run, among those from at most the 11 highest filled bands to at most the 7 lowest empty ones, with r²SCAN+rVV10's own energies.

At (0, 0, 0.5):

| ΔE (eV) | From | To | r² along x, y, z (Å²) | f along x | f along y | f along z | Kind |
| --- | --- | --- | --- | --- | --- | --- | --- |
| 2.303 | V1 (O p 100%) | C1 (V d 81% and O p 12%) | 0.0007, 0.0002, 0.0000 | 0.0004 | 0.0001 | 0.0000 | forbidden |
| 2.390 | V2 (O p 99%) | C1 (V d 81% and O p 12%) | 0.0000, 0.0000, 0.0000 | 0.0000 | 0.0000 | 0.0000 | forbidden |
| 2.470 | V3 (O p 99%) | C1 (V d 81% and O p 12%) | 0.0010, 0.0027, 0.0001 | 0.0007 | 0.0018 | 0.0001 | weak |
| 2.547 | V4 (O p 98%) | C1 (V d 81% and O p 12%) | 0.0004, 0.0000, 0.0158 | 0.0003 | 0.0000 | 0.0106 | weak |
| 2.699 | V5 (O p 98%) | C1 (V d 81% and O p 12%) | 0.0003, 0.0002, 0.0002 | 0.0002 | 0.0001 | 0.0001 | forbidden |
| 2.838 | V6 (O p 97%) | C1 (V d 81% and O p 12%) | 0.0017, 0.0082, 0.0000 | 0.0013 | 0.0061 | 0.0000 | weak |
| 3.062 | V1 (O p 100%) | C2 (V d 65% and O p 20%) | 0.0022, 0.0001, 0.0000 | 0.0017 | 0.0001 | 0.0000 | weak |
| 3.094 | V7 (O p 94%) | C1 (V d 81% and O p 12%) | 0.0087, 0.0287, 0.0021 | 0.0071 | 0.0233 | 0.0017 | weak |
| 3.130 | V1 (O p 100%) | C3 (Nb d 43%, Ta d 26%, O p 16% and V d 10%) | 0.0001, 0.0000, 0.0000 | 0.0001 | 0.0000 | 0.0000 | forbidden |
| 3.147 | V8 (O p 94%) | C1 (V d 81% and O p 12%) | 0.0000, 0.0289, 0.0291 | 0.0000 | 0.0239 | 0.0240 | weak |
| 3.149 | V2 (O p 99%) | C2 (V d 65% and O p 20%) | 0.0000, 0.0000, 0.0000 | 0.0000 | 0.0000 | 0.0000 | forbidden |
| 3.217 | V2 (O p 99%) | C3 (Nb d 43%, Ta d 26%, O p 16% and V d 10%) | 0.0000, 0.0000, 0.0000 | 0.0000 | 0.0000 | 0.0000 | forbidden |

At Γ:

| ΔE (eV) | From | To | r² along x, y, z (Å²) | f along x | f along y | f along z | Kind |
| --- | --- | --- | --- | --- | --- | --- | --- |
| 2.304 | V1 (O p 100%) | C1 (V d 81% and O p 12%) | 0.0010, 0.0001, 0.0000 | 0.0006 | 0.0001 | 0.0000 | forbidden |
| 2.391 | V2 (O p 100%) | C1 (V d 81% and O p 12%) | 0.0000, 0.0000, 0.0000 | 0.0000 | 0.0000 | 0.0000 | forbidden |
| 2.464 | V3 (O p 99%) | C1 (V d 81% and O p 12%) | 0.0005, 0.0002, 0.0050 | 0.0003 | 0.0002 | 0.0032 | weak |
| 2.555 | V4 (O p 97%) | C1 (V d 81% and O p 12%) | 0.0004, 0.0019, 0.0261 | 0.0003 | 0.0013 | 0.0175 | weak |
| 2.703 | V5 (O p 98%) | C1 (V d 81% and O p 12%) | 0.0002, 0.0001, 0.0037 | 0.0002 | 0.0000 | 0.0026 | weak |
| 2.849 | V6 (O p 97%) | C1 (V d 81% and O p 12%) | 0.0034, 0.0228, 0.0074 | 0.0026 | 0.0170 | 0.0055 | weak |
| 3.063 | V1 (O p 100%) | C2 (V d 67% and O p 20%) | 0.0021, 0.0003, 0.0000 | 0.0017 | 0.0002 | 0.0000 | weak |
| 3.080 | V7 (O p 95%) | C1 (V d 81% and O p 12%) | 0.0118, 0.0078, 0.0080 | 0.0095 | 0.0063 | 0.0065 | weak |
| 3.128 | V1 (O p 100%) | C3 (Nb d 44%, Ta d 28% and O p 15%) | 0.0001, 0.0000, 0.0000 | 0.0001 | 0.0000 | 0.0000 | forbidden |
| 3.138 | V8 (O p 93%) | C1 (V d 81% and O p 12%) | 0.0064, 0.0168, 0.0141 | 0.0053 | 0.0139 | 0.0116 | weak |
| 3.150 | V2 (O p 100%) | C2 (V d 67% and O p 20%) | 0.0000, 0.0000, 0.0001 | 0.0000 | 0.0000 | 0.0001 | forbidden |
| 3.215 | V2 (O p 100%) | C3 (Nb d 44%, Ta d 28% and O p 15%) | 0.0000, 0.0000, 0.0000 | 0.0000 | 0.0000 | 0.0000 | forbidden |

The lowest transition, at (0, 0, 0.5), goes from O p 100% to V d 81% and O p 12%. It is forbidden. None of the transitions listed is allowed.

#### The spectrum

These are rows of VASP's imaginary part, every 0.1 eV and then every 0.5, on the 4×4×2 mesh, from just under the gap, before any shift.

```
  frequency dependent IMAGINARY DIELECTRIC FUNCTION (independent particle, no local field effects) density-density
     E(ev)      X         Y         Z        XY        YZ        ZX
    2.100000    0.000000    0.000000    0.000000    0.000000    0.000000    0.000000
    2.200000    0.000000    0.000000    0.000000    0.000000    0.000000    0.000000
    2.300000    0.000000    0.000000    0.000000    0.000000    0.000000    0.000000
    2.400000    0.001061    0.000514    0.001913   -0.000307    0.000169   -0.000123
    2.500000    0.003273    0.002578    0.007572   -0.000631    0.000383   -0.000535
    2.600000    0.011953    0.012105    0.091887    0.001557    0.015046   -0.000945
    2.700000    0.014885    0.019111    0.112996    0.006101    0.013955   -0.000425
    2.800000    0.017176    0.020710    0.057002    0.010807    0.003321   -0.003111
    2.900000    0.056341    0.074317    0.056946    0.030134   -0.020788   -0.014187
    3.000000    0.080413    0.086575    0.078076    0.049288   -0.030772   -0.031460
    3.100000    0.187180    0.195030    0.171103    0.158417   -0.085442   -0.102826
    3.200000    0.325515    0.313222    0.338004    0.257244   -0.174716   -0.195406
    3.300000    0.406138    0.507264    0.599251    0.347199   -0.239523   -0.210273
    3.400000    0.414591    0.365942    0.677750    0.263738    0.019511    0.069537
    3.500000    0.312034    0.378015    0.668296    0.157909   -0.084786   -0.033484
    3.600000    0.292865    0.367146    0.601589    0.091618   -0.014028    0.020045
    3.700000    0.447275    0.499829    0.753520    0.154727    0.024677    0.021890
    3.800000    0.441394    0.484517    0.908810    0.052751    0.115501   -0.033636
    3.900000    0.948884    0.927532    1.203458   -0.211947    0.340135   -0.045763
    4.000000    1.387226    1.535748    1.516302   -0.688142    0.655725   -0.339703
    4.100000    1.140410    1.283079    1.448481   -0.137951    0.310226    0.070945
    4.200000    1.602690    1.690692    2.077228   -0.088419    0.487453    0.287882
    4.300000    1.888262    2.119371    2.557125    0.037428    0.400682    0.460286
    4.400000    2.668431    2.744732    3.103517    0.094111    0.279820    0.731749
    4.500000    2.797705    2.934967    3.134864    0.227123    0.194385    0.618978
    4.600000    2.750955    3.244687    3.398067    0.076708   -0.095158    0.134586
    4.700000    3.566223    3.752080    3.674240   -0.050049    0.191929   -0.124118
    4.800000    7.333052    5.584988    3.582855   -0.885125    0.295945    0.029731
    4.900000    5.170881    5.224374    4.051084    0.135251   -0.220087    0.041372
    5.000000    4.652283    4.364064    3.870871   -0.461451   -0.167428   -0.052464
    5.100000    4.757181    4.449679    4.440182   -0.305948   -0.145804   -0.253511
    5.200000    5.300209    4.659257    6.050187   -0.617584   -0.340536   -0.192307
    5.300000    5.986136    5.719858    6.749571   -0.608744   -0.551579    0.102181
    5.400000    6.740192    6.734879    6.970662   -0.612824   -0.392384    0.008916
    5.500000    7.310315    6.740880    7.053043   -0.358325   -0.428368   -0.044535
    5.600000    6.436252    5.628773    5.798453   -0.484459   -0.450525    0.109164
    5.700000    5.236651    5.097783    5.040206   -0.426294   -0.243387    0.170917
    5.800000    4.940134    5.055204    4.039959    0.330853   -0.217721    0.292755
    5.900000    4.403513    4.279111    3.667695   -0.219576   -0.143653    0.395345
    6.000000    4.478798    4.555220    4.836264   -0.293828   -0.037977    0.345447
    6.100000    4.498803    4.104828    4.163618   -0.399625   -0.129923    0.299678
    6.200000    4.830573    4.788894    4.074051   -0.333711   -0.008470    0.213826
    6.300000    6.051902    5.209627    3.878172   -0.119272    0.070773    0.119090
    6.400000    5.948804    5.119832    4.054201   -0.517471    0.069290    0.257068
    6.500000    4.727308    3.963075    3.561740   -0.156132    0.133539   -0.017905
    6.600000    3.728497    3.478456    3.657397   -0.137044    0.204123   -0.166670
    6.700000    3.563678    3.250117    3.742665    0.017423    0.216070   -0.189702
    6.800000    3.059539    3.018523    3.232897    0.047386    0.299998   -0.117400
    6.900000    3.447563    3.118286    3.479968   -0.208276   -0.085780    0.262466
    7.000000    3.216471    3.013356    2.952732   -0.237020   -0.043730    0.342969
    7.100000    2.667975    2.303974    2.284044   -0.126055   -0.017005    0.186734
    7.200000    2.580378    2.554333    2.050071   -0.011132    0.008658    0.059484
    7.300000    2.493363    2.222532    2.136097    0.076005   -0.003484    0.018060
    7.400000    2.720668    2.611627    2.734337    0.196190   -0.078394   -0.027791
    7.500000    2.719820    2.058334    2.464351    0.056660   -0.124298   -0.087067
    7.600000    2.753752    1.901651    2.270397   -0.248807    0.019490   -0.300580
    7.700000    2.323216    1.784262    2.132637   -0.231244   -0.137214   -0.295597
    7.800000    2.453117    1.939908    2.199000   -0.296990   -0.073754   -0.157165
    7.900000    1.899890    1.724791    1.943369   -0.148444   -0.048466    0.042537
    8.000000    1.856638    1.845473    1.745527   -0.266999   -0.129224   -0.009747
    8.100000    2.517325    2.486275    1.696753   -0.106758   -0.129328   -0.088355
    8.200000    2.018483    2.282946    1.794230   -0.099218   -0.196533   -0.044472
    8.300000    2.185070    2.514250    1.890695   -0.120946   -0.277530   -0.145206
    8.400000    2.612330    2.678240    2.015360   -0.062399   -0.354542   -0.163058
    8.500000    2.868606    3.177361    2.031460   -0.090156   -0.386515   -0.171796
    8.600000    3.154648    3.582545    2.501702   -0.425072   -0.064006   -0.043597
    8.700000    3.198219    3.906148    2.962892   -0.401300    0.029311    0.066112
    8.800000    3.372748    3.670157    2.733614   -0.317144   -0.025259    0.214590
    8.900000    3.095321    3.005837    2.369335   -0.276526    0.089498    0.044263
    9.000000    3.143381    3.055661    2.361009   -0.232701    0.083026    0.014491
    9.100000    2.663742    2.780775    2.384684   -0.025226    0.064681    0.091819
    9.200000    2.624175    2.715686    3.036166   -0.099520    0.108177    0.061764
    9.300000    2.661375    2.734282    2.930778   -0.132999    0.109047    0.028241
    9.400000    2.841346    2.861110    3.100349   -0.187857    0.061471   -0.053775
    9.500000    2.859717    2.890508    3.062724   -0.324078   -0.008676   -0.015002
    9.600000    2.734010    2.811255    2.904303   -0.240618   -0.009264   -0.040168
    9.700000    2.704114    2.758742    3.090300   -0.240675   -0.009381    0.008297
    9.800000    2.694556    2.745616    3.100260   -0.227032   -0.040572    0.053424
    9.900000    3.017323    2.997991    3.149094   -0.199798   -0.075837    0.039930
   10.000000    3.317814    3.378809    2.918058   -0.205308   -0.024925    0.099526
   10.100000    3.461581    3.309426    2.724429   -0.064086   -0.068537    0.035494
   10.200000    3.352123    3.351433    2.787733   -0.103803   -0.090000    0.085950
   10.300000    2.924478    2.998749    2.895267   -0.283154   -0.126026    0.109804
   10.400000    2.774479    2.751256    2.806853   -0.144595   -0.059373    0.025672
   10.500000    2.920088    3.026012    2.826467   -0.149574   -0.036729   -0.032058
   10.600000    2.861238    2.952229    2.888218    0.016229    0.017005    0.018965
   10.700000    2.941130    3.105977    2.787040    0.144665    0.002177    0.108587
   10.800000    3.052456    3.196846    2.637918    0.235228   -0.000768    0.199964
   10.900000    2.926351    3.004205    2.681961    0.162184    0.010692    0.195944
   11.000000    2.888972    2.762143    2.706508    0.170672   -0.022312    0.184059
   11.100000    2.769576    2.732568    2.659617    0.197965    0.031085    0.105871
   11.200000    2.739190    2.736680    2.714033    0.118272    0.049651    0.089584
   11.300000    2.715905    2.734037    2.590750    0.087356    0.031468    0.121460
   11.400000    2.525341    2.749593    2.475160    0.143648   -0.007246    0.039377
   11.500000    2.310192    2.371981    2.487155    0.136811    0.015707    0.019953
   11.600000    2.192198    2.195930    2.488378    0.153354    0.015335    0.044608
   11.700000    2.132233    2.134995    2.424423    0.124567   -0.007857    0.022593
   11.800000    2.140207    2.063898    2.412537    0.101540    0.008010   -0.016740
   11.900000    2.031426    2.013504    2.319969    0.072746   -0.018332   -0.030647
   12.000000    1.960274    1.907177    2.254154    0.059391    0.030257   -0.009050
   12.100000    2.002720    1.909147    2.180260    0.066233    0.049974    0.037883
   12.200000    1.890591    1.845726    2.086902    0.060392   -0.010867    0.048172
   12.300000    1.956452    1.909730    2.172339    0.094023    0.025331    0.044355
   12.500000    2.018217    2.041942    2.201620    0.032462    0.012059   -0.001104
   13.000000    1.687671    1.803264    1.861157    0.013228    0.006874    0.079704
   13.500000    1.440575    1.548153    1.509027    0.019444   -0.033999    0.053892
   14.000000    1.317120    1.285724    1.274765    0.006661    0.046964    0.072067
   14.500000    1.187399    1.164613    1.231973    0.008031   -0.020520    0.022750
   15.000000    1.198133    1.204784    1.180088    0.025424    0.007945    0.031972
   15.500000    1.332643    1.310031    1.349778    0.016271   -0.020784    0.031889
   16.000000    1.285754    1.271219    1.380943    0.027584    0.021081   -0.015005
   16.500000    1.122807    1.154821    1.254371    0.014222    0.038208   -0.036559
   17.000000    1.191113    1.212357    1.165474   -0.018676    0.038564   -0.001783
   17.500000    1.123697    1.044066    1.123608    0.018927   -0.007797    0.011542
   18.000000    1.010052    1.031183    1.128420    0.003830    0.006622   -0.010973
   18.500000    1.140759    1.229631    1.144028    0.017687    0.009180   -0.036530
   19.000000    1.133504    1.151737    1.288360    0.019342    0.010242   -0.024887
   19.500000    1.240643    1.312968    1.227661    0.075511    0.018841   -0.071830
   20.000000    1.567433    1.669047    1.660790   -0.083664    0.048039   -0.104271
   20.500000    1.818002    2.076166    1.727706   -0.110847    0.041006   -0.087994
   21.000000    2.283930    2.431791    2.058411    0.096562    0.004111    0.017210
   21.500000    2.233389    2.258699    2.268115    0.055113    0.050919    0.052937
   22.000000    2.400470    2.324384    2.347125    0.038525   -0.001000    0.040848
```

Every transition under 30 eV was moved up by the 1.317 eV that brings the gap to HSE06's, with its dipole kept, and ε₁ was found again. That takes the mean static permittivity from 4.25 to 3.77, with principal values from 3.72 to 3.86.

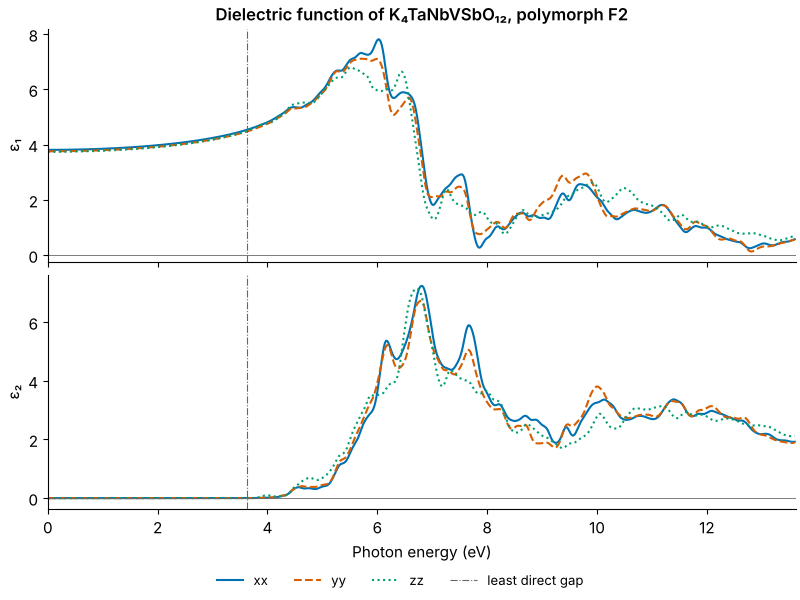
Ordering F2-8 (P1). The real (top) and imaginary (bottom) diagonal parts of the dielectric tensor from independent transitions in r²SCAN+rVV10, moved up by 1.32 eV to HSE06's gap, smoothed by 0.05 eV.

The table gives the tensor that results, in the axes above, each value as a mean over 0.02 eV. The complex index is n + ik = √ε, the absorption coefficient is α = 4πk/λ, and the reflectance face on is |(√ε − 1)/(√ε + 1)|². In the table n, k and α are those of the mean of the tensor's diagonal, and R is the mean over its three principal polarisations.

| Energy (eV) | ε₁ xx | ε₁ yy | ε₁ zz | ε₁ xy | ε₁ xz | ε₁ yz | ε₂ xx | ε₂ yy | ε₂ zz | ε₂ xy | ε₂ xz | ε₂ yz | n | k | α (1/µm) | R (%) |
| --- | --- | --- | --- | --- | --- | --- | --- | --- | --- | --- | --- | --- | --- | --- | --- | --- |
| 0.0 | 3.81 | 3.76 | 3.74 | -0.06 | 0.03 | -0.01 | 0.00 | 0.00 | 0.00 | 0.00 | 0.00 | 0.00 | 1.942 | 0.000 | 0.00 | 10.3 |
| 0.5 | 3.82 | 3.77 | 3.75 | -0.06 | 0.03 | -0.01 | 0.00 | 0.00 | 0.00 | 0.00 | 0.00 | 0.00 | 1.944 | 0.000 | 0.00 | 10.3 |
| 1.0 | 3.85 | 3.80 | 3.78 | -0.06 | 0.03 | -0.01 | 0.00 | 0.00 | 0.00 | 0.00 | 0.00 | 0.00 | 1.952 | 0.000 | 0.00 | 10.4 |
| 1.5 | 3.90 | 3.85 | 3.83 | -0.06 | 0.03 | -0.01 | 0.00 | 0.00 | 0.00 | 0.00 | 0.00 | 0.00 | 1.965 | 0.000 | 0.00 | 10.6 |
| 2.0 | 3.98 | 3.93 | 3.91 | -0.06 | 0.03 | -0.01 | 0.00 | 0.00 | 0.00 | 0.00 | 0.00 | 0.00 | 1.985 | 0.000 | 0.00 | 10.9 |
| 2.5 | 4.09 | 4.03 | 4.02 | -0.06 | 0.03 | -0.01 | 0.00 | 0.00 | 0.00 | 0.00 | 0.00 | 0.00 | 2.012 | 0.000 | 0.00 | 11.3 |
| 2.7 | 4.15 | 4.09 | 4.08 | -0.06 | 0.03 | -0.01 | 0.00 | 0.00 | 0.00 | 0.00 | 0.00 | 0.00 | 2.026 | 0.000 | 0.00 | 11.5 |
| 2.8 | 4.18 | 4.12 | 4.11 | -0.06 | 0.03 | -0.01 | 0.00 | 0.00 | 0.00 | 0.00 | 0.00 | 0.00 | 2.034 | 0.000 | 0.00 | 11.6 |
| 2.9 | 4.21 | 4.15 | 4.15 | -0.06 | 0.03 | -0.01 | 0.00 | 0.00 | 0.00 | 0.00 | 0.00 | 0.00 | 2.042 | 0.000 | 0.00 | 11.7 |
| 3.0 | 4.24 | 4.19 | 4.18 | -0.06 | 0.03 | -0.01 | 0.00 | 0.00 | 0.00 | 0.00 | 0.00 | 0.00 | 2.050 | 0.000 | 0.00 | 11.9 |
| 3.1 | 4.28 | 4.22 | 4.22 | -0.06 | 0.03 | -0.01 | 0.00 | 0.00 | 0.00 | 0.00 | 0.00 | 0.00 | 2.060 | 0.000 | 0.00 | 12.0 |
| 3.2 | 4.32 | 4.26 | 4.26 | -0.06 | 0.03 | -0.01 | 0.00 | 0.00 | 0.00 | 0.00 | 0.00 | 0.00 | 2.070 | 0.000 | 0.00 | 12.1 |
| 3.3 | 4.37 | 4.31 | 4.31 | -0.06 | 0.03 | -0.01 | 0.00 | 0.00 | 0.00 | 0.00 | 0.00 | 0.00 | 2.080 | 0.000 | 0.00 | 12.3 |
| 3.4 | 4.41 | 4.35 | 4.36 | -0.06 | 0.03 | -0.01 | 0.00 | 0.00 | 0.00 | 0.00 | 0.00 | 0.00 | 2.092 | 0.000 | 0.00 | 12.5 |
| 3.5 | 4.46 | 4.41 | 4.42 | -0.06 | 0.03 | -0.01 | 0.00 | 0.00 | 0.00 | 0.00 | 0.00 | 0.00 | 2.105 | 0.000 | 0.00 | 12.7 |
| 3.6 | 4.52 | 4.46 | 4.48 | -0.06 | 0.03 | -0.01 | 0.00 | 0.00 | 0.00 | 0.00 | 0.00 | 0.00 | 2.119 | 0.000 | 0.00 | 12.9 |
| 3.7 | 4.58 | 4.52 | 4.56 | -0.05 | 0.03 | -0.01 | 0.00 | 0.00 | 0.00 | 0.00 | 0.00 | 0.00 | 2.134 | 0.000 | 0.01 | 13.1 |
| 3.8 | 4.65 | 4.60 | 4.65 | -0.05 | 0.02 | -0.01 | 0.00 | 0.00 | 0.01 | 0.00 | 0.00 | 0.00 | 2.152 | 0.001 | 0.03 | 13.4 |
| 3.9 | 4.73 | 4.67 | 4.75 | -0.04 | 0.02 | -0.01 | 0.01 | 0.01 | 0.06 | 0.00 | 0.00 | 0.01 | 2.172 | 0.006 | 0.25 | 13.6 |
| 4.0 | 4.81 | 4.76 | 4.77 | -0.03 | 0.02 | -0.03 | 0.01 | 0.02 | 0.12 | 0.01 | 0.00 | 0.02 | 2.186 | 0.012 | 0.47 | 13.9 |
| 4.1 | 4.91 | 4.85 | 4.83 | -0.02 | 0.01 | -0.04 | 0.02 | 0.02 | 0.06 | 0.01 | 0.00 | 0.00 | 2.206 | 0.008 | 0.32 | 14.1 |
| 4.2 | 5.04 | 5.00 | 4.98 | 0.01 | -0.01 | -0.06 | 0.04 | 0.06 | 0.05 | 0.02 | -0.01 | -0.01 | 2.238 | 0.011 | 0.46 | 14.6 |
| 4.3 | 5.15 | 5.08 | 5.14 | 0.03 | -0.03 | -0.06 | 0.07 | 0.08 | 0.07 | 0.04 | -0.03 | -0.03 | 2.263 | 0.017 | 0.74 | 15.0 |
| 4.4 | 5.35 | 5.30 | 5.38 | 0.10 | -0.06 | -0.10 | 0.14 | 0.12 | 0.13 | 0.11 | -0.08 | -0.06 | 2.312 | 0.028 | 1.23 | 15.7 |
| 4.5 | 5.31 | 5.22 | 5.36 | -0.03 | 0.07 | 0.04 | 0.26 | 0.26 | 0.30 | 0.20 | -0.17 | -0.14 | 2.302 | 0.060 | 2.73 | 15.6 |
| 4.6 | 5.27 | 5.35 | 5.58 | -0.17 | 0.19 | 0.11 | 0.37 | 0.40 | 0.46 | 0.30 | -0.18 | -0.18 | 2.326 | 0.089 | 4.14 | 16.0 |
| 4.7 | 5.48 | 5.36 | 5.54 | -0.19 | 0.23 | 0.17 | 0.31 | 0.35 | 0.61 | 0.21 | 0.00 | -0.01 | 2.338 | 0.091 | 4.31 | 16.1 |
| 4.8 | 5.53 | 5.50 | 5.46 | -0.30 | 0.12 | 0.10 | 0.33 | 0.41 | 0.73 | 0.19 | -0.04 | -0.10 | 2.347 | 0.105 | 5.09 | 16.3 |
| 4.9 | 5.75 | 5.67 | 5.63 | -0.28 | 0.17 | 0.22 | 0.27 | 0.35 | 0.59 | 0.09 | 0.00 | -0.04 | 2.386 | 0.085 | 4.23 | 16.8 |
| 5.0 | 5.97 | 5.88 | 5.91 | -0.34 | 0.12 | 0.22 | 0.41 | 0.45 | 0.68 | 0.15 | 0.01 | 0.02 | 2.436 | 0.106 | 5.35 | 17.5 |
| 5.1 | 6.23 | 6.13 | 6.15 | -0.41 | 0.13 | 0.31 | 0.39 | 0.44 | 0.79 | 0.05 | -0.04 | 0.07 | 2.487 | 0.109 | 5.61 | 18.2 |
| 5.2 | 6.65 | 6.60 | 6.36 | -0.53 | 0.11 | 0.32 | 0.71 | 0.71 | 1.03 | -0.06 | 0.02 | 0.26 | 2.562 | 0.159 | 8.40 | 19.4 |
| 5.3 | 6.74 | 6.71 | 6.40 | -0.44 | 0.16 | 0.17 | 1.22 | 1.35 | 1.50 | -0.54 | -0.31 | 0.62 | 2.586 | 0.262 | 14.09 | 20.1 |
| 5.4 | 6.73 | 6.63 | 6.49 | 0.02 | 0.47 | -0.09 | 1.15 | 1.28 | 1.47 | -0.22 | 0.00 | 0.35 | 2.584 | 0.252 | 13.78 | 20.0 |
| 5.5 | 7.10 | 6.94 | 6.82 | -0.11 | 0.39 | 0.01 | 1.51 | 1.63 | 2.05 | -0.07 | 0.28 | 0.45 | 2.657 | 0.326 | 18.15 | 21.2 |
| 5.6 | 7.09 | 7.03 | 6.71 | 0.04 | 0.35 | -0.30 | 1.92 | 2.27 | 2.62 | -0.10 | 0.36 | 0.56 | 2.669 | 0.425 | 24.12 | 21.8 |
| 5.7 | 7.47 | 7.19 | 6.72 | -0.10 | 0.19 | -0.32 | 2.36 | 2.54 | 3.02 | 0.07 | 0.67 | 0.24 | 2.714 | 0.487 | 28.11 | 22.7 |
| 5.8 | 7.29 | 7.16 | 6.62 | -0.03 | -0.24 | -0.39 | 2.66 | 2.86 | 3.08 | 0.11 | 0.62 | 0.24 | 2.703 | 0.531 | 31.19 | 22.9 |
| 5.9 | 7.18 | 6.95 | 5.89 | -0.42 | -0.42 | -0.34 | 2.80 | 3.24 | 3.50 | 0.12 | 0.16 | -0.10 | 2.652 | 0.599 | 35.84 | 22.6 |
| 6.0 | 7.94 | 7.14 | 6.07 | -0.49 | -0.27 | -0.11 | 3.30 | 3.77 | 3.45 | 0.00 | -0.13 | 0.10 | 2.731 | 0.641 | 39.00 | 23.8 |
| 6.1 | 8.05 | 6.87 | 5.89 | -0.50 | 0.06 | -0.34 | 4.63 | 4.59 | 3.39 | -0.22 | -0.12 | 0.30 | 2.743 | 0.766 | 47.38 | 24.7 |
| 6.2 | 5.88 | 5.47 | 6.01 | -0.52 | -0.16 | -0.66 | 5.30 | 5.36 | 3.91 | 0.22 | 0.11 | -0.11 | 2.583 | 0.940 | 59.08 | 24.8 |
| 6.3 | 5.58 | 4.93 | 5.96 | -0.69 | -0.17 | -0.39 | 4.73 | 4.48 | 3.91 | -0.40 | -0.03 | -0.13 | 2.501 | 0.874 | 55.83 | 23.2 |
| 6.4 | 5.83 | 5.30 | 6.65 | -0.45 | -0.09 | -0.43 | 4.78 | 4.43 | 4.19 | -0.35 | -0.20 | -0.12 | 2.583 | 0.864 | 56.05 | 24.0 |
| 6.5 | 5.84 | 5.46 | 6.44 | -0.42 | 0.14 | -0.54 | 5.27 | 4.63 | 5.96 | -0.52 | -0.19 | -0.33 | 2.631 | 1.005 | 66.19 | 25.7 |
| 6.6 | 5.77 | 5.72 | 5.04 | -0.25 | 0.29 | -0.37 | 5.93 | 5.51 | 6.92 | -0.58 | 0.09 | -0.60 | 2.622 | 1.167 | 78.05 | 27.5 |
| 6.7 | 5.34 | 4.74 | 3.80 | -0.20 | -0.04 | -0.02 | 6.72 | 6.73 | 7.11 | -0.66 | 0.07 | -0.56 | 2.539 | 1.350 | 91.65 | 29.2 |
| 6.8 | 3.95 | 3.60 | 2.59 | 0.18 | 0.14 | -0.06 | 6.86 | 6.49 | 7.07 | -0.59 | -0.02 | -0.45 | 2.343 | 1.453 | 100.12 | 29.5 |
| 6.9 | 2.31 | 1.97 | 1.71 | 0.03 | 0.16 | 0.20 | 6.86 | 6.08 | 5.98 | -0.41 | 0.02 | -0.53 | 2.075 | 1.519 | 106.25 | 29.4 |
| 7.0 | 1.53 | 2.05 | 1.27 | 0.35 | 0.27 | 0.30 | 5.66 | 5.30 | 5.17 | -0.48 | 0.10 | -0.26 | 1.902 | 1.414 | 100.31 | 27.1 |
| 7.1 | 2.10 | 2.24 | 1.45 | 0.37 | 0.30 | 0.12 | 4.95 | 4.78 | 4.06 | 0.01 | 0.27 | -0.08 | 1.859 | 1.236 | 88.91 | 23.5 |
| 7.2 | 2.31 | 2.25 | 2.21 | -0.20 | 0.10 | 0.21 | 4.40 | 4.17 | 3.58 | -0.08 | 0.38 | -0.18 | 1.857 | 1.091 | 79.59 | 20.5 |
| 7.3 | 2.49 | 2.31 | 2.46 | 0.01 | -0.01 | 0.13 | 4.56 | 4.54 | 4.64 | -0.38 | 0.29 | -0.03 | 1.949 | 1.174 | 86.89 | 22.6 |
| 7.4 | 2.79 | 2.33 | 1.89 | -0.16 | -0.17 | 0.14 | 4.36 | 4.14 | 4.31 | -0.25 | 0.27 | -0.16 | 1.897 | 1.124 | 84.33 | 21.5 |
| 7.5 | 2.89 | 2.57 | 1.87 | 0.13 | -0.12 | 0.26 | 4.73 | 4.49 | 4.04 | -0.31 | 0.25 | -0.04 | 1.936 | 1.141 | 86.75 | 22.0 |
| 7.6 | 3.08 | 2.55 | 1.69 | 0.16 | -0.17 | 0.21 | 5.81 | 4.99 | 3.99 | -0.15 | 0.11 | 0.02 | 1.993 | 1.238 | 95.37 | 24.0 |
| 7.7 | 1.34 | 1.30 | 1.46 | 0.00 | -0.25 | 0.22 | 5.96 | 5.15 | 4.02 | -0.45 | 0.26 | -0.04 | 1.815 | 1.389 | 108.39 | 26.1 |
| 7.8 | 0.19 | 0.73 | 1.46 | 0.36 | -0.40 | 0.22 | 5.16 | 4.14 | 3.71 | -0.24 | 0.02 | 0.09 | 1.612 | 1.345 | 106.29 | 25.3 |
| 7.9 | 0.25 | 0.70 | 1.70 | 0.32 | -0.20 | 0.17 | 3.92 | 3.64 | 3.60 | -0.16 | -0.16 | 0.12 | 1.534 | 1.213 | 97.11 | 22.7 |
| 8.0 | 0.61 | 0.92 | 1.39 | 0.15 | -0.11 | 0.10 | 3.75 | 3.27 | 3.73 | 0.03 | -0.19 | 0.17 | 1.531 | 1.170 | 94.90 | 21.4 |
| 8.1 | 0.83 | 1.14 | 1.17 | 0.07 | 0.07 | 0.01 | 3.20 | 3.03 | 3.30 | 0.09 | -0.11 | 0.26 | 1.482 | 1.072 | 88.01 | 18.9 |
| 8.2 | 1.24 | 1.31 | 1.21 | -0.17 | 0.24 | -0.31 | 3.19 | 3.02 | 3.22 | 0.04 | 0.00 | 0.14 | 1.523 | 1.032 | 85.76 | 18.2 |
| 8.3 | 1.06 | 1.04 | 0.72 | -0.02 | 0.10 | -0.11 | 3.10 | 2.96 | 3.04 | -0.16 | 0.20 | 0.00 | 1.434 | 1.057 | 88.95 | 18.6 |
| 8.4 | 1.19 | 1.18 | 0.91 | 0.10 | -0.12 | -0.15 | 2.72 | 2.40 | 2.49 | -0.15 | 0.16 | 0.03 | 1.389 | 0.913 | 77.76 | 15.1 |
| 8.5 | 1.34 | 1.63 | 1.23 | 0.12 | -0.16 | -0.11 | 2.55 | 2.32 | 2.12 | 0.00 | 0.09 | -0.02 | 1.435 | 0.812 | 69.92 | 13.0 |
| 8.6 | 1.46 | 1.40 | 1.49 | 0.05 | -0.23 | -0.21 | 2.66 | 2.39 | 2.14 | 0.12 | 0.08 | 0.05 | 1.458 | 0.822 | 71.61 | 13.2 |
| 8.7 | 1.37 | 1.41 | 1.64 | 0.05 | -0.18 | -0.07 | 2.79 | 2.61 | 2.68 | 0.07 | -0.07 | -0.07 | 1.507 | 0.893 | 78.78 | 14.9 |
| 8.8 | 1.49 | 1.25 | 1.42 | -0.23 | -0.27 | -0.10 | 2.50 | 1.93 | 2.35 | 0.06 | -0.06 | -0.08 | 1.422 | 0.794 | 70.83 | 12.5 |
| 8.9 | 1.44 | 1.75 | 1.40 | -0.35 | -0.17 | -0.02 | 2.71 | 1.86 | 2.28 | -0.14 | -0.24 | -0.02 | 1.463 | 0.780 | 70.36 | 12.4 |
| 9.0 | 1.31 | 1.88 | 1.46 | -0.10 | 0.04 | -0.13 | 2.46 | 1.87 | 2.15 | -0.25 | -0.36 | -0.07 | 1.450 | 0.745 | 67.94 | 11.6 |
| 9.1 | 1.27 | 2.01 | 1.55 | 0.03 | 0.08 | -0.01 | 2.42 | 1.84 | 2.03 | -0.33 | -0.14 | -0.10 | 1.459 | 0.719 | 66.36 | 11.3 |
| 9.2 | 1.61 | 2.20 | 1.60 | 0.03 | 0.13 | -0.08 | 1.84 | 1.68 | 1.89 | -0.15 | 0.00 | -0.04 | 1.475 | 0.611 | 56.94 | 9.4 |
| 9.3 | 2.00 | 2.73 | 1.70 | -0.04 | -0.02 | -0.11 | 1.87 | 1.76 | 1.77 | -0.24 | 0.01 | -0.10 | 1.572 | 0.573 | 54.05 | 9.6 |
| 9.4 | 2.42 | 3.01 | 2.06 | 0.26 | -0.04 | -0.06 | 2.43 | 2.40 | 1.63 | -0.13 | -0.07 | -0.12 | 1.702 | 0.633 | 60.29 | 11.6 |
| 9.5 | 1.81 | 2.46 | 2.08 | 0.03 | 0.01 | -0.19 | 2.18 | 2.44 | 1.93 | -0.10 | -0.07 | -0.16 | 1.605 | 0.680 | 65.47 | 11.5 |
| 9.6 | 2.46 | 2.79 | 2.32 | 0.02 | -0.03 | -0.12 | 2.06 | 2.47 | 1.84 | -0.14 | -0.13 | -0.27 | 1.706 | 0.623 | 60.61 | 11.4 |
| 9.7 | 2.56 | 2.82 | 2.41 | -0.14 | 0.07 | 0.02 | 2.60 | 2.70 | 2.02 | -0.01 | -0.18 | -0.35 | 1.754 | 0.696 | 68.39 | 13.0 |
| 9.8 | 2.54 | 3.05 | 2.52 | -0.19 | 0.15 | 0.13 | 2.81 | 3.02 | 2.05 | -0.07 | -0.15 | -0.31 | 1.799 | 0.730 | 72.55 | 14.0 |
| 9.9 | 2.33 | 2.69 | 2.68 | -0.21 | 0.24 | 0.33 | 3.22 | 3.65 | 2.46 | -0.41 | -0.04 | -0.09 | 1.817 | 0.856 | 85.93 | 16.2 |
| 10.0 | 2.05 | 2.18 | 2.61 | 0.03 | 0.19 | 0.32 | 3.33 | 3.97 | 2.90 | -0.45 | 0.08 | -0.03 | 1.785 | 0.952 | 96.48 | 17.7 |
| 10.1 | 1.92 | 1.70 | 1.98 | 0.15 | 0.10 | 0.19 | 3.45 | 3.75 | 2.90 | -0.37 | 0.19 | -0.05 | 1.691 | 0.996 | 101.95 | 17.8 |
| 10.2 | 1.49 | 1.30 | 1.90 | 0.22 | -0.06 | 0.20 | 3.28 | 3.21 | 2.45 | -0.33 | 0.09 | 0.06 | 1.570 | 0.950 | 98.16 | 16.4 |
| 10.3 | 1.31 | 1.37 | 2.08 | 0.19 | 0.05 | 0.08 | 3.21 | 3.10 | 2.39 | -0.17 | 0.01 | 0.09 | 1.564 | 0.927 | 96.75 | 16.1 |
| 10.4 | 1.28 | 1.41 | 2.27 | 0.20 | 0.04 | 0.06 | 2.78 | 2.83 | 2.39 | -0.08 | 0.10 | 0.07 | 1.548 | 0.861 | 90.72 | 14.8 |
| 10.5 | 1.44 | 1.50 | 2.55 | 0.04 | -0.02 | 0.08 | 2.68 | 2.76 | 2.79 | -0.07 | 0.08 | 0.08 | 1.602 | 0.857 | 91.18 | 14.9 |
| 10.6 | 1.56 | 1.60 | 2.32 | 0.08 | -0.02 | 0.02 | 2.74 | 2.79 | 2.95 | -0.15 | 0.05 | 0.10 | 1.611 | 0.878 | 94.34 | 15.2 |
| 10.7 | 1.65 | 1.72 | 2.02 | 0.01 | -0.02 | -0.02 | 2.83 | 2.81 | 3.19 | -0.15 | -0.05 | 0.05 | 1.619 | 0.909 | 98.53 | 15.7 |
| 10.8 | 1.58 | 1.68 | 1.93 | 0.07 | 0.03 | -0.05 | 2.76 | 2.80 | 3.09 | -0.19 | 0.00 | 0.00 | 1.596 | 0.904 | 98.91 | 15.5 |
| 10.9 | 1.52 | 1.62 | 1.81 | 0.13 | 0.05 | -0.02 | 2.74 | 2.82 | 2.95 | -0.26 | -0.03 | -0.01 | 1.570 | 0.904 | 99.86 | 15.4 |
| 11.0 | 1.59 | 1.54 | 1.79 | 0.13 | 0.12 | -0.03 | 2.71 | 2.82 | 3.10 | -0.23 | -0.01 | 0.00 | 1.574 | 0.914 | 101.91 | 15.6 |
| 11.1 | 1.73 | 1.71 | 1.70 | 0.20 | 0.10 | -0.09 | 2.75 | 2.78 | 3.12 | -0.22 | 0.06 | -0.01 | 1.592 | 0.906 | 101.95 | 15.6 |
| 11.2 | 1.86 | 1.81 | 1.53 | 0.17 | 0.07 | 0.00 | 3.00 | 2.98 | 3.15 | -0.17 | 0.06 | -0.09 | 1.618 | 0.941 | 106.78 | 16.4 |
| 11.3 | 1.66 | 1.75 | 1.21 | 0.28 | 0.04 | 0.01 | 3.24 | 3.28 | 3.03 | -0.26 | 0.11 | -0.04 | 1.593 | 0.999 | 114.39 | 17.6 |
| 11.4 | 1.36 | 1.38 | 1.27 | 0.28 | 0.04 | -0.02 | 3.49 | 3.29 | 2.75 | -0.09 | 0.04 | -0.06 | 1.546 | 1.027 | 118.63 | 18.0 |
| 11.5 | 1.14 | 1.22 | 1.52 | 0.17 | 0.07 | 0.02 | 3.28 | 3.31 | 2.67 | -0.08 | 0.07 | -0.09 | 1.523 | 1.013 | 118.06 | 17.6 |
| 11.6 | 0.74 | 0.90 | 1.38 | 0.20 | 0.03 | 0.02 | 3.04 | 3.10 | 2.92 | -0.28 | 0.10 | -0.11 | 1.447 | 1.043 | 122.65 | 18.3 |
| 11.7 | 0.97 | 1.04 | 1.15 | 0.37 | -0.02 | 0.10 | 2.76 | 2.76 | 2.87 | -0.16 | 0.04 | -0.06 | 1.422 | 0.984 | 116.68 | 17.0 |
| 11.8 | 1.15 | 1.34 | 1.24 | 0.33 | -0.01 | 0.11 | 2.84 | 2.94 | 2.82 | -0.09 | -0.01 | -0.05 | 1.477 | 0.970 | 115.95 | 16.7 |
| 11.9 | 0.98 | 1.07 | 1.16 | 0.48 | 0.11 | 0.10 | 2.85 | 3.00 | 2.93 | -0.02 | 0.00 | 0.02 | 1.448 | 1.012 | 122.05 | 17.8 |
| 12.0 | 1.03 | 1.07 | 1.04 | 0.43 | 0.16 | 0.03 | 2.93 | 3.09 | 2.82 | 0.12 | 0.08 | 0.01 | 1.444 | 1.020 | 124.02 | 17.9 |
| 12.1 | 0.85 | 0.84 | 0.99 | 0.31 | 0.11 | 0.07 | 3.02 | 3.16 | 2.67 | 0.25 | 0.19 | -0.01 | 1.410 | 1.046 | 128.29 | 18.4 |
| 12.2 | 0.74 | 0.60 | 1.09 | 0.16 | 0.00 | 0.04 | 2.90 | 3.01 | 2.66 | 0.18 | 0.20 | 0.01 | 1.375 | 1.040 | 128.56 | 18.2 |
| 12.3 | 0.63 | 0.55 | 1.05 | 0.18 | -0.05 | 0.05 | 2.86 | 2.78 | 2.70 | 0.16 | 0.18 | -0.02 | 1.346 | 1.033 | 128.75 | 18.2 |
| 12.4 | 0.58 | 0.62 | 0.90 | 0.15 | -0.07 | 0.08 | 2.78 | 2.76 | 2.73 | 0.21 | 0.11 | 0.03 | 1.331 | 1.035 | 130.14 | 18.3 |
| 12.5 | 0.53 | 0.53 | 0.87 | 0.13 | -0.08 | 0.04 | 2.68 | 2.71 | 2.72 | 0.13 | 0.11 | 0.04 | 1.308 | 1.034 | 130.98 | 18.3 |
| 12.6 | 0.54 | 0.56 | 0.82 | 0.07 | -0.07 | 0.01 | 2.64 | 2.66 | 2.57 | 0.12 | 0.11 | 0.01 | 1.291 | 1.015 | 129.60 | 17.8 |
| 12.7 | 0.31 | 0.35 | 0.76 | 0.12 | -0.10 | 0.02 | 2.59 | 2.74 | 2.49 | 0.13 | 0.05 | -0.01 | 1.250 | 1.043 | 134.28 | 18.8 |
| 12.8 | 0.24 | 0.07 | 0.82 | 0.10 | -0.09 | 0.03 | 2.31 | 2.41 | 2.43 | 0.14 | 0.03 | 0.02 | 1.181 | 1.010 | 130.98 | 18.6 |
| 12.9 | 0.33 | 0.22 | 0.80 | 0.07 | -0.06 | 0.03 | 2.23 | 2.21 | 2.50 | 0.15 | 0.04 | 0.01 | 1.185 | 0.975 | 127.53 | 17.5 |
| 13.0 | 0.41 | 0.31 | 0.69 | 0.05 | -0.07 | 0.00 | 2.16 | 2.14 | 2.44 | 0.12 | 0.03 | 0.01 | 1.176 | 0.956 | 125.97 | 16.9 |
| 13.1 | 0.38 | 0.29 | 0.66 | 0.01 | -0.07 | 0.01 | 2.17 | 2.12 | 2.41 | 0.10 | -0.02 | 0.02 | 1.166 | 0.958 | 127.23 | 17.0 |
| 13.2 | 0.30 | 0.35 | 0.55 | 0.02 | -0.05 | 0.04 | 2.09 | 2.02 | 2.35 | 0.08 | -0.02 | -0.02 | 1.138 | 0.945 | 126.49 | 16.8 |
| 13.3 | 0.43 | 0.41 | 0.53 | 0.03 | -0.01 | 0.05 | 2.00 | 1.93 | 2.29 | 0.05 | -0.01 | 0.02 | 1.136 | 0.913 | 123.03 | 15.8 |
| 13.4 | 0.51 | 0.46 | 0.61 | 0.05 | 0.02 | 0.02 | 1.99 | 1.93 | 2.15 | 0.06 | 0.02 | 0.04 | 1.144 | 0.883 | 119.97 | 14.9 |
| 13.5 | 0.48 | 0.49 | 0.62 | -0.01 | -0.01 | -0.02 | 1.95 | 1.88 | 2.13 | 0.08 | 0.06 | 0.00 | 1.137 | 0.873 | 119.48 | 14.7 |
| 13.6 | 0.61 | 0.57 | 0.73 | 0.06 | -0.04 | 0.03 | 1.93 | 1.91 | 2.15 | 0.07 | 0.05 | 0.01 | 1.169 | 0.855 | 117.92 | 14.0 |
| 14.0 | 0.37 | 0.38 | 0.44 | 0.06 | 0.00 | -0.04 | 2.01 | 1.92 | 2.21 | 0.04 | 0.02 | 0.02 | 1.114 | 0.918 | 130.30 | 16.1 |
| 14.5 | 0.38 | 0.32 | 0.26 | -0.03 | 0.01 | -0.01 | 1.65 | 1.73 | 1.74 | 0.10 | 0.04 | -0.05 | 1.013 | 0.842 | 123.77 | 14.9 |
| 15.0 | 0.46 | 0.37 | 0.41 | -0.01 | -0.05 | 0.05 | 1.45 | 1.46 | 1.44 | -0.07 | 0.06 | -0.02 | 0.982 | 0.740 | 112.44 | 12.2 |
| 15.5 | 0.59 | 0.58 | 0.64 | 0.00 | -0.07 | 0.00 | 1.30 | 1.19 | 1.29 | 0.00 | 0.07 | 0.01 | 1.001 | 0.630 | 98.94 | 9.0 |
| 16.0 | 0.72 | 0.79 | 0.76 | 0.03 | -0.07 | 0.02 | 1.22 | 1.21 | 1.21 | 0.01 | 0.05 | 0.05 | 1.046 | 0.579 | 93.94 | 7.5 |
| 16.5 | 0.88 | 0.90 | 0.91 | 0.04 | -0.04 | -0.01 | 1.28 | 1.16 | 1.16 | 0.01 | 0.04 | -0.01 | 1.095 | 0.548 | 91.72 | 6.6 |
| 17.0 | 0.86 | 0.95 | 0.97 | 0.08 | -0.09 | 0.04 | 1.43 | 1.44 | 1.41 | 0.03 | -0.01 | -0.07 | 1.147 | 0.623 | 107.34 | 8.3 |
| 17.5 | 0.73 | 0.80 | 0.81 | 0.01 | -0.09 | 0.04 | 1.22 | 1.20 | 1.36 | 0.05 | 0.01 | 0.01 | 1.063 | 0.591 | 104.84 | 7.7 |
| 18.0 | 0.87 | 0.88 | 0.84 | -0.02 | -0.07 | 0.03 | 1.13 | 1.14 | 1.16 | 0.02 | -0.09 | 0.06 | 1.071 | 0.534 | 97.43 | 6.4 |
| 18.5 | 0.87 | 0.88 | 0.92 | 0.00 | -0.06 | -0.01 | 1.16 | 1.19 | 1.18 | -0.01 | 0.01 | 0.03 | 1.087 | 0.541 | 101.40 | 6.5 |
| 19.0 | 0.97 | 1.03 | 0.98 | -0.01 | -0.07 | 0.01 | 1.08 | 1.04 | 1.15 | 0.01 | -0.07 | 0.02 | 1.111 | 0.490 | 94.43 | 5.4 |
| 19.5 | 1.11 | 1.20 | 1.03 | 0.01 | -0.06 | 0.00 | 1.03 | 1.10 | 1.06 | 0.00 | -0.06 | 0.00 | 1.153 | 0.463 | 91.42 | 4.9 |
| 20.0 | 1.13 | 1.18 | 1.19 | 0.01 | -0.03 | 0.02 | 1.18 | 1.16 | 1.19 | 0.00 | -0.06 | 0.04 | 1.189 | 0.495 | 100.34 | 5.6 |
| 20.5 | 1.28 | 1.37 | 1.21 | 0.02 | -0.02 | 0.00 | 1.09 | 1.16 | 1.22 | 0.02 | 0.01 | 0.02 | 1.228 | 0.471 | 97.83 | 5.3 |
| 21.0 | 1.50 | 1.54 | 1.44 | -0.03 | -0.02 | -0.01 | 1.23 | 1.34 | 1.38 | -0.01 | -0.11 | 0.05 | 1.319 | 0.499 | 106.11 | 6.2 |
| 21.5 | 1.50 | 1.55 | 1.37 | -0.01 | 0.03 | -0.02 | 1.60 | 1.89 | 1.64 | 0.00 | -0.08 | -0.07 | 1.366 | 0.627 | 136.52 | 8.8 |
| 22.0 | 1.43 | 1.30 | 1.25 | 0.10 | 0.16 | -0.04 | 1.91 | 2.08 | 1.99 | 0.02 | -0.06 | 0.00 | 1.364 | 0.731 | 163.00 | 11.0 |
| 22.5 | 1.03 | 0.85 | 1.23 | 0.13 | 0.09 | -0.01 | 2.40 | 2.41 | 2.25 | 0.06 | 0.05 | 0.00 | 1.344 | 0.876 | 199.72 | 14.2 |
| 23.0 | 0.85 | 0.69 | 0.81 | -0.01 | 0.00 | 0.03 | 2.37 | 2.26 | 2.29 | 0.01 | 0.03 | 0.02 | 1.268 | 0.909 | 211.98 | 15.1 |
| 23.5 | 0.79 | 0.69 | 0.70 | -0.11 | 0.13 | -0.03 | 2.34 | 2.39 | 2.43 | -0.13 | 0.01 | -0.05 | 1.268 | 0.941 | 224.05 | 15.9 |

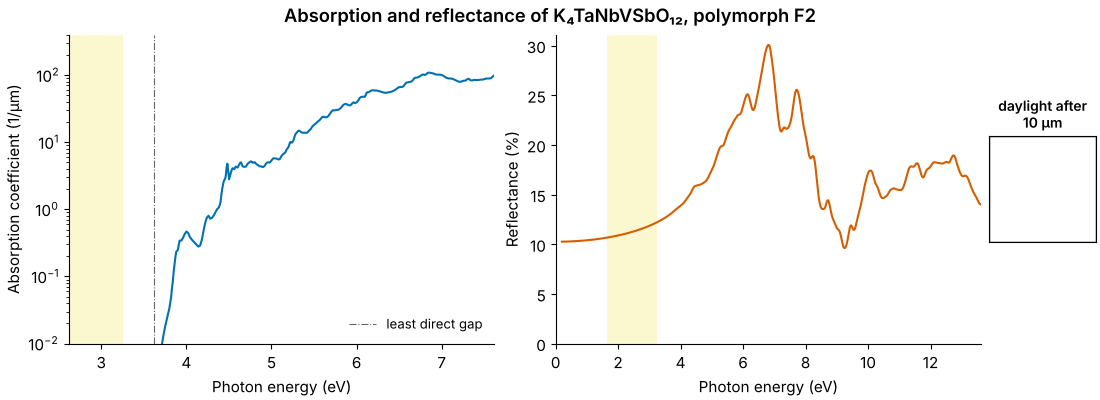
Ordering F2-8 (P1). The absorption coefficient of the mean permittivity (left), and the reflectance face on as a mean over polarisations, smoothed by 0.05 eV (middle), moved up by 1.32 eV to HSE06's gap. Yellow marks the visible range. The square is the colour of daylight after 10 µm of the crystal, with no loss to reflection.

Daylight that has passed 10 µm of the crystal has the CIELAB coordinates L* 100, a* 0, b* 0, which is colourless. With no shift it has L* 98, a* -20, b* 89, which is yellow. Daylight and the eye are the CIE's standards, D65 and the observer of 1931. Excitons, which are left out, absorb below the gap, and so could colour it.

These are the most prominent peaks of the mean ε₂ between bands below 14 eV, after smoothing by 0.1 eV. The shares are those of the transitions within 0.25 eV of each, by the shells on which they start and end.

| Energy (eV) | ε₂ | Largest shares |
| --- | --- | --- |
| 6.76 | 6.71 | O p → Nb d 23%, O p → V d 20% and O p → O p 20% |
| 10.04 | 3.22 | O p → Nb d 17%, O p → O p 15% and O p → Ta d 12% |

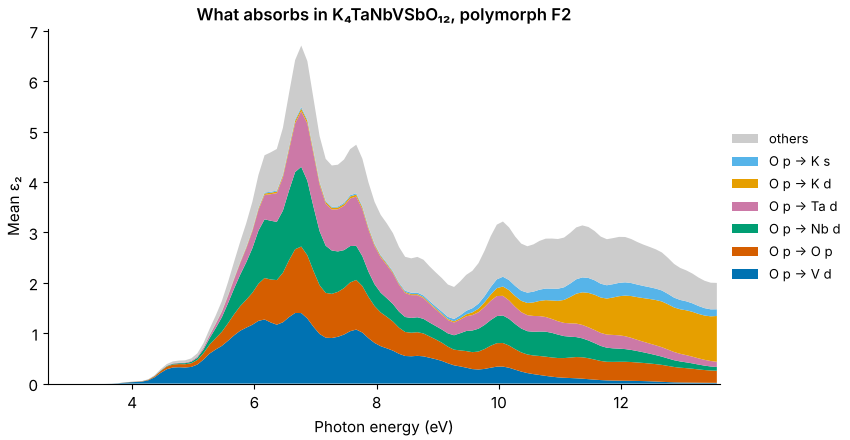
Ordering F2-8 (P1). The mean ε₂, moved up by 1.32 eV to HSE06's gap, smoothed by 0.1 eV and split by the shells on which its transitions start and end. The shares are those at the coarser mesh's points, by the states' weights in the atoms' spheres.

#### Energy loss and films

A fast electron loses energy in proportion to −Im(1/ε), which peaks at a plasmon, where ε₁ passes through zero. A peak at which ε₁ stays far from zero comes from transitions between bands, and the main plasmon can lie above the range shown. Local fields, which are left out, move such peaks, and transitions above 30 eV count here only by their static part.

A free-standing film of thickness d passes the share |(1 − r²) e^(iδ) / (1 − r² e^(2iδ))|² of the light, with r = (√ε − 1)/(√ε + 1) and δ = 2π √ε d/λ. The table gives it in %, for the mean permittivity.

| Wavelength (nm) | 50 nm | 200 nm | 1000 nm |
| --- | --- | --- | --- |
| 193 | 3.5 | 0.0 | 0.0 |
| 248 | 69.6 | 26.3 | 0.3 |
| 355 | 62.2 | 64.2 | 88.2 |
| 405 | 61.9 | 99.4 | 88.4 |
| 486 | 65.1 | 69.2 | 73.1 |
| 589 | 70.4 | 69.4 | 79.0 |
| 656 | 73.6 | 83.4 | 99.3 |
| 1064 | 86.5 | 77.8 | 72.6 |
| 1550 | 92.9 | 66.0 | 66.1 |
| 2500 | 97.1 | 74.0 | 66.8 |

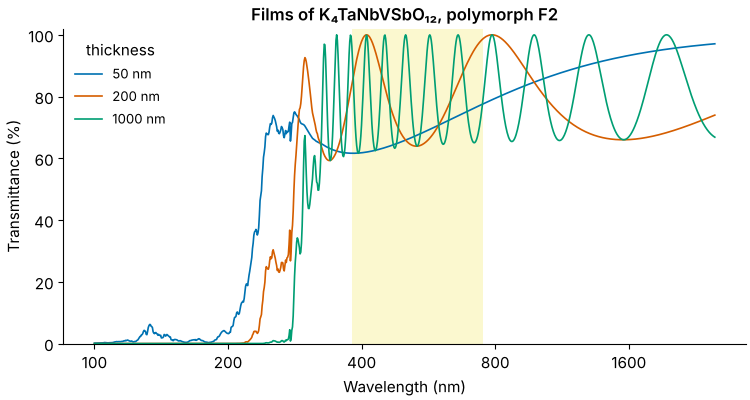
Ordering F2-8 (P1). The transmittance of free-standing films of fine grains, with their interference fringes, moved up by 1.32 eV to HSE06's gap. Yellow marks the visible range.

#### Refractive index

Under the gap the principal indices are the roots of the tensor's eigenvalues, and the birefringence is the greatest less the least. The lattice's part, which lowers the index in the infrared, is left out.

| Wavelength (nm) | Least | Middle | Greatest | Mean | Birefringence |
| --- | --- | --- | --- | --- | --- |
| 355 | 2.089 | 2.099 | 2.123 | 2.104 | 0.034 |
| 405 | 2.041 | 2.049 | 2.077 | 2.056 | 0.036 |
| 486 | 2.001 | 2.008 | 2.038 | 2.015 | 0.036 |
| 589 | 1.976 | 1.981 | 2.012 | 1.990 | 0.036 |
| 656 | 1.966 | 1.971 | 2.002 | 1.980 | 0.036 |
| 1064 | 1.942 | 1.947 | 1.978 | 1.956 | 0.036 |
| 1550 | 1.935 | 1.939 | 1.970 | 1.948 | 0.035 |
| 2500 | 1.931 | 1.936 | 1.966 | 1.944 | 0.035 |
| 5000 | 1.929 | 1.934 | 1.965 | 1.943 | 0.035 |

The Abbe number is (n₅₈₉ − 1)/(n₄₈₆ − n₆₅₆) = 0.9897/0.03574 = 28. Infrared phonons and excitons, which are missing, would both lower it.

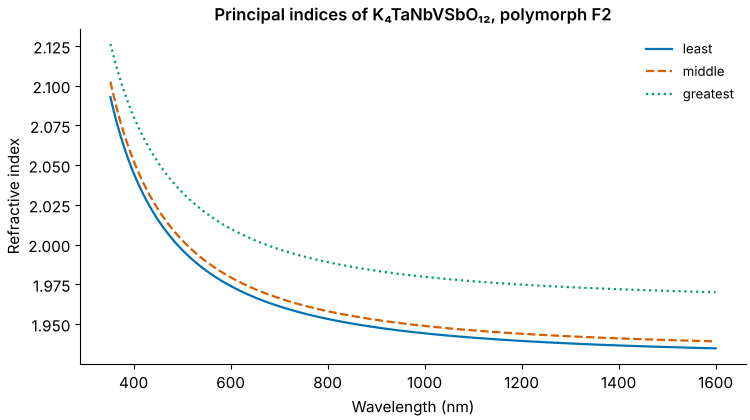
Ordering F2-8 (P1). The three principal refractive indices where the crystal doesn't absorb by direct transitions, moved up by 1.32 eV to HSE06's gap. The lattice's part is left out.

Up to 2.71 eV the mean permittivity fits Sellmeier's form n² = 2.0884 + 1.6831 λ²/(λ² − 0.03481), with λ in µm, and misses by 6.3e-05 as a root mean square. From it come the group index, n − λ dn/dλ, and the dispersion of the group velocity, λ³/(2πc²) d²n/dλ². The lattice's part, which turns the dispersion negative in the infrared, is left out.

| Wavelength (nm) | Index | Group index | Dispersion (fs²/mm) |
| --- | --- | --- | --- |
| 486 | 2.016 | 2.185 | 526 |
| 589 | 1.990 | 2.095 | 371 |
| 656 | 1.980 | 2.061 | 313 |
| 1064 | 1.956 | 1.984 | 165 |
| 1550 | 1.948 | 1.961 | 108 |
| 2500 | 1.944 | 1.949 | 65 |

#### Excitons

The gap is indirect, so this is the exciton between the two band edges, and not the one that light makes directly. The band structure's run gave the edges' curvatures along x, y and z, as inverse masses in units of the free electron's: 0.945, 0.934, 0.000 for holes and 0.073, 0.084, 0.021 for electrons. Their means are 0.626 and 0.059, so the reduced mass is μ = 1/(0.626 + 0.059) = 1.458. With the electronic permittivity ε = 3.77, the hydrogen model binds an exciton by 13.606 eV × μ/ε² = 1395 meV, at a radius of 0.529 Å × ε/μ = 1.4 Å. That radius is under 8 Å, the least at which the model is trusted here, so the number only says that the exciton is tightly bound.

#### As a solar absorber

A film of thickness d with a mirror behind it absorbs the share 1 − exp(−2αd) of each energy in the standard spectrum AM1.5G (ASTM G173, 1000 W/m²), which gives its short-circuit current J. Its dark current is taken as the emission of a perfect absorber with its gap of 3.6197 eV, without spin–orbit coupling, at 300 K: J₀ = 2πq (kT)³ (x² + 2x + 2) exp(−x)/(h³c²) = 8.46e-55 mA/cm², with q the electron's charge and x the gap over kT. So a weak edge lowers the current, and isn't allowed to raise the open-circuit voltage, V = kT ln(J/J₀ + 1)/q. The efficiency is the greatest power on the diode's curve, J × V × the fill factor, over the sunlight's. All the sunlight above the gap would give 0.3 mA/cm² and 0.8%, which is Shockley and Queisser's limit. Defects, reflection and transport are left out.

| Thickness (nm) | J (mA/cm²) | Share of the light above the gap (%) | V (V) | Fill factor | Efficiency (%) |
| --- | --- | --- | --- | --- | --- |
| 50 | 0.00 | 1 | 3.056 | 0.952 | 0.0 |
| 100 | 0.00 | 1 | 3.074 | 0.952 | 0.0 |
| 200 | 0.01 | 3 | 3.091 | 0.952 | 0.0 |
| 500 | 0.02 | 6 | 3.113 | 0.952 | 0.0 |
| 1000 | 0.03 | 11 | 3.128 | 0.952 | 0.1 |
| 2000 | 0.05 | 18 | 3.140 | 0.953 | 0.1 |
| 5000 | 0.08 | 29 | 3.153 | 0.953 | 0.2 |

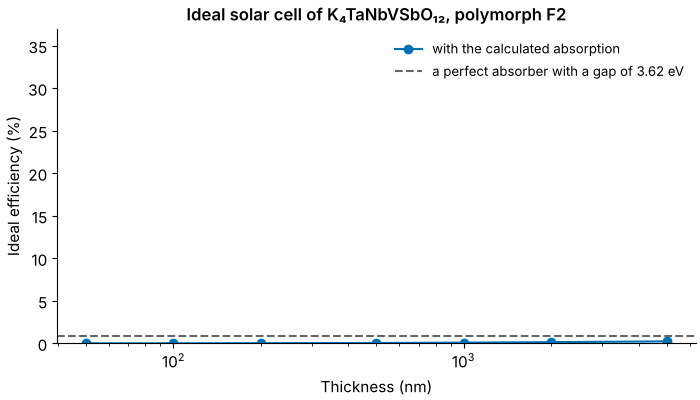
Ordering F2-8 (P1). An ideal solar cell's efficiency against the film's thickness, with two passes of the light and a perfect absorber's dark current.

#### Error bars

Each value was found again from the coarser mesh's spectrum, and with the gap raised by its own error bar. Its error bar is the root of the sum of the two changes' squares. That covers the sampling of the Brillouin zone alone. The last column has each value with r²SCAN+rVV10's own gap, and so shows how much it hangs on the functional. Neither covers excitons, local fields or the lattice's motion.

|  | Finer mesh | Coarser mesh | Gap raised by its error bar | ± | With no shift |
| --- | --- | --- | --- | --- | --- |
| Mean electronic permittivity after the shift | 3.771 | 3.805 | 3.767 | 0.034 | 4.248 |
| Least principal permittivity | 3.720 | 3.755 | 3.716 | 0.035 | 4.186 |
| Greatest principal permittivity | 3.857 | 3.887 | 3.852 | 0.030 | 4.347 |
| Mean index at 589 nm | 1.9897 | 1.9989 | 1.9881 | 0.0094 | 2.1541 |
| Birefringence at 589 nm without local fields | 0.0361 | 0.0335 | 0.0360 | 0.0026 | 0.0367 |
| Abbe number | 27.7 | 27.6 | 27.9 | 0.2 | – |
| Energy at which absorption first reaches 1 per µm (eV) | 4.359 | 4.313 | 4.376 | 0.049 | 3.089 |
| Absorption 0.5 eV above the least direct gap (1/µm) | 0.30 | 0.28 | 0.30 | 0.02 | 0.20 |
| Absorption 1 eV above the least direct gap (1/µm) | 4.66 | 5.12 | 4.70 | 0.46 | 3.27 |
| Ideal solar efficiency of a 500 nm film (%) | 0.05 | 0.07 | 0.04 | 0.02 | 4.47 |
| Ideal solar efficiency of a 2 µm film (%) | 0.14 | 0.18 | 0.12 | 0.04 | 8.08 |
| Solar limit of a perfect absorber with the same gap (%) | 0.83 | 0.83 | 0.77 | 0.06 | 16.43 |
| Reflectance at 589 nm (%) | 10.96 | 11.10 | 10.94 | 0.14 | 13.39 |

The error bar of HSE06's gaps is the 0.0162 eV between its two meshes, and covers the mesh alone.

### Ordering F2-26 (P1)

#### Set-up

The cell has 40 atoms, and these vectors in Å, which fix the axes x, y and z and all fractional coordinates: a₁ = (5.6127, 0.0477, 0.0018); a₂ = (-0.0222, 5.6292, 0.0019); a₃ = (-0.8197, -0.1292, 16.8385). The ground state is that of r²SCAN+rVV10 in VASP, at 600 eV on a 3×3×1 mesh, with 324 valence electrons.

```
       N       E                     dE             d eps       ncg     rms          rms(c)
DAV:   1    -0.541343818888E+03   -0.54134E+03   -0.13124E+01  3720   0.263E+01    0.695E+01
DAV:   2    -0.540334514415E+03    0.10093E+01   -0.35444E+00  3928   0.234E+01    0.384E+01
DAV:   3    -0.544124451789E+03   -0.37899E+01   -0.51486E+00  3736   0.353E+01    0.202E+01
DAV:   4    -0.540176562080E+03    0.39479E+01   -0.40344E+00  3608   0.481E+01    0.576E+00
DAV:   5    -0.539983350605E+03    0.19321E+00   -0.98974E-01  3968   0.821E+00    0.266E+00
DAV:   6    -0.539963293396E+03    0.20057E-01   -0.13968E-01  3944   0.368E+00    0.175E+00
DAV:   7    -0.539971159340E+03   -0.78659E-02   -0.35734E-02  3952   0.250E+00    0.113E+00
DAV:   8    -0.539963167475E+03    0.79919E-02   -0.14400E-02  3960   0.212E+00    0.361E-01
DAV:   9    -0.539962332649E+03    0.83483E-03   -0.30702E-03  3656   0.673E-01    0.140E-01
DAV:  10    -0.539962368386E+03   -0.35736E-04   -0.77894E-04  3344   0.190E-01    0.625E-02
DAV:  11    -0.539962372401E+03   -0.40156E-05   -0.18947E-04  2776   0.119E-01    0.269E-02
DAV:  12    -0.539962373794E+03   -0.13924E-05   -0.42048E-05  1992   0.699E-02
   1 F= -.53996237E+03 E0= -.53996237E+03  d E =-.321766E-28
```

Its density was then held while many empty bands were found on other meshes. ε₂ is the sum of the squared dipoles of all the vertical transitions at each energy, integrated by tetrahedra, and ε₁ follows from it by the Kramers–Kronig relation. This treats electrons and holes as independent, so it has no excitons, no local fields and no transitions that need a phonon. These are the optical run's main settings.

```
ENCUT = 600
NBANDS = 320
ISMEAR = -5
SIGMA = 0.03
METAGGA = R2SCAN
LUSE_VDW = True
BPARAM = 11.95
CPARAM = 0.0093
ICHARG = 11
LOPTICS = True
OMEGAMAX = 120
NEDOS = 12001
CSHIFT = 1e-06
```

#### Convergence

On the 3×3×1 mesh VASP's real part begins with the static tensor:

```
  frequency dependent      REAL DIELECTRIC FUNCTION (independent particle, no local field effects) density-density
     E(ev)        X           Y           Z          XY          YZ          ZX
    0.000000    4.457086    4.404717    4.281129   -0.083084   -0.011023    0.013175
```

On the 4×4×2 mesh VASP's real part begins with the static tensor:

```
  frequency dependent      REAL DIELECTRIC FUNCTION (independent particle, no local field effects) density-density
     E(ev)        X           Y           Z          XY          YZ          ZX
    0.000000    4.395328    4.335482    4.230082   -0.090967   -0.018004    0.010577
```

| Mesh | Distinct points | Bands | Complete to (eV) | Least direct gap (eV) | ε₁(0) along x | Along y | Along z | Mean |
| --- | --- | --- | --- | --- | --- | --- | --- | --- |
| 3×3×1 | 5 | 320 | 22.71 | 2.216 | 4.457 | 4.405 | 4.281 | 4.381 |
| 4×4×2 | 20 | 320 | 22.46 | 2.216 | 4.395 | 4.335 | 4.230 | 4.320 |

A run is complete up to its top band's lowest level, measured from the valence top. VASP rounds the number of bands up to suit its processors, so two meshes can have unlike numbers. The finer mesh is the one used from here on. As a check, the static limit was also summed directly from the dipoles at the mesh's points, as ε = 1 + (8π e²/V) Σ w r²/ΔE, where r² is the squared dipole as a mean over x, y and z, with e² = 14.400 eV Å, V = 532.04 Å³ and w each point's weight with its spins. That gives 4.327, against 4.320 from VASP. Up to 20 eV, where both runs are complete, this sum is 4.005 on the coarser mesh and 3.977 on the finer. The table shows how this sum and the oscillator strengths build up with the transitions' energy.

| Up to (eV) | ε₁(0) so far | Electrons' worth of strength |
| --- | --- | --- |
| 3 | 1.006 | 0.02 |
| 4 | 1.144 | 0.70 |
| 5 | 1.698 | 5.09 |
| 6 | 2.270 | 11.78 |
| 7 | 2.618 | 17.36 |
| 8 | 2.833 | 22.02 |
| 9 | 3.028 | 27.44 |
| 10 | 3.220 | 34.12 |
| 12 | 3.524 | 48.15 |
| 14 | 3.701 | 59.53 |
| 16 | 3.807 | 68.74 |
| 18 | 3.895 | 78.51 |
| 20 | 3.977 | 90.02 |
| 22 | 4.103 | 111.55 |
| 24 | 4.230 | 137.23 |
| 26 | 4.263 | 144.89 |
| 28 | 4.273 | 147.82 |
| 30 | 4.280 | 149.94 |
| all | 4.327 | 179.56 |

A complete set of bands would give about the cell's 324 electrons, so 144 are missing, all in transitions above 22.46 eV. One electron's strength at the energy ΔE adds (4π e² ħ²/mV)/ΔE² = 2.59 eV²/ΔE² to the static permittivity. So the permittivity here is too low, by at most 144 × 2.59/22.46² = 0.74, and by less as far as those transitions lie higher.

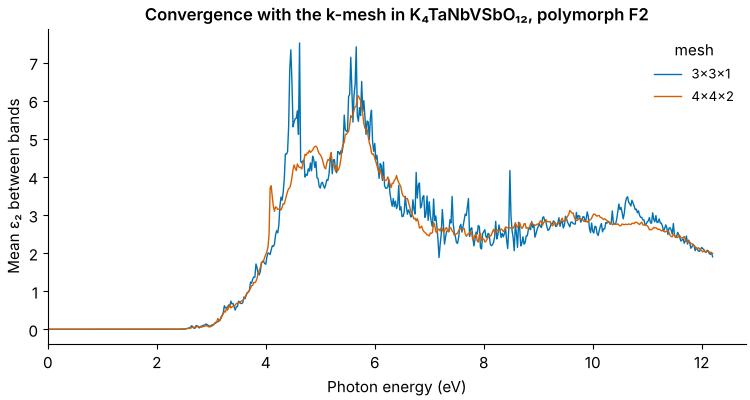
Ordering F2-26 (P1). The mean ε₂ of transitions between bands on each k-mesh, as calculated, with no shift and no further smoothing.

#### The gap

The band edges were sought on the finer mesh and in a further run at the held density, at Γ and at the band edges' own points. These are VASP's levels in eV round the gap, where the edges and the least direct gap lie.

```
 k-point     1 :       0.0000    0.0000    0.0000
  band No.  band energies     occupation
    161       3.7795      2.00000
    162       3.9508      2.00000
    163       6.1665      0.00000
    164       6.3107      0.00000
```

So r²SCAN+rVV10 has the valence top at Γ and the conduction bottom at Γ, and its gap is 6.1665 − 3.9508 = 2.216 eV. The least direct gap is 2.216 eV, at Γ.

A semilocal functional tends to make gaps too narrow, so the levels were calculated again in the hybrid HSE06. A gap needs fewer k-points than a spectrum does. It was run at 500 eV on a 3×3×1 mesh, with the band edges' own points added at no weight where the mesh lacks them. r²SCAN was run first with the same settings and no rVV10, to give the starting orbitals and a gap to compare with.

```
 k-point     1 :       0.0000    0.0000    0.0000
  band No.  band energies     occupation
    161       3.7964      2.00000
    162       3.9654      2.00000
    163       6.1843      0.00000
    164       6.3340      0.00000
```

Its gap is 6.1843 − 3.9654 = 2.219 eV, and its least direct gap among these few points 2.219 eV. The hybrid then took these settings and cycles.

```
ENCUT = 500
NBANDS = 192
GGA = PE
LHFCALC = True
HFSCREEN = 0.20787
PRECFOCK = Fast
```

```
       N       E                     dE             d eps       ncg     rms          rms(c)
DAV:   1    -0.382472508721E+03   -0.38247E+03   -0.66643E+00  3184   0.185E+01    0.931E+01
DAV:   2    -0.382428536135E+03    0.43973E-01   -0.78167E-01  3792   0.738E+00    0.121E+02
DAV:   3    -0.382437228041E+03   -0.86919E-02   -0.15679E-01  3840   0.286E+00    0.120E+02
DAV:   4    -0.382425491536E+03    0.11737E-01   -0.38239E-02  3760   0.129E+00    0.103E+02
DAV:   5    -0.382427584884E+03   -0.20933E-02   -0.20373E-02  3520   0.739E-01    0.872E+01
DAV:   6    -0.382428030818E+03   -0.44593E-03   -0.37080E-03  2192   0.522E-01    0.696E+01
DAV:   7    -0.382428871728E+03   -0.84091E-03   -0.21814E-03  1808   0.393E-01    0.546E+01
DAV:   8    -0.382429540167E+03   -0.66844E-03   -0.19661E-03  1616   0.406E-01    0.428E+01
DAV:   9    -0.382430037430E+03   -0.49726E-03   -0.16625E-03  1504   0.344E-01    0.343E+01
DAV:  10    -0.382430377393E+03   -0.33996E-03   -0.84413E-04  1440   0.341E-01
   1 F= -.38243038E+03 E0= -.38243038E+03  d E =-.672218E-75
```

These are its levels at every point that was run.

```
 k-point     1 :       0.0000    0.0000    0.0000
  band No.  band energies     occupation
    161       3.0278      2.00000
    162       3.2539      2.00000
    163       6.5469      0.00000
    164       6.6803      0.00000
 k-point     2 :       0.3333    0.0000    0.0000
  band No.  band energies     occupation
    161       2.8198      2.00000
    162       2.8916      2.00000
    163       6.8202      0.00000
    164       7.5662      0.00000
 k-point     3 :       0.0000    0.3333    0.0000
  band No.  band energies     occupation
    161       2.8380      2.00000
    162       2.9034      2.00000
    163       6.8088      0.00000
    164       7.5185      0.00000
 k-point     4 :       0.3333    0.3333    0.0000
  band No.  band energies     occupation
    161       2.7789      2.00000
    162       2.9957      2.00000
    163       6.8236      0.00000
    164       7.4953      0.00000
 k-point     5 :      -0.3333    0.3333    0.0000
  band No.  band energies     occupation
    161       2.8406      2.00000
    162       2.8870      2.00000
    163       6.8423      0.00000
    164       7.4326      0.00000
```

The valence top lies at Γ and the conduction bottom at Γ, so the gap is 6.5469 − 3.2539 = 3.293 eV. Among these points the least direct gap is 3.293 eV, at Γ. At the same settings the hybrid thus changes the gap by +1.074 eV. Those settings, with no rVV10, a lower cutoff and fewer points, take the gap from r²SCAN+rVV10's 2.216 to 2.219 eV, which no error bar here covers. Against the gap of the spectrum's own bands, HSE06's lies 3.2930 − 2.2157 = 1.0773 eV higher. Moving all their empty levels up by that puts their least direct gap at 2.216 + 1.077 = 3.29 eV.

For an error bar both were run again on a 2×2×1 mesh. First r²SCAN, then HSE06:

```
 k-point     1 :       0.0000    0.0000    0.0000
  band No.  band energies     occupation
    161       3.8220      2.00000
    162       3.9824      2.00000
    163       6.1833      0.00000
    164       6.3216      0.00000
```

```
 k-point     1 :       0.0000    0.0000    0.0000
  band No.  band energies     occupation
    161       3.0355      2.00000
    162       3.2560      2.00000
    163       6.5524      0.00000
    164       6.6761      0.00000
```

Here the gaps are 6.1833 − 3.9824 = 2.201 eV and 6.5524 − 3.2560 = 3.296 eV, so the hybrid's change is +1.096 eV. HSE06's gaps on the two meshes differ by |3.2930 − 3.2964| = 0.0034 eV.

Spin–orbit coupling was left out, since no p, d or f shell of arsenic or a heavier element makes up 5% of either band edge.

#### Which transitions are allowed

A transition's oscillator strength along an axis is f = ΔE |r|² / (ħ²/2m), with r the dipole between its two states, read from VASP's file WAVEDER. It is added up over degenerate levels, for one spin. ħ²/2m is 3.810 eV Å². Here and below, physical constants are CODATA's. V1 is the highest filled band and C1 the lowest empty one. Here a transition counts as allowed if f reaches 0.05 along some axis, as forbidden if it stays under 0.001, and as weak in between. These are the lowest at the points of the further run, among those from at most the 11 highest filled bands to at most the 7 lowest empty ones, with r²SCAN+rVV10's own energies.

At Γ:

| ΔE (eV) | From | To | r² along x, y, z (Å²) | f along x | f along y | f along z | Kind |
| --- | --- | --- | --- | --- | --- | --- | --- |
| 2.216 | V1 (O p 99%) | C1 (V d 75% and O p 14%) | 0.0005, 0.0001, 0.0000 | 0.0003 | 0.0001 | 0.0000 | forbidden |
| 2.360 | V1 (O p 99%) | C2 (Nb d 89%) | 0.0013, 0.0018, 0.0000 | 0.0008 | 0.0011 | 0.0000 | weak |
| 2.387 | V2 (O p 100%) | C1 (V d 75% and O p 14%) | 0.0001, 0.0000, 0.0001 | 0.0000 | 0.0000 | 0.0000 | forbidden |
| 2.395 | V3 (O p 99%) | C1 (V d 75% and O p 14%) | 0.0006, 0.0012, 0.0000 | 0.0004 | 0.0007 | 0.0000 | forbidden |
| 2.463 | V4 (O p 98%) | C1 (V d 75% and O p 14%) | 0.0003, 0.0010, 0.0059 | 0.0002 | 0.0006 | 0.0038 | weak |
| 2.531 | V2 (O p 100%) | C2 (Nb d 89%) | 0.0002, 0.0000, 0.0000 | 0.0002 | 0.0000 | 0.0000 | forbidden |
| 2.539 | V3 (O p 99%) | C2 (Nb d 89%) | 0.0041, 0.0004, 0.0000 | 0.0027 | 0.0003 | 0.0000 | weak |
| 2.555 | V5 (O p 97%) | C1 (V d 75% and O p 14%) | 0.0003, 0.0052, 0.0192 | 0.0002 | 0.0035 | 0.0129 | weak |
| 2.607 | V4 (O p 98%) | C2 (Nb d 89%) | 0.0002, 0.0003, 0.0000 | 0.0001 | 0.0002 | 0.0000 | forbidden |
| 2.699 | V5 (O p 97%) | C2 (Nb d 89%) | 0.0029, 0.0024, 0.0000 | 0.0021 | 0.0017 | 0.0000 | weak |
| 2.746 | V6 (O p 96%) | C1 (V d 75% and O p 14%) | 0.0049, 0.0272, 0.0176 | 0.0035 | 0.0196 | 0.0127 | weak |
| 2.890 | V6 (O p 96%) | C2 (Nb d 89%) | 0.0025, 0.0012, 0.0000 | 0.0019 | 0.0009 | 0.0000 | weak |

The lowest transition, at Γ, goes from O p 99% to V d 75% and O p 14%. It is forbidden. The lowest allowed one at the points listed lies 0.897 eV higher, at Γ.

#### The spectrum

These are rows of VASP's imaginary part, every 0.1 eV and then every 0.5, on the 4×4×2 mesh, from just under the gap, before any shift.

```
  frequency dependent IMAGINARY DIELECTRIC FUNCTION (independent particle, no local field effects) density-density
     E(ev)      X         Y         Z        XY        YZ        ZX
    2.000000    0.000000    0.000000    0.000000    0.000000    0.000000    0.000000
    2.100000    0.000000    0.000000    0.000000    0.000000    0.000000    0.000000
    2.200000    0.000000    0.000000    0.000000    0.000000    0.000000    0.000000
    2.300000    0.000333    0.000416    0.000309    0.000052   -0.000180    0.000055
    2.400000    0.000910    0.001280    0.001060    0.000233   -0.000549    0.000135
    2.500000    0.003887    0.006984    0.008385    0.000556   -0.002778    0.000799
    2.600000    0.016117    0.022605    0.040559    0.006557   -0.002459   -0.000221
    2.700000    0.022635    0.033580    0.098352    0.012281    0.007535   -0.000410
    2.800000    0.032374    0.062543    0.076842    0.017593   -0.014838   -0.004198
    2.900000    0.069691    0.109447    0.093878    0.046648   -0.047054   -0.025448
    3.000000    0.071701    0.094208    0.063934    0.039104   -0.030059   -0.026562
    3.100000    0.170381    0.213675    0.144999    0.102773   -0.047636   -0.060553
    3.200000    0.314769    0.351455    0.314479    0.212851   -0.061520   -0.073203
    3.300000    0.528728    0.434603    0.506213    0.262737   -0.121215   -0.152016
    3.400000    0.627048    0.523027    0.666127    0.144569   -0.063447   -0.021096
    3.500000    0.784846    0.582334    0.703265    0.073498   -0.058605   -0.046879
    3.600000    0.880714    0.838423    0.726297   -0.000873   -0.025965   -0.089148
    3.700000    1.135806    1.057716    0.878626   -0.051437   -0.005233   -0.077095
    3.800000    1.396058    1.341830    0.865411   -0.046713    0.067716   -0.061064
    3.900000    1.764734    1.785825    1.193570   -0.160647    0.271887   -0.005875
    4.000000    1.962433    2.282685    1.596650   -0.398741    0.402381   -0.201740
    4.100000    3.702562    4.982620    2.786021   -0.632273    0.529425    0.001004
    4.200000    2.988422    3.318684    3.225910   -0.329103    0.548515   -0.127892
    4.300000    2.611608    3.144308    3.837951   -0.423099    0.489682   -0.084047
    4.400000    3.110632    3.629524    4.103793   -0.247395    0.333479    0.056605
    4.500000    4.085017    3.617542    4.888270   -0.291384    0.187823    0.049227
    4.600000    4.005312    4.098507    4.748620   -0.011836    0.093112    0.283511
    4.700000    4.397267    4.213007    4.643507   -0.237684   -0.161637    0.222740
    4.800000    4.704145    4.800173    4.607687   -0.231813   -0.173400    0.180505
    4.900000    5.041150    5.157939    4.322224   -0.176302   -0.591046   -0.145058
    5.000000    4.978451    4.829684    3.966116   -0.288331   -0.481171    0.083033
    5.100000    4.165576    4.447188    3.969002   -0.206176   -0.327540    0.084110
    5.200000    4.726884    4.892761    4.435195   -0.725738   -0.670934    0.348591
    5.300000    4.872308    4.087973    4.033141   -0.333860   -0.496754    0.449359
    5.400000    4.696368    5.105641    4.505156   -0.692606   -0.193571    0.138948
    5.500000    5.951064    5.176321    4.342923   -0.536358   -0.262429    0.054543
    5.600000    6.356585    5.754717    4.599361   -0.218829    0.072714    0.061617
    5.700000    6.993213    6.759477    4.623514   -0.441264   -0.026393    0.028718
    5.800000    5.912577    5.500611    4.777707   -0.077659    0.024774   -0.042126
    5.900000    4.805333    4.976170    4.906516   -0.280492    0.009695   -0.020607
    6.000000    4.401951    4.464758    4.573104   -0.304637    0.060904    0.012316
    6.100000    4.423091    3.829770    4.384507   -0.290984   -0.121897    0.091716
    6.200000    3.908402    3.512978    4.219046   -0.026371    0.056208    0.031081
    6.300000    4.006770    3.049759    4.043759    0.047347   -0.022631    0.045352
    6.400000    4.741828    3.692586    3.853102    0.111204    0.062615   -0.033525
    6.500000    4.061120    3.226100    3.457766    0.179745   -0.135933   -0.019997
    6.600000    3.752176    3.363712    3.205870   -0.009251   -0.098257    0.102672
    6.700000    3.134061    3.020455    2.788530   -0.006368   -0.118251   -0.064438
    6.800000    2.859076    2.687370    2.859931   -0.057244   -0.026901    0.060947
    6.900000    2.636491    2.486893    2.591980   -0.034308   -0.045363    0.120254
    7.000000    2.597741    2.223342    2.479591   -0.147327   -0.034087    0.120278
    7.100000    2.911803    2.479881    2.851021    0.006043   -0.109022    0.277271
    7.200000    2.647546    2.636499    2.431712   -0.052556   -0.059730    0.112189
    7.300000    3.051670    2.588119    2.277311   -0.284738   -0.059877    0.111350
    7.400000    3.136124    2.592953    2.209694   -0.130219    0.048275    0.045130
    7.500000    3.215481    2.357751    1.924469   -0.223721    0.038738   -0.061013
    7.600000    3.493648    2.339136    2.075075   -0.270292   -0.008830   -0.143159
    7.700000    2.990779    2.400057    2.040247   -0.495595   -0.092972    0.037072
    7.800000    2.628416    2.132016    2.189350   -0.391792    0.050084   -0.005019
    7.900000    2.519576    2.342618    1.938612   -0.338018   -0.110170    0.021859
    8.000000    2.553323    2.420157    2.182635   -0.019795   -0.082352   -0.056758
    8.100000    2.638126    2.571500    2.126637   -0.054653   -0.018176   -0.188325
    8.200000    2.649629    2.625074    2.306525   -0.053996   -0.047136   -0.153252
    8.300000    2.830396    2.842501    2.126568   -0.132151   -0.043155   -0.158351
    8.400000    2.857908    3.027283    2.182867   -0.157821   -0.042871   -0.010213
    8.500000    2.688919    3.055594    2.227322   -0.079730   -0.011015    0.070531
    8.600000    2.660040    3.187891    2.265296    0.044138    0.024340    0.109588
    8.700000    2.635325    3.092025    2.179636   -0.071648    0.100546    0.134734
    8.800000    2.800606    3.026379    2.192336   -0.119704    0.084626    0.096789
    8.900000    2.819398    3.014418    2.437070   -0.018753    0.051511    0.058017
    9.000000    2.839418    2.771799    2.605693   -0.001459   -0.001510    0.002460
    9.100000    2.841198    2.810627    2.801945    0.085532   -0.075666   -0.023453
    9.200000    2.870955    2.960461    2.569789    0.019463    0.004836    0.009202
    9.300000    2.806259    2.945642    2.682053    0.074562   -0.015852   -0.034334
    9.400000    2.742447    2.909815    2.794526    0.088629   -0.038642   -0.057273
    9.500000    2.789030    2.845722    2.933905    0.158824   -0.089455   -0.044320
    9.600000    2.896718    3.193990    3.194283    0.117224   -0.067536   -0.038880
    9.700000    2.735345    2.914997    2.924469    0.098868   -0.027503    0.029478
    9.800000    2.808111    2.911816    2.957990    0.079437    0.002756    0.008695
    9.900000    2.589395    2.800706    3.033408    0.032511   -0.036581    0.039344
   10.000000    2.748783    3.028614    3.125827    0.005972   -0.061980    0.029028
   10.100000    3.037321    2.961884    2.962939   -0.053190   -0.079946   -0.031180
   10.200000    2.927191    2.852052    2.844314   -0.014078   -0.107975    0.046779
   10.300000    2.749349    2.773375    2.911361   -0.099420   -0.050046    0.069934
   10.400000    2.602877    2.882536    2.759494   -0.032958   -0.081341    0.022380
   10.500000    2.541630    2.738387    2.848532   -0.089103   -0.047337    0.008168
   10.600000    2.623764    2.732121    2.929684   -0.034263   -0.024875    0.033022
   10.700000    2.590423    2.760760    2.861294    0.009287   -0.029417    0.053111
   10.800000    2.681577    2.846196    2.916383    0.018253    0.032900    0.046063
   10.900000    2.746244    2.844549    2.929325    0.008277    0.066820    0.067074
   11.000000    2.585130    2.861587    2.732857    0.078349    0.060435    0.105387
   11.100000    2.628962    2.661790    2.607360    0.030783    0.050056    0.145667
   11.200000    2.634160    2.645615    2.577103    0.005630   -0.004336    0.082543
   11.300000    2.550083    2.626768    2.546262    0.026022   -0.009969    0.051252
   11.400000    2.513899    2.573094    2.512471    0.093873   -0.024528    0.050570
   11.500000    2.507732    2.535486    2.375253    0.061291   -0.011028    0.047322
   11.600000    2.499585    2.645764    2.246764    0.025238   -0.063929    0.052757
   11.700000    2.388960    2.478631    2.155421    0.038729   -0.046302    0.077042
   11.800000    2.326892    2.335749    2.105834   -0.009726    0.027884   -0.002399
   11.900000    2.158057    2.154992    2.026136    0.010542    0.028594   -0.015075
   12.000000    2.087952    2.047137    2.054536   -0.032368    0.082914   -0.029835
   12.100000    2.034303    1.992273    2.099364   -0.070262    0.067604   -0.013957
   12.200000    2.005472    1.846089    2.107391    0.004567    0.068268   -0.016654
   12.500000    1.976244    1.889145    1.932082    0.074095    0.039303    0.031903
   13.000000    1.881528    1.706446    1.969880    0.035655   -0.026380    0.069260
   13.500000    1.602182    1.524981    1.559705    0.007033   -0.033096    0.056761
   14.000000    1.398962    1.346405    1.380689    0.010360   -0.033983    0.081435
   14.500000    1.215617    1.213428    1.422544    0.040307    0.010622    0.040641
   15.000000    1.178465    1.207421    1.244554    0.031660    0.017618    0.054253
   15.500000    1.148034    1.165893    1.300689    0.060339    0.001611    0.033740
   16.000000    1.263485    1.303549    1.422001    0.045444   -0.023802   -0.007519
   16.500000    1.120604    1.175976    1.264615    0.013739   -0.015784   -0.063284
   17.000000    1.146015    1.123518    1.216300   -0.005828   -0.003564   -0.049975
   17.500000    1.094749    1.080893    1.111469   -0.001535   -0.022561   -0.035700
   18.000000    1.071210    1.109565    1.110270    0.054754   -0.026942   -0.065479
   18.500000    1.087626    1.098195    1.113227   -0.030656    0.000158   -0.034662
   19.000000    1.211651    1.156448    1.170939   -0.012182    0.011026   -0.053777
   19.500000    1.078948    1.239034    1.212005   -0.049707    0.076517   -0.013368
   20.000000    1.418313    1.662451    1.614040   -0.043892    0.066044   -0.155999
   20.500000    1.890864    2.094771    1.784213   -0.035938    0.081320   -0.121864
   21.000000    1.996101    2.193111    1.999949   -0.047868    0.016877    0.042805
   21.500000    2.304028    2.273446    2.210869    0.007994   -0.044011    0.069545
   22.000000    2.309672    2.172261    2.483173   -0.018810    0.027116   -0.043136
```

Every transition under 30 eV was moved up by the 1.077 eV that brings the gap to HSE06's, with its dipole kept, and ε₁ was found again. That takes the mean static permittivity from 4.32 to 3.90, with principal values from 3.82 to 4.02.

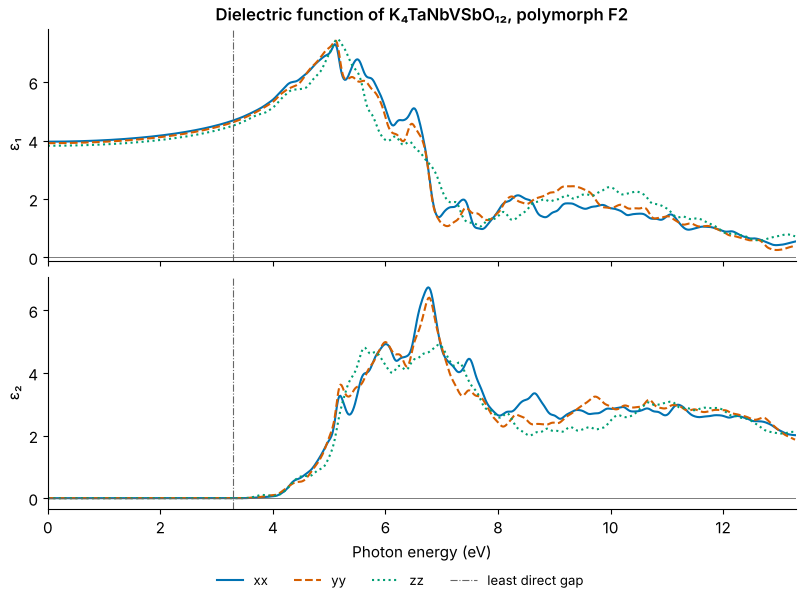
Ordering F2-26 (P1). The real (top) and imaginary (bottom) diagonal parts of the dielectric tensor from independent transitions in r²SCAN+rVV10, moved up by 1.08 eV to HSE06's gap, smoothed by 0.05 eV.

The table gives the tensor that results, in the axes above, each value as a mean over 0.02 eV. The complex index is n + ik = √ε, the absorption coefficient is α = 4πk/λ, and the reflectance face on is |(√ε − 1)/(√ε + 1)|². In the table n, k and α are those of the mean of the tensor's diagonal, and R is the mean over its three principal polarisations.

| Energy (eV) | ε₁ xx | ε₁ yy | ε₁ zz | ε₁ xy | ε₁ xz | ε₁ yz | ε₂ xx | ε₂ yy | ε₂ zz | ε₂ xy | ε₂ xz | ε₂ yz | n | k | α (1/µm) | R (%) |
| --- | --- | --- | --- | --- | --- | --- | --- | --- | --- | --- | --- | --- | --- | --- | --- | --- |
| 0.0 | 3.96 | 3.91 | 3.82 | -0.08 | 0.01 | -0.02 | 0.00 | 0.00 | 0.00 | 0.00 | 0.00 | 0.00 | 1.974 | 0.000 | 0.00 | 10.7 |
| 0.5 | 3.97 | 3.92 | 3.83 | -0.08 | 0.01 | -0.02 | 0.00 | 0.00 | 0.00 | 0.00 | 0.00 | 0.00 | 1.977 | 0.000 | 0.00 | 10.8 |
| 1.0 | 4.01 | 3.96 | 3.87 | -0.08 | 0.01 | -0.02 | 0.00 | 0.00 | 0.00 | 0.00 | 0.00 | 0.00 | 1.986 | 0.000 | 0.00 | 10.9 |
| 1.5 | 4.07 | 4.02 | 3.93 | -0.08 | 0.01 | -0.02 | 0.00 | 0.00 | 0.00 | 0.00 | 0.00 | 0.00 | 2.002 | 0.000 | 0.00 | 11.1 |
| 2.0 | 4.17 | 4.12 | 4.02 | -0.08 | 0.01 | -0.02 | 0.00 | 0.00 | 0.00 | 0.00 | 0.00 | 0.00 | 2.025 | 0.000 | 0.00 | 11.5 |
| 2.3 | 4.25 | 4.19 | 4.09 | -0.09 | 0.01 | -0.02 | 0.00 | 0.00 | 0.00 | 0.00 | 0.00 | 0.00 | 2.044 | 0.000 | 0.00 | 11.8 |
| 2.4 | 4.28 | 4.22 | 4.12 | -0.09 | 0.01 | -0.02 | 0.00 | 0.00 | 0.00 | 0.00 | 0.00 | 0.00 | 2.051 | 0.000 | 0.00 | 11.9 |
| 2.5 | 4.31 | 4.26 | 4.15 | -0.09 | 0.01 | -0.02 | 0.00 | 0.00 | 0.00 | 0.00 | 0.00 | 0.00 | 2.059 | 0.000 | 0.00 | 12.0 |
| 2.6 | 4.35 | 4.29 | 4.19 | -0.09 | 0.01 | -0.02 | 0.00 | 0.00 | 0.00 | 0.00 | 0.00 | 0.00 | 2.067 | 0.000 | 0.00 | 12.1 |
| 2.7 | 4.38 | 4.33 | 4.22 | -0.09 | 0.01 | -0.02 | 0.00 | 0.00 | 0.00 | 0.00 | 0.00 | 0.00 | 2.076 | 0.000 | 0.00 | 12.2 |
| 2.8 | 4.42 | 4.37 | 4.26 | -0.09 | 0.01 | -0.02 | 0.00 | 0.00 | 0.00 | 0.00 | 0.00 | 0.00 | 2.086 | 0.000 | 0.00 | 12.4 |
| 2.9 | 4.47 | 4.41 | 4.30 | -0.09 | 0.01 | -0.02 | 0.00 | 0.00 | 0.00 | 0.00 | 0.00 | 0.00 | 2.096 | 0.000 | 0.00 | 12.5 |
| 3.0 | 4.52 | 4.46 | 4.35 | -0.09 | 0.01 | -0.02 | 0.00 | 0.00 | 0.00 | 0.00 | 0.00 | 0.00 | 2.107 | 0.000 | 0.00 | 12.7 |
| 3.1 | 4.57 | 4.51 | 4.40 | -0.09 | 0.01 | -0.02 | 0.00 | 0.00 | 0.00 | 0.00 | 0.00 | 0.00 | 2.120 | 0.000 | 0.00 | 12.9 |
| 3.2 | 4.63 | 4.57 | 4.45 | -0.09 | 0.00 | -0.02 | 0.00 | 0.00 | 0.00 | 0.00 | 0.00 | 0.00 | 2.133 | 0.000 | 0.00 | 13.1 |
| 3.3 | 4.69 | 4.63 | 4.51 | -0.09 | 0.00 | -0.02 | 0.00 | 0.00 | 0.00 | 0.00 | 0.00 | 0.00 | 2.147 | 0.000 | 0.00 | 13.3 |
| 3.4 | 4.76 | 4.70 | 4.58 | -0.09 | 0.00 | -0.02 | 0.00 | 0.00 | 0.00 | 0.00 | 0.00 | 0.00 | 2.164 | 0.000 | 0.00 | 13.5 |
| 3.5 | 4.84 | 4.78 | 4.67 | -0.09 | 0.00 | -0.02 | 0.00 | 0.00 | 0.00 | 0.00 | 0.00 | 0.00 | 2.182 | 0.000 | 0.02 | 13.8 |
| 3.6 | 4.93 | 4.88 | 4.77 | -0.09 | 0.00 | -0.02 | 0.01 | 0.01 | 0.02 | 0.00 | 0.00 | 0.00 | 2.204 | 0.003 | 0.10 | 14.1 |
| 3.7 | 5.02 | 4.97 | 4.87 | -0.08 | -0.01 | -0.02 | 0.02 | 0.03 | 0.05 | 0.01 | 0.00 | 0.00 | 2.226 | 0.007 | 0.26 | 14.4 |
| 3.8 | 5.13 | 5.08 | 4.93 | -0.08 | -0.02 | -0.04 | 0.03 | 0.04 | 0.11 | 0.02 | 0.00 | 0.01 | 2.246 | 0.014 | 0.52 | 14.7 |
| 3.9 | 5.26 | 5.20 | 4.99 | -0.08 | -0.03 | -0.05 | 0.03 | 0.07 | 0.07 | 0.02 | 0.00 | -0.02 | 2.269 | 0.013 | 0.51 | 15.1 |
| 4.0 | 5.38 | 5.30 | 5.11 | -0.09 | -0.03 | -0.02 | 0.07 | 0.11 | 0.09 | 0.05 | -0.03 | -0.05 | 2.294 | 0.020 | 0.82 | 15.4 |
| 4.1 | 5.60 | 5.52 | 5.33 | -0.05 | -0.04 | -0.03 | 0.09 | 0.12 | 0.08 | 0.05 | -0.03 | -0.04 | 2.342 | 0.020 | 0.85 | 16.1 |
| 4.2 | 5.78 | 5.66 | 5.52 | -0.05 | -0.03 | -0.02 | 0.23 | 0.31 | 0.29 | 0.15 | -0.05 | -0.04 | 2.378 | 0.058 | 2.47 | 16.7 |
| 4.3 | 6.01 | 5.81 | 5.72 | -0.11 | -0.07 | -0.06 | 0.42 | 0.44 | 0.40 | 0.26 | -0.10 | -0.11 | 2.419 | 0.087 | 3.77 | 17.3 |
| 4.4 | 6.03 | 5.91 | 5.78 | -0.29 | 0.08 | 0.05 | 0.64 | 0.55 | 0.61 | 0.32 | -0.16 | -0.14 | 2.433 | 0.123 | 5.50 | 17.6 |
| 4.5 | 6.14 | 6.00 | 5.79 | -0.38 | 0.03 | 0.09 | 0.64 | 0.51 | 0.69 | 0.14 | -0.05 | -0.07 | 2.448 | 0.125 | 5.71 | 17.7 |
| 4.6 | 6.29 | 6.32 | 5.79 | -0.42 | 0.02 | 0.12 | 0.80 | 0.62 | 0.67 | 0.06 | -0.06 | -0.06 | 2.480 | 0.141 | 6.55 | 18.2 |
| 4.7 | 6.52 | 6.55 | 6.07 | -0.42 | 0.06 | 0.16 | 0.92 | 0.90 | 0.73 | -0.01 | -0.07 | -0.02 | 2.531 | 0.168 | 8.01 | 19.0 |
| 4.8 | 6.71 | 6.74 | 6.27 | -0.39 | 0.03 | 0.21 | 1.21 | 1.13 | 0.91 | -0.04 | -0.09 | 0.00 | 2.573 | 0.211 | 10.25 | 19.6 |
| 4.9 | 6.88 | 7.00 | 6.54 | -0.46 | 0.12 | 0.30 | 1.47 | 1.44 | 0.89 | -0.06 | -0.04 | 0.09 | 2.620 | 0.242 | 12.02 | 20.4 |
| 5.0 | 6.93 | 7.17 | 6.97 | -0.62 | -0.03 | 0.25 | 1.88 | 2.02 | 1.35 | -0.19 | -0.02 | 0.33 | 2.670 | 0.327 | 16.60 | 21.3 |
| 5.1 | 7.45 | 7.31 | 7.44 | -0.44 | 0.15 | 0.18 | 2.07 | 2.33 | 1.76 | -0.42 | -0.16 | 0.42 | 2.746 | 0.373 | 19.31 | 22.5 |
| 5.2 | 6.09 | 6.08 | 7.32 | -0.16 | 0.08 | 0.05 | 3.18 | 4.11 | 3.00 | -0.51 | -0.03 | 0.57 | 2.631 | 0.652 | 34.36 | 22.8 |
| 5.3 | 5.89 | 6.06 | 7.13 | -0.20 | 0.10 | -0.19 | 2.68 | 3.30 | 3.45 | -0.33 | -0.17 | 0.56 | 2.594 | 0.607 | 32.58 | 21.9 |
| 5.4 | 6.50 | 6.27 | 6.52 | -0.13 | 0.28 | -0.39 | 2.67 | 3.31 | 3.90 | -0.50 | -0.04 | 0.48 | 2.613 | 0.631 | 34.52 | 22.4 |
| 5.5 | 6.86 | 5.94 | 6.34 | -0.04 | 0.20 | -0.56 | 3.25 | 3.60 | 4.23 | -0.27 | 0.04 | 0.26 | 2.622 | 0.705 | 39.28 | 23.1 |
| 5.6 | 6.33 | 6.02 | 5.76 | -0.02 | 0.25 | -0.56 | 4.16 | 3.72 | 5.03 | -0.35 | 0.09 | 0.13 | 2.594 | 0.829 | 47.05 | 23.8 |
| 5.7 | 6.11 | 5.92 | 4.90 | -0.12 | 0.16 | -0.65 | 4.03 | 4.20 | 4.51 | -0.11 | 0.22 | -0.01 | 2.520 | 0.842 | 48.66 | 23.2 |
| 5.8 | 6.02 | 5.72 | 4.80 | -0.13 | 0.03 | -0.65 | 4.64 | 4.35 | 4.77 | -0.29 | 0.26 | -0.29 | 2.518 | 0.911 | 53.56 | 23.8 |
| 5.9 | 5.60 | 5.33 | 4.24 | -0.12 | -0.22 | -0.60 | 4.74 | 4.69 | 4.50 | -0.27 | 0.10 | -0.29 | 2.442 | 0.951 | 56.88 | 23.4 |
| 6.0 | 5.09 | 4.79 | 4.00 | -0.12 | 0.14 | -0.33 | 5.04 | 5.15 | 4.21 | -0.02 | -0.13 | -0.56 | 2.376 | 1.010 | 61.43 | 23.4 |
| 6.1 | 4.47 | 4.25 | 4.03 | -0.28 | 0.16 | -0.12 | 4.91 | 4.76 | 3.89 | -0.43 | 0.03 | -0.46 | 2.286 | 0.989 | 61.13 | 22.3 |
| 6.2 | 4.72 | 4.30 | 4.28 | -0.29 | 0.27 | -0.26 | 4.24 | 4.58 | 4.31 | -0.23 | 0.14 | -0.42 | 2.310 | 0.948 | 59.55 | 22.0 |
| 6.3 | 4.56 | 3.79 | 3.77 | -0.08 | 0.11 | 0.05 | 4.40 | 4.50 | 4.08 | -0.53 | 0.24 | -0.50 | 2.232 | 0.970 | 61.94 | 21.6 |
| 6.4 | 4.62 | 4.31 | 3.99 | -0.22 | -0.14 | 0.24 | 4.46 | 3.99 | 4.05 | -0.45 | 0.31 | -0.48 | 2.269 | 0.918 | 59.52 | 21.3 |
| 6.5 | 5.30 | 4.52 | 3.76 | 0.03 | -0.17 | 0.24 | 4.90 | 5.07 | 4.62 | -0.65 | 0.12 | -0.24 | 2.364 | 1.029 | 67.79 | 23.6 |
| 6.6 | 4.71 | 4.27 | 3.70 | 0.45 | -0.06 | 0.31 | 5.94 | 5.29 | 4.42 | -0.39 | 0.09 | -0.23 | 2.338 | 1.115 | 74.58 | 24.5 |
| 6.7 | 3.88 | 3.87 | 3.34 | 0.11 | -0.09 | 0.18 | 6.59 | 6.09 | 4.63 | -0.30 | 0.03 | 0.06 | 2.297 | 1.256 | 85.31 | 26.0 |
| 6.8 | 2.37 | 2.29 | 3.21 | 0.31 | -0.05 | 0.13 | 6.83 | 6.66 | 4.66 | -0.33 | 0.03 | -0.03 | 2.147 | 1.409 | 97.10 | 27.7 |
| 6.9 | 1.38 | 1.50 | 2.92 | 0.12 | -0.05 | 0.04 | 5.66 | 5.36 | 4.80 | -0.06 | -0.05 | 0.02 | 1.942 | 1.358 | 94.94 | 26.3 |
| 7.0 | 1.42 | 1.09 | 2.26 | 0.16 | 0.03 | 0.07 | 4.60 | 4.75 | 5.01 | -0.26 | 0.04 | 0.02 | 1.822 | 1.314 | 93.20 | 24.9 |
| 7.1 | 1.66 | 0.97 | 1.94 | 0.27 | 0.08 | -0.01 | 4.40 | 4.20 | 4.55 | -0.27 | 0.09 | 0.03 | 1.756 | 1.249 | 89.88 | 23.4 |
| 7.2 | 1.66 | 1.19 | 1.82 | 0.34 | -0.03 | 0.03 | 4.30 | 3.72 | 4.17 | -0.26 | 0.11 | -0.06 | 1.719 | 1.181 | 86.22 | 21.8 |
| 7.3 | 1.91 | 1.27 | 1.94 | 0.29 | -0.05 | -0.02 | 3.89 | 3.30 | 4.59 | -0.05 | -0.02 | -0.01 | 1.730 | 1.135 | 83.96 | 20.9 |
| 7.4 | 2.05 | 1.81 | 1.30 | 0.24 | -0.12 | 0.08 | 4.15 | 3.21 | 4.13 | 0.06 | -0.01 | 0.00 | 1.720 | 1.113 | 83.50 | 20.4 |
| 7.5 | 1.45 | 1.50 | 1.18 | 0.22 | 0.02 | -0.11 | 4.59 | 3.46 | 3.69 | 0.10 | -0.06 | 0.00 | 1.661 | 1.177 | 89.49 | 21.5 |
| 7.6 | 0.92 | 1.52 | 1.22 | 0.01 | 0.09 | -0.02 | 3.78 | 3.19 | 3.51 | 0.18 | -0.01 | -0.09 | 1.569 | 1.114 | 85.82 | 20.0 |
| 7.7 | 0.89 | 1.37 | 1.02 | -0.03 | -0.01 | -0.02 | 3.56 | 3.28 | 3.11 | 0.01 | 0.08 | -0.13 | 1.514 | 1.096 | 85.51 | 19.5 |
| 7.8 | 1.07 | 1.27 | 1.35 | -0.06 | 0.10 | 0.09 | 2.96 | 2.92 | 2.80 | -0.05 | -0.03 | -0.09 | 1.479 | 0.979 | 77.40 | 16.8 |
| 7.9 | 1.32 | 1.31 | 1.27 | -0.04 | 0.06 | -0.01 | 2.75 | 2.51 | 2.71 | -0.06 | 0.04 | -0.03 | 1.459 | 0.911 | 72.96 | 15.1 |
| 8.0 | 1.57 | 1.50 | 1.41 | -0.09 | 0.07 | -0.02 | 2.57 | 2.48 | 2.57 | -0.09 | 0.12 | -0.06 | 1.489 | 0.853 | 69.13 | 14.0 |
| 8.1 | 1.85 | 1.82 | 1.67 | -0.01 | 0.10 | -0.04 | 2.74 | 2.22 | 2.62 | -0.10 | 0.22 | -0.09 | 1.561 | 0.809 | 66.42 | 13.4 |
| 8.2 | 1.84 | 2.01 | 1.24 | -0.06 | -0.16 | 0.05 | 2.65 | 2.38 | 2.65 | 0.02 | 0.18 | -0.13 | 1.544 | 0.830 | 68.95 | 14.0 |
| 8.3 | 2.16 | 2.06 | 1.22 | -0.22 | -0.12 | 0.06 | 2.87 | 2.82 | 2.31 | -0.14 | 0.10 | -0.09 | 1.587 | 0.840 | 70.65 | 14.4 |
| 8.4 | 2.10 | 1.89 | 1.39 | -0.03 | -0.15 | 0.14 | 3.11 | 2.59 | 2.26 | -0.33 | 0.08 | 0.00 | 1.581 | 0.839 | 71.46 | 14.1 |
| 8.5 | 1.97 | 1.78 | 1.50 | -0.06 | -0.22 | 0.06 | 3.16 | 2.53 | 2.04 | -0.13 | -0.03 | 0.04 | 1.561 | 0.825 | 71.11 | 13.7 |
| 8.6 | 1.99 | 1.93 | 1.89 | -0.05 | -0.14 | 0.04 | 3.33 | 2.30 | 1.98 | -0.20 | -0.07 | 0.09 | 1.600 | 0.792 | 69.02 | 13.2 |
| 8.7 | 1.44 | 2.07 | 1.93 | -0.12 | 0.00 | -0.06 | 3.25 | 2.44 | 2.23 | -0.32 | -0.07 | -0.06 | 1.583 | 0.833 | 73.49 | 14.1 |
| 8.8 | 1.44 | 2.09 | 2.06 | 0.11 | -0.04 | 0.04 | 3.06 | 2.40 | 2.10 | -0.45 | 0.01 | -0.08 | 1.581 | 0.796 | 71.03 | 13.5 |
| 8.9 | 1.46 | 2.31 | 1.93 | 0.21 | 0.00 | -0.11 | 2.68 | 2.31 | 2.24 | -0.42 | 0.05 | -0.01 | 1.577 | 0.765 | 68.98 | 13.0 |
| 9.0 | 1.66 | 2.25 | 2.08 | 0.37 | -0.14 | 0.01 | 2.76 | 2.49 | 2.24 | -0.30 | -0.03 | -0.18 | 1.611 | 0.774 | 70.64 | 13.4 |
| 9.1 | 1.67 | 2.36 | 1.96 | 0.24 | -0.13 | 0.08 | 2.44 | 2.32 | 2.11 | -0.03 | -0.08 | -0.08 | 1.587 | 0.722 | 66.60 | 12.2 |
| 9.2 | 1.86 | 2.42 | 2.15 | 0.19 | -0.05 | 0.02 | 2.66 | 2.55 | 2.13 | -0.09 | -0.16 | -0.03 | 1.643 | 0.745 | 69.46 | 12.9 |
| 9.3 | 1.89 | 2.44 | 2.03 | 0.10 | 0.00 | 0.05 | 2.70 | 2.66 | 2.31 | -0.08 | -0.21 | -0.04 | 1.649 | 0.775 | 73.05 | 13.5 |
| 9.4 | 1.77 | 2.39 | 2.04 | 0.19 | 0.17 | 0.06 | 2.85 | 2.88 | 2.16 | -0.10 | -0.16 | -0.07 | 1.644 | 0.800 | 76.18 | 13.9 |
| 9.5 | 1.67 | 2.31 | 2.17 | 0.21 | 0.18 | 0.09 | 2.82 | 2.99 | 2.21 | -0.18 | 0.01 | -0.01 | 1.647 | 0.812 | 78.18 | 14.2 |
| 9.6 | 1.66 | 2.26 | 2.18 | 0.29 | 0.13 | 0.08 | 2.68 | 3.09 | 2.25 | -0.02 | 0.08 | 0.00 | 1.642 | 0.814 | 79.21 | 14.2 |
| 9.7 | 1.77 | 2.13 | 2.05 | 0.14 | 0.08 | 0.07 | 2.69 | 3.22 | 2.14 | 0.01 | 0.10 | -0.02 | 1.631 | 0.822 | 80.85 | 14.1 |
| 9.8 | 1.82 | 1.87 | 2.29 | 0.13 | 0.05 | 0.11 | 2.68 | 3.16 | 2.24 | -0.08 | 0.15 | 0.18 | 1.634 | 0.824 | 81.82 | 14.2 |
| 9.9 | 1.84 | 1.69 | 2.37 | 0.19 | -0.05 | -0.06 | 2.77 | 2.94 | 2.25 | -0.11 | 0.10 | 0.05 | 1.623 | 0.818 | 82.10 | 14.2 |
| 10.0 | 1.66 | 1.62 | 2.41 | 0.25 | -0.07 | -0.06 | 2.83 | 2.94 | 2.47 | -0.02 | 0.05 | 0.03 | 1.618 | 0.849 | 86.02 | 14.9 |
| 10.1 | 1.68 | 1.78 | 2.31 | 0.24 | -0.06 | -0.09 | 2.89 | 2.83 | 2.67 | 0.01 | 0.00 | -0.03 | 1.631 | 0.857 | 87.76 | 15.0 |
| 10.2 | 1.65 | 1.89 | 2.08 | 0.13 | -0.05 | 0.01 | 2.96 | 2.95 | 2.59 | 0.04 | -0.04 | -0.07 | 1.623 | 0.872 | 90.20 | 15.1 |
| 10.3 | 1.39 | 1.65 | 2.16 | 0.18 | -0.04 | 0.00 | 2.84 | 2.98 | 2.63 | 0.02 | 0.01 | 0.00 | 1.588 | 0.887 | 92.63 | 15.3 |
| 10.4 | 1.47 | 1.63 | 2.21 | 0.16 | -0.01 | -0.03 | 2.77 | 2.91 | 2.66 | 0.06 | -0.04 | -0.01 | 1.591 | 0.873 | 92.05 | 15.0 |
| 10.5 | 1.52 | 1.67 | 2.27 | 0.13 | -0.01 | -0.05 | 2.76 | 3.00 | 2.84 | 0.03 | -0.05 | -0.06 | 1.615 | 0.887 | 94.41 | 15.4 |
| 10.6 | 1.52 | 1.81 | 2.14 | 0.11 | 0.05 | -0.01 | 2.84 | 2.98 | 2.95 | 0.18 | -0.04 | -0.08 | 1.624 | 0.901 | 96.78 | 15.7 |
| 10.7 | 1.31 | 1.50 | 1.82 | -0.01 | 0.04 | 0.06 | 2.87 | 3.21 | 3.06 | 0.05 | -0.03 | -0.05 | 1.575 | 0.967 | 104.92 | 16.8 |
| 10.8 | 1.37 | 1.34 | 1.87 | 0.00 | 0.04 | 0.03 | 2.76 | 2.89 | 2.94 | 0.06 | 0.03 | -0.02 | 1.544 | 0.927 | 101.53 | 15.9 |
| 10.9 | 1.21 | 1.35 | 1.80 | -0.01 | 0.04 | 0.00 | 2.72 | 2.89 | 2.98 | 0.06 | 0.01 | -0.01 | 1.527 | 0.938 | 103.58 | 16.0 |
| 11.0 | 1.42 | 1.44 | 1.68 | 0.00 | 0.04 | -0.01 | 2.64 | 2.86 | 3.05 | 0.01 | 0.06 | -0.04 | 1.539 | 0.926 | 103.19 | 15.7 |
| 11.1 | 1.50 | 1.32 | 1.49 | -0.02 | 0.00 | -0.01 | 2.92 | 3.01 | 3.14 | -0.03 | 0.03 | -0.06 | 1.547 | 0.978 | 109.99 | 16.9 |
| 11.2 | 1.21 | 1.23 | 1.33 | 0.05 | 0.07 | 0.01 | 3.05 | 2.96 | 2.93 | -0.06 | -0.01 | -0.08 | 1.498 | 0.994 | 112.87 | 17.1 |
| 11.3 | 1.01 | 1.09 | 1.44 | 0.00 | 0.05 | 0.07 | 2.95 | 2.84 | 2.89 | -0.03 | 0.05 | -0.10 | 1.468 | 0.986 | 112.92 | 16.9 |
| 11.4 | 0.94 | 1.18 | 1.29 | 0.09 | 0.01 | 0.05 | 2.72 | 2.77 | 2.85 | -0.08 | 0.06 | -0.05 | 1.439 | 0.966 | 111.61 | 16.4 |
| 11.5 | 1.01 | 1.09 | 1.35 | 0.07 | 0.01 | 0.09 | 2.61 | 2.87 | 2.78 | -0.04 | 0.01 | -0.07 | 1.438 | 0.957 | 111.59 | 16.2 |
| 11.6 | 1.08 | 1.08 | 1.31 | 0.13 | 0.04 | 0.09 | 2.56 | 2.76 | 2.86 | -0.07 | 0.02 | -0.04 | 1.435 | 0.950 | 111.66 | 16.0 |
| 11.7 | 1.04 | 1.09 | 1.19 | 0.17 | 0.04 | 0.08 | 2.61 | 2.74 | 2.90 | -0.01 | 0.03 | -0.03 | 1.427 | 0.964 | 114.28 | 16.3 |
| 11.8 | 1.05 | 1.06 | 1.14 | 0.15 | 0.04 | 0.12 | 2.66 | 2.82 | 2.87 | 0.01 | 0.04 | -0.02 | 1.426 | 0.975 | 116.61 | 16.6 |
| 11.9 | 0.95 | 0.94 | 1.00 | 0.11 | 0.05 | 0.08 | 2.66 | 2.85 | 2.86 | 0.01 | 0.06 | 0.03 | 1.400 | 0.997 | 120.25 | 17.1 |
| 12.0 | 0.87 | 0.89 | 0.84 | 0.15 | 0.05 | 0.07 | 2.62 | 2.79 | 2.82 | 0.07 | 0.05 | 0.05 | 1.367 | 1.003 | 121.95 | 17.3 |
| 12.1 | 0.86 | 0.72 | 0.76 | 0.06 | 0.04 | 0.02 | 2.55 | 2.75 | 2.71 | 0.08 | 0.11 | 0.06 | 1.335 | 1.001 | 122.74 | 17.3 |
| 12.2 | 0.87 | 0.76 | 0.85 | 0.06 | -0.01 | -0.01 | 2.66 | 2.72 | 2.63 | 0.00 | 0.16 | 0.05 | 1.346 | 0.993 | 122.79 | 17.0 |
| 12.3 | 0.77 | 0.68 | 0.76 | 0.09 | -0.06 | -0.01 | 2.65 | 2.66 | 2.57 | 0.03 | 0.07 | 0.00 | 1.316 | 0.998 | 124.45 | 17.3 |
| 12.4 | 0.71 | 0.63 | 0.73 | 0.11 | -0.04 | 0.01 | 2.54 | 2.61 | 2.52 | 0.04 | 0.05 | -0.01 | 1.291 | 0.990 | 124.36 | 17.1 |
| 12.5 | 0.60 | 0.54 | 0.61 | 0.02 | -0.04 | 0.02 | 2.42 | 2.52 | 2.44 | 0.06 | 0.05 | -0.01 | 1.248 | 0.987 | 125.04 | 17.2 |
| 12.6 | 0.61 | 0.58 | 0.59 | 0.02 | -0.04 | -0.02 | 2.45 | 2.48 | 2.33 | 0.04 | 0.03 | -0.04 | 1.241 | 0.974 | 124.41 | 16.9 |
| 12.7 | 0.57 | 0.51 | 0.56 | 0.05 | -0.01 | 0.05 | 2.44 | 2.57 | 2.19 | 0.03 | 0.07 | -0.05 | 1.226 | 0.977 | 125.80 | 17.0 |
| 12.8 | 0.48 | 0.30 | 0.65 | 0.00 | -0.09 | 0.10 | 2.38 | 2.43 | 2.12 | 0.04 | 0.05 | -0.03 | 1.191 | 0.970 | 125.87 | 17.1 |
| 12.9 | 0.40 | 0.26 | 0.70 | 0.04 | -0.07 | 0.07 | 2.28 | 2.35 | 2.10 | 0.01 | -0.01 | 0.00 | 1.170 | 0.958 | 125.24 | 16.9 |
| 13.0 | 0.44 | 0.28 | 0.76 | 0.02 | -0.04 | 0.08 | 2.16 | 2.15 | 2.05 | 0.00 | -0.03 | 0.04 | 1.156 | 0.917 | 120.87 | 15.9 |
| 13.1 | 0.46 | 0.29 | 0.80 | 0.03 | 0.00 | 0.04 | 2.06 | 1.99 | 2.04 | -0.03 | -0.02 | 0.07 | 1.143 | 0.889 | 118.06 | 15.2 |
| 13.2 | 0.51 | 0.34 | 0.79 | 0.09 | 0.00 | 0.03 | 2.04 | 1.97 | 2.13 | -0.05 | -0.01 | 0.07 | 1.154 | 0.887 | 118.63 | 15.1 |
| 13.5 | 0.56 | 0.56 | 0.70 | 0.09 | 0.03 | -0.01 | 1.98 | 1.84 | 1.97 | 0.09 | 0.02 | 0.02 | 1.147 | 0.843 | 115.33 | 13.8 |
| 14.0 | 0.42 | 0.39 | 0.55 | 0.03 | 0.01 | -0.02 | 1.89 | 1.83 | 1.90 | 0.03 | 0.06 | -0.02 | 1.090 | 0.859 | 121.89 | 14.6 |
| 14.5 | 0.43 | 0.37 | 0.49 | 0.02 | 0.02 | -0.06 | 1.62 | 1.60 | 1.59 | 0.04 | 0.00 | 0.01 | 1.022 | 0.786 | 115.44 | 13.2 |
| 15.0 | 0.43 | 0.46 | 0.58 | 0.01 | -0.03 | 0.00 | 1.44 | 1.41 | 1.50 | -0.02 | 0.10 | -0.01 | 1.005 | 0.721 | 109.66 | 11.5 |
| 15.5 | 0.55 | 0.54 | 0.74 | 0.04 | -0.02 | 0.02 | 1.19 | 1.18 | 1.39 | 0.02 | 0.03 | 0.00 | 1.001 | 0.627 | 98.53 | 9.0 |
| 16.0 | 0.71 | 0.81 | 0.69 | 0.04 | -0.07 | 0.01 | 1.12 | 1.13 | 1.29 | -0.04 | 0.06 | -0.01 | 1.031 | 0.573 | 92.87 | 7.4 |
| 16.5 | 0.77 | 0.87 | 0.95 | 0.02 | -0.09 | -0.01 | 1.17 | 1.15 | 1.26 | 0.06 | 0.04 | 0.00 | 1.080 | 0.552 | 92.35 | 6.8 |
| 17.0 | 0.83 | 0.88 | 0.91 | 0.00 | -0.09 | 0.00 | 1.29 | 1.30 | 1.36 | 0.03 | -0.01 | -0.01 | 1.107 | 0.594 | 102.37 | 7.6 |
| 17.5 | 0.85 | 0.89 | 0.82 | -0.01 | -0.12 | 0.00 | 1.11 | 1.15 | 1.21 | 0.02 | -0.03 | 0.02 | 1.070 | 0.541 | 96.01 | 6.6 |
| 18.0 | 0.85 | 0.90 | 0.88 | 0.03 | -0.03 | 0.03 | 1.16 | 1.13 | 1.22 | -0.02 | -0.09 | -0.02 | 1.080 | 0.541 | 98.77 | 6.5 |
| 18.5 | 0.97 | 1.01 | 0.87 | 0.00 | -0.05 | 0.01 | 1.12 | 1.09 | 1.22 | 0.01 | -0.04 | 0.02 | 1.104 | 0.518 | 97.15 | 6.0 |
| 19.0 | 1.02 | 1.06 | 0.95 | 0.01 | -0.03 | 0.01 | 1.10 | 1.15 | 1.10 | 0.05 | -0.07 | -0.03 | 1.121 | 0.497 | 95.63 | 5.5 |
| 19.5 | 1.03 | 1.14 | 1.07 | -0.01 | -0.01 | 0.03 | 1.15 | 1.13 | 1.10 | -0.02 | -0.02 | -0.03 | 1.149 | 0.491 | 97.02 | 5.4 |
| 20.0 | 1.20 | 1.24 | 1.15 | -0.05 | -0.02 | 0.06 | 1.34 | 1.17 | 1.18 | 0.01 | -0.03 | 0.05 | 1.208 | 0.509 | 103.27 | 5.9 |
| 20.5 | 1.28 | 1.43 | 1.30 | -0.03 | -0.02 | 0.06 | 1.06 | 1.17 | 1.28 | -0.03 | 0.00 | 0.02 | 1.248 | 0.468 | 97.19 | 5.3 |
| 21.0 | 1.43 | 1.62 | 1.42 | 0.01 | -0.02 | 0.01 | 1.42 | 1.60 | 1.52 | -0.04 | -0.08 | 0.07 | 1.343 | 0.564 | 120.06 | 7.5 |
| 21.5 | 1.45 | 1.45 | 1.35 | 0.07 | 0.07 | 0.01 | 1.82 | 2.00 | 1.80 | -0.13 | -0.17 | 0.10 | 1.372 | 0.682 | 148.65 | 9.9 |
| 22.0 | 1.39 | 1.20 | 1.34 | 0.01 | 0.16 | -0.05 | 1.92 | 2.13 | 1.90 | -0.01 | 0.02 | -0.01 | 1.358 | 0.730 | 162.88 | 10.9 |
| 22.5 | 1.06 | 0.85 | 0.97 | -0.05 | 0.11 | -0.02 | 2.29 | 2.29 | 2.22 | 0.04 | -0.01 | -0.02 | 1.308 | 0.867 | 197.64 | 14.0 |
| 23.0 | 0.53 | 0.36 | 0.44 | -0.08 | 0.03 | -0.03 | 2.28 | 2.26 | 2.66 | 0.02 | -0.01 | -0.04 | 1.202 | 0.999 | 232.94 | 17.8 |
| 23.5 | 0.60 | 0.54 | 0.50 | 0.02 | 0.09 | 0.04 | 2.81 | 2.51 | 2.56 | -0.14 | -0.02 | -0.05 | 1.271 | 1.033 | 246.03 | 18.3 |

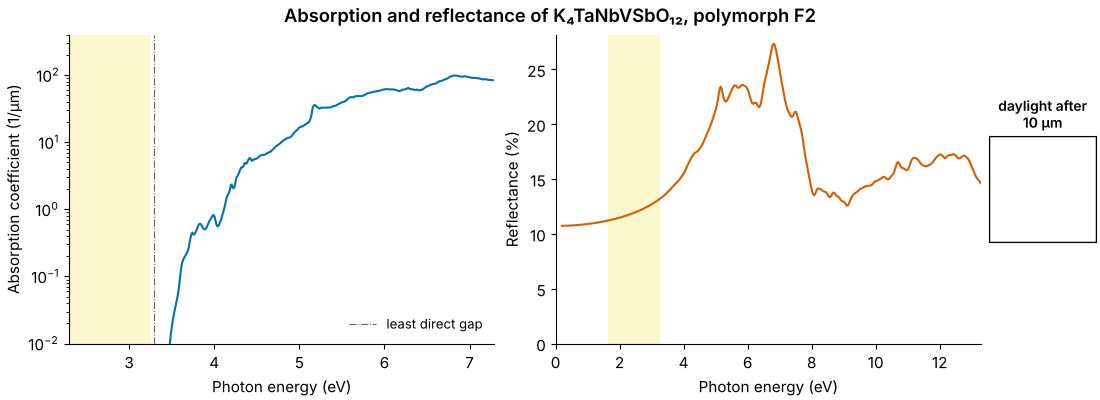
Ordering F2-26 (P1). The absorption coefficient of the mean permittivity (left), and the reflectance face on as a mean over polarisations, smoothed by 0.05 eV (middle), moved up by 1.08 eV to HSE06's gap. Yellow marks the visible range. The square is the colour of daylight after 10 µm of the crystal, with no loss to reflection.

Daylight that has passed 10 µm of the crystal has the CIELAB coordinates L* 100, a* 0, b* 0, which is colourless. With no shift it has L* 97, a* -20, b* 98, which is yellow. Daylight and the eye are the CIE's standards, D65 and the observer of 1931. Excitons, which are left out, absorb below the gap, and so could colour it.

These are the most prominent peaks of the mean ε₂ between bands below 13 eV, after smoothing by 0.1 eV. The shares are those of the transitions within 0.25 eV of each, by the shells on which they start and end.

| Energy (eV) | ε₂ | Largest shares |
| --- | --- | --- |
| 6.76 | 5.71 | O p → Ta d 25%, O p → V d 20% and O p → O p 19% |
| 10.68 | 2.96 | O p → O p 13%, O p → K d 13% and O p → Nb d 13% |

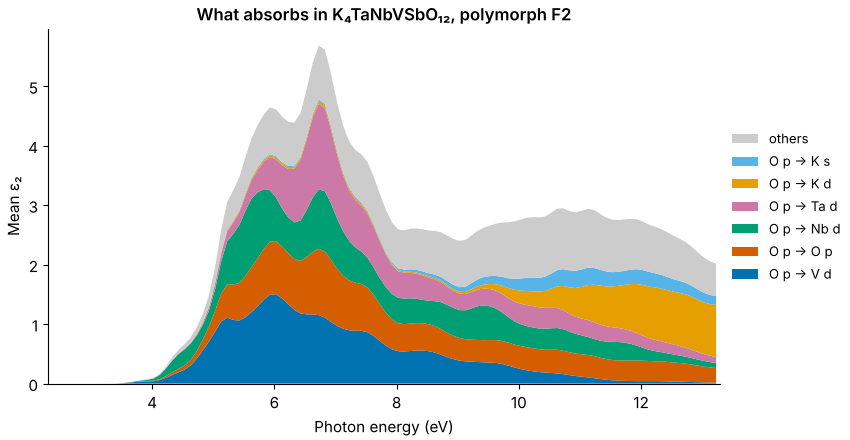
Ordering F2-26 (P1). The mean ε₂, moved up by 1.08 eV to HSE06's gap, smoothed by 0.1 eV and split by the shells on which its transitions start and end. The shares are those at the coarser mesh's points, by the states' weights in the atoms' spheres.

#### Energy loss and films

A fast electron loses energy in proportion to −Im(1/ε), which peaks at a plasmon, where ε₁ passes through zero. A peak at which ε₁ stays far from zero comes from transitions between bands, and the main plasmon can lie above the range shown. Local fields, which are left out, move such peaks, and transitions above 30 eV count here only by their static part.

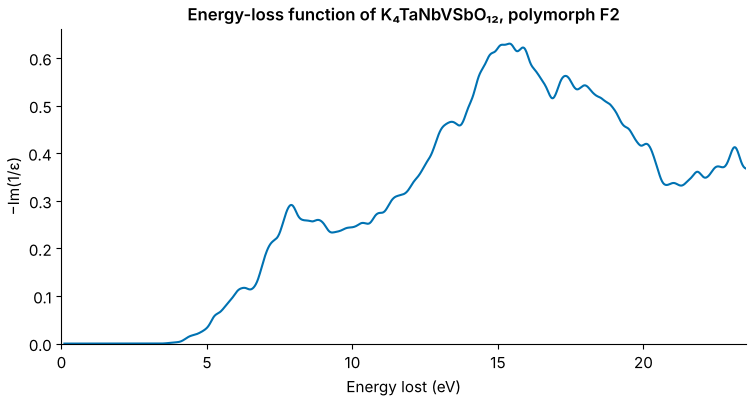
Ordering F2-26 (P1). The loss function of the mean permittivity, as fast electrons would see it at small angles, moved up by 1.08 eV to HSE06's gap, smoothed by 0.1 eV.

| Peak (eV) | −Im(1/ε) | ε₁ there | ε₂ there |
| --- | --- | --- | --- |
| 15.40 | 0.63 | 0.60 | 1.33 |

A free-standing film of thickness d passes the share |(1 − r²) e^(iδ) / (1 − r² e^(2iδ))|² of the light, with r = (√ε − 1)/(√ε + 1) and δ = 2π √ε d/λ. The table gives it in %, for the mean permittivity.

| Wavelength (nm) | 50 nm | 200 nm | 1000 nm |
| --- | --- | --- | --- |
| 193 | 3.5 | 0.0 | 0.0 |
| 248 | 31.7 | 2.3 | 0.0 |
| 355 | 60.6 | 57.7 | 67.9 |
| 405 | 59.9 | 95.2 | 60.5 |
| 486 | 63.0 | 70.9 | 61.6 |
| 589 | 68.4 | 66.2 | 94.4 |
| 656 | 71.8 | 79.6 | 88.6 |
| 1064 | 85.5 | 78.1 | 77.4 |
| 1550 | 92.3 | 64.7 | 65.4 |
| 2500 | 96.8 | 72.5 | 66.4 |

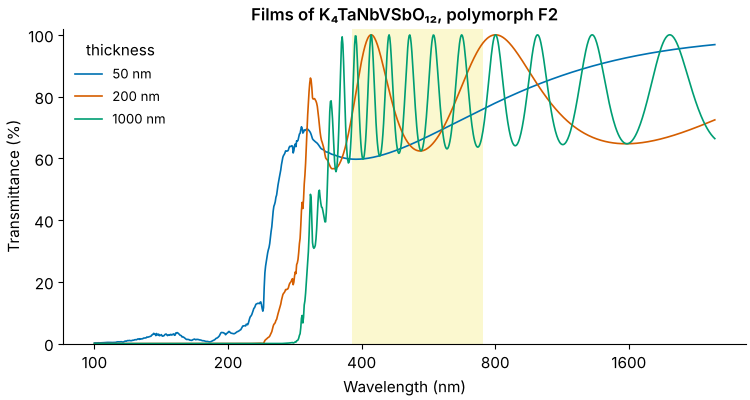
Ordering F2-26 (P1). The transmittance of free-standing films of fine grains, with their interference fringes, moved up by 1.08 eV to HSE06's gap. Yellow marks the visible range.

#### Refractive index

Under the gap the principal indices are the roots of the tensor's eigenvalues, and the birefringence is the greatest less the least. The lattice's part, which lowers the index in the infrared, is left out.

| Wavelength (nm) | Least | Middle | Greatest | Mean | Birefringence |
| --- | --- | --- | --- | --- | --- |
| 405 | 2.091 | 2.104 | 2.149 | 2.115 | 0.057 |
| 486 | 2.041 | 2.052 | 2.096 | 2.063 | 0.055 |
| 589 | 2.010 | 2.020 | 2.064 | 2.031 | 0.054 |
| 656 | 1.998 | 2.008 | 2.051 | 2.019 | 0.053 |
| 1064 | 1.970 | 1.980 | 2.021 | 1.990 | 0.051 |
| 1550 | 1.962 | 1.971 | 2.012 | 1.982 | 0.051 |
| 2500 | 1.957 | 1.967 | 2.007 | 1.977 | 0.050 |
| 5000 | 1.955 | 1.964 | 2.005 | 1.975 | 0.050 |

The Abbe number is (n₅₈₉ − 1)/(n₄₈₆ − n₆₅₆) = 1.0313/0.04388 = 24. Infrared phonons and excitons, which are missing, would both lower it.

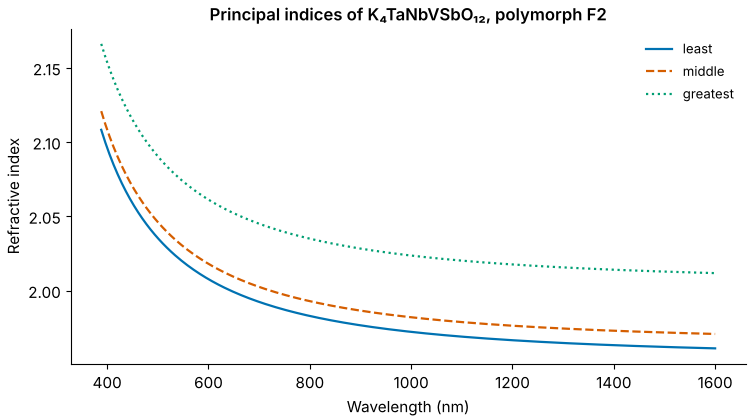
Ordering F2-26 (P1). The three principal refractive indices where the crystal doesn't absorb by direct transitions, moved up by 1.08 eV to HSE06's gap. The lattice's part is left out.

Up to 2.47 eV the mean permittivity fits Sellmeier's form n² = 2.1802 + 1.7175 λ²/(λ² − 0.04080), with λ in µm, and misses by 5.7e-05 as a root mean square. From it come the group index, n − λ dn/dλ, and the dispersion of the group velocity, λ³/(2πc²) d²n/dλ². The lattice's part, which turns the dispersion negative in the infrared, is left out.

| Wavelength (nm) | Index | Group index | Dispersion (fs²/mm) |
| --- | --- | --- | --- |
| 589 | 2.031 | 2.159 | 462 |
| 656 | 2.019 | 2.118 | 385 |
| 1064 | 1.990 | 2.024 | 198 |
| 1550 | 1.982 | 1.997 | 128 |
| 2500 | 1.977 | 1.983 | 77 |

#### Excitons

The band structure's run gave the edges' curvatures along x, y and z, as inverse masses in units of the free electron's: 0.903, 0.892, 0.000 for holes and 0.378, 0.357, 0.052 for electrons. Their means are 0.598 and 0.262, so the reduced mass is μ = 1/(0.598 + 0.262) = 1.162. With the electronic permittivity ε = 3.90, the hydrogen model binds an exciton by 13.606 eV × μ/ε² = 1041 meV, at a radius of 0.529 Å × ε/μ = 1.8 Å. That radius is under 8 Å, the least at which the model is trusted here, so the number only says that the exciton is tightly bound.

#### As a solar absorber

A film of thickness d with a mirror behind it absorbs the share 1 − exp(−2αd) of each energy in the standard spectrum AM1.5G (ASTM G173, 1000 W/m²), which gives its short-circuit current J. Its dark current is taken as the emission of a perfect absorber with its gap of 3.2930 eV, without spin–orbit coupling, at 300 K: J₀ = 2πq (kT)³ (x² + 2x + 2) exp(−x)/(h³c²) = 2.16e-49 mA/cm², with q the electron's charge and x the gap over kT. So a weak edge lowers the current, and isn't allowed to raise the open-circuit voltage, V = kT ln(J/J₀ + 1)/q. The efficiency is the greatest power on the diode's curve, J × V × the fill factor, over the sunlight's. All the sunlight above the gap would give 0.8 mA/cm² and 2.3%, which is Shockley and Queisser's limit. Defects, reflection and transport are left out.

| Thickness (nm) | J (mA/cm²) | Share of the light above the gap (%) | V (V) | Fill factor | Efficiency (%) |
| --- | --- | --- | --- | --- | --- |
| 50 | 0.01 | 1 | 2.782 | 0.948 | 0.0 |
| 100 | 0.02 | 3 | 2.799 | 0.948 | 0.1 |
| 200 | 0.04 | 5 | 2.816 | 0.948 | 0.1 |
| 500 | 0.10 | 12 | 2.837 | 0.948 | 0.3 |
| 1000 | 0.16 | 19 | 2.850 | 0.949 | 0.4 |
| 2000 | 0.24 | 29 | 2.860 | 0.949 | 0.7 |
| 5000 | 0.34 | 40 | 2.869 | 0.949 | 0.9 |

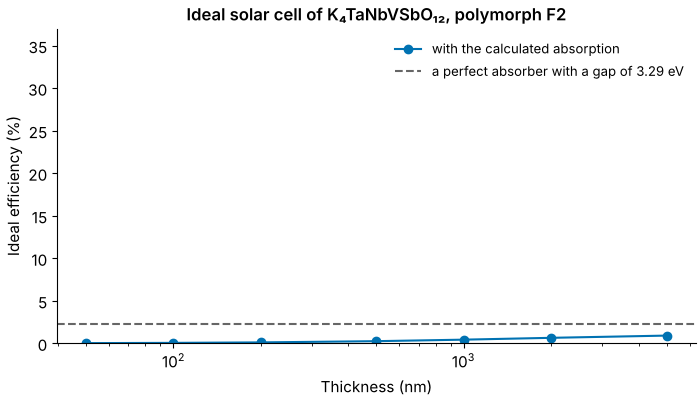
Ordering F2-26 (P1). An ideal solar cell's efficiency against the film's thickness, with two passes of the light and a perfect absorber's dark current.

#### Error bars

Each value was found again from the coarser mesh's spectrum, and with the gap raised by its own error bar. Its error bar is the root of the sum of the two changes' squares. That covers the sampling of the Brillouin zone alone. The last column has each value with r²SCAN+rVV10's own gap, and so shows how much it hangs on the functional. Neither covers excitons, local fields or the lattice's motion.

|  | Finer mesh | Coarser mesh | Gap raised by its error bar | ± | With no shift |
| --- | --- | --- | --- | --- | --- |
| Mean electronic permittivity after the shift | 3.898 | 3.945 | 3.897 | 0.048 | 4.320 |
| Least principal permittivity | 3.819 | 3.859 | 3.818 | 0.041 | 4.227 |
| Greatest principal permittivity | 4.018 | 4.063 | 4.016 | 0.045 | 4.463 |
| Mean index at 589 nm | 2.0313 | 2.0444 | 2.0309 | 0.0132 | 2.1819 |
| Birefringence at 589 nm without local fields | 0.0537 | 0.0542 | 0.0537 | 0.0005 | 0.0608 |
| Abbe number | 23.5 | 23.3 | 23.5 | 0.2 | – |
| Energy at which absorption first reaches 1 per µm (eV) | 4.115 | 3.961 | 4.120 | 0.154 | 3.060 |
| Absorption 0.5 eV above the least direct gap (1/µm) | 0.50 | 0.63 | 0.49 | 0.14 | 0.35 |
| Absorption 1 eV above the least direct gap (1/µm) | 3.58 | 3.84 | 3.58 | 0.26 | 2.64 |
| Ideal solar efficiency of a 500 nm film (%) | 0.26 | 0.30 | 0.26 | 0.04 | 4.64 |
| Ideal solar efficiency of a 2 µm film (%) | 0.65 | 0.69 | 0.64 | 0.04 | 8.24 |
| Solar limit of a perfect absorber with the same gap (%) | 2.30 | 2.30 | 2.28 | 0.02 | 18.26 |
| Reflectance at 589 nm (%) | 11.57 | 11.77 | 11.57 | 0.19 | 13.80 |

The error bar of HSE06's gaps is the 0.0034 eV between its two meshes, and covers the mesh alone.

### Means over the orderings

The weights are scaled to add to one: 0.567, 0.311 and 0.122. The spread is the weighted standard deviation, and the error bar is the weighted mean of the orderings' own.

|  | F2-1 (P1) | F2-8 (P1) | F2-26 (P1) | Weighted mean | Spread |
| --- | --- | --- | --- | --- | --- |
| Gap in r²SCAN+rVV10 (eV) | 2.24 | 2.30 | 2.22 | 2.26 | 0.03 |
| Least direct gap in r²SCAN+rVV10 (eV) | 2.24 | 2.30 | 2.22 | 2.26 | 0.03 |
| Gap in HSE06 (eV) | 3.35 | 3.62 | 3.29 | 3.43 ± 0.01 | 0.13 |
| Least direct gap after the shift (eV) | 3.35 | 3.62 | 3.29 | 3.43 ± 0.01 | 0.13 |
| Mean electronic permittivity after the shift | 3.87 | 3.77 | 3.90 | 3.84 ± 0.04 | 0.05 |
| Most that the missing bands could add to it, by the sum rule | 0.75 | 0.76 | 0.74 | 0.75 | 0.01 |
| Least principal permittivity | 3.78 | 3.72 | 3.82 | 3.77 ± 0.03 | 0.03 |
| Greatest principal permittivity | 3.99 | 3.86 | 4.02 | 3.95 ± 0.04 | 0.06 |
| Mean permittivity with no shift | 4.30 | 4.25 | 4.32 | 4.28 | 0.03 |
| Mean index at 589 nm | 2.022 | 1.990 | 2.031 | 2.013 ± 0.011 | 0.016 |
| Birefringence at 589 nm without local fields | 0.056 | 0.036 | 0.054 | 0.050 ± 0.003 | 0.009 |
| Abbe number | 24 | 28 | 24 | 25 ± 1 | 2 |
| Energy at which absorption first reaches 1 per µm (eV) | 4.18 | 4.36 | 4.12 | 4.23 ± 0.05 | 0.09 |
| Absorption 0.5 eV above the least direct gap (1/µm) | 0.6 | 0.3 | 0.5 | 0.5 ± 0.1 | 0.1 |
| Absorption 1 eV above the least direct gap (1/µm) | 2.8 | 4.7 | 3.6 | 3.5 ± 0.2 | 0.8 |
| Exciton's radius in the hydrogen model (Å) | 1.6 | 1.4 | 1.8 | 1.6 | 0.1 |
| Ideal solar efficiency of a 500 nm film (%) | 0.2 | 0.0 | 0.3 | 0.2 ± 0.1 | 0.1 |
| Ideal solar efficiency of a 2 µm film (%) | 0.5 | 0.1 | 0.7 | 0.4 ± 0.1 | 0.2 |
| Solar limit of a perfect absorber with the same gap (%) | 2.0 | 0.8 | 2.3 | 1.7 ± 0.1 | 0.6 |
| Reflectance at 589 nm (%) | 11.4 | 11.0 | 11.6 | 11.3 ± 0.2 | 0.2 |

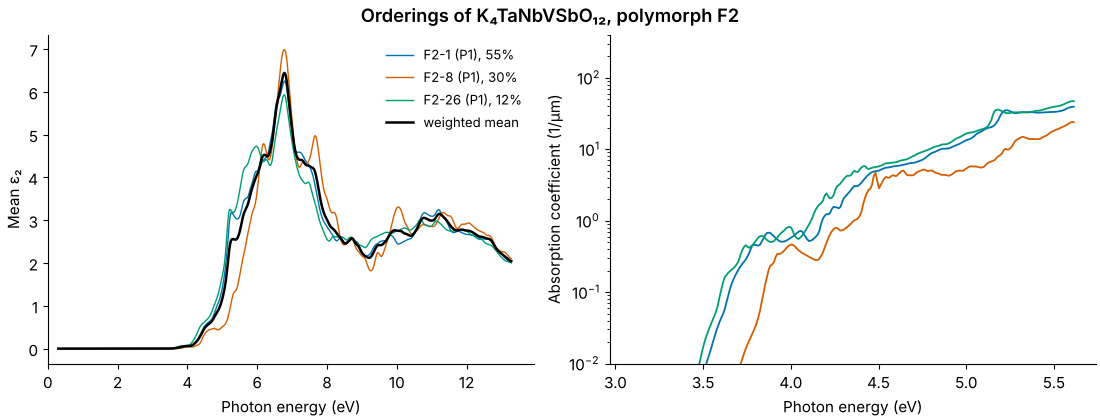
The mean ε₂ of each ordering, with the weight that it stands for at 300 K, and their weighted mean, smoothed by 0.05 eV (left), and each one's absorption near its edge (right). Any shift is each ordering's own.

### Limits

The shift rests on HSE06. Another hybrid can give another gap, which the error bars don't cover.

The exciton's radius is too small for the hydrogen model, so its binding is only a rough size.

Local fields differ between the axes, so they can change the birefringence by far more than its error bar here. A self-consistent response to a field includes them, and this spectrum doesn't.



Further known sources of error: the limited number of empty bands; the electrons' incomplete convergence.

## Carrier masses of K4TaNbVSbO12 (F2)

The bands are VASP's, in r²SCAN, with a Hubbard U where the polymorph has one.

The values are those of one ordering, F2-1, which stands for 55% of the polymorph at 300 K. The other orderings are left out, and so is the scattering by disorder.

### The bands

The cell, in Å, is the one relaxed in r²SCAN+rVV10, with 40 atoms. Tensors below are in its Cartesian frame, directions in square brackets are the nearest short multiples of its vectors, within 8°, and k-points are fractions of its reciprocal vectors.

```
    5.6162     0.0026     0.0036
    0.0212     5.6313    -0.0036
    0.7999     0.0855    16.8159
```

The density was found in r²SCAN without spin–orbit coupling, in VASP, with plane waves to 500 eV on a 5×5×2 mesh. rVV10, which serves the forces, is left out.

VASP printed these iterations, with the energy, its change and the residuals:

```
       N       E                     dE             d eps       ncg     rms          rms(c)
DAV:   1    -0.552783074223E+03   -0.55278E+03   -0.20759E+01 18664   0.351E+01    0.639E+01
DAV:   2    -0.550293745927E+03    0.24893E+01   -0.96432E+00 19744   0.392E+01    0.316E+01
DAV:   3    -0.554155173158E+03   -0.38614E+01   -0.84172E+00 19520   0.375E+01    0.236E+01
DAV:   4    -0.549581367624E+03    0.45738E+01   -0.65239E+00 18648   0.569E+01    0.801E+00
DAV:   5    -0.549126474230E+03    0.45489E+00   -0.15366E+00 20120   0.105E+01    0.382E+00
DAV:   6    -0.549058051180E+03    0.68423E-01   -0.21980E-01 20256   0.456E+00    0.173E+00
DAV:   7    -0.549056647381E+03    0.14038E-02   -0.61284E-02 20032   0.261E+00    0.101E+00
DAV:   8    -0.549048878305E+03    0.77691E-02   -0.19302E-02 19824   0.170E+00    0.389E-01
DAV:   9    -0.549049231615E+03   -0.35331E-03   -0.53059E-03 18472   0.504E-01    0.242E-01
DAV:  10    -0.549049272926E+03   -0.41311E-04   -0.10561E-03 14520   0.270E-01    0.462E-02
DAV:  11    -0.549049267601E+03    0.53252E-05   -0.17899E-04  9128   0.177E-01    0.257E-02
DAV:  12    -0.549049274888E+03   -0.72874E-05   -0.70428E-05  8120   0.127E-01
   1 F= -.54904927E+03 E0= -.54904927E+03  d E =-.807881E-13
```

Transport needs the bands' slopes within a few kT of each edge, which a uniform mesh smooths over where a valley is narrow. So the levels were found on an 8×8×4 mesh. No band bends sharply enough near an edge to need a finer spacing there. The mesh has 132 distinct k-points. 18 valence and 5 conduction bands come within 1.2 eV of the edges, and BoltzTraP2 fitted each by a Fourier series that reaches 124 Å in real space. The density, the levels and the fit took 8944 s on 16 CPUs (AMD EPYC).

These are the levels in eV that VASP returned at those k-points, beginning with the nearest to either edge. V1 is the highest valence level and C1 the lowest conduction level.

| k | V3 | V2 | V1 | C1 | C2 | C3 |
| --- | --- | --- | --- | --- | --- | --- |
| (0, 0, 0) | 3.7816 | 3.8258 | 3.9699 | 6.2165 | 6.3953 | 7.0932 |
| (0, 0, 0.25) | 3.7765 | 3.8259 | 3.9700 | 6.2171 | 6.3954 | 7.0876 |
| (0, 0, 0.5) | 3.7724 | 3.8258 | 3.9700 | 6.2177 | 6.3954 | 7.0823 |
| (0.125, 0, 0) | 3.7497 | 3.7623 | 3.9048 | 6.2358 | 6.5609 | 7.1086 |
| (0.125, 0, −0.25) | 3.7454 | 3.7617 | 3.9049 | 6.2363 | 6.5609 | 7.1012 |
| (0, 0.125, 0) | 3.7510 | 3.7663 | 3.9064 | 6.2364 | 6.5855 | 7.0971 |
| (0, 0.125, −0.25) | 3.7466 | 3.7650 | 3.9065 | 6.2364 | 6.5855 | 7.0908 |
| (0.125, 0, 0.25) | 3.7494 | 3.7626 | 3.9047 | 6.2366 | 6.5610 | 7.1073 |
| (0.125, 0, 0.5) | 3.7455 | 3.7619 | 3.9048 | 6.2372 | 6.5609 | 7.0999 |
| (0, 0.125, 0.25) | 3.7477 | 3.7660 | 3.9065 | 6.2383 | 6.5854 | 7.0984 |
| (0, 0.125, 0.5) | 3.7431 | 3.7649 | 3.9065 | 6.2384 | 6.5854 | 7.0919 |
| (0.125, 0.125, 0) | 3.6931 | 3.7703 | 3.8385 | 6.2472 | 6.7635 | 7.1156 |
| (0.125, 0.125, −0.25) | 3.6935 | 3.7653 | 3.8387 | 6.2478 | 6.7635 | 7.1138 |
| (0.125, 0.125, 0.25) | 3.6934 | 3.7690 | 3.8384 | 6.2493 | 6.7635 | 7.1201 |
| (0.125, 0.125, 0.5) | 3.6937 | 3.7638 | 3.8384 | 6.2498 | 6.7635 | 7.1181 |
| (0.125, −0.125, 0) | 3.6774 | 3.7041 | 3.8387 | 6.2581 | 6.7409 | 7.0942 |
| (0.125, −0.125, 0.25) | 3.6738 | 3.7026 | 3.8387 | 6.2581 | 6.7409 | 7.0870 |
| (0.125, −0.125, 0.5) | 3.6682 | 3.7027 | 3.8386 | 6.2593 | 6.7409 | 7.0831 |
| (0.125, −0.125, −0.25) | 3.6712 | 3.7040 | 3.8387 | 6.2593 | 6.7408 | 7.0900 |
| (0.25, 0, 0) | 3.5946 | 3.6771 | 3.7363 | 6.2780 | 7.0117 | 7.1347 |
| (0, 0.25, 0) | 3.5919 | 3.6929 | 3.7419 | 6.2784 | 7.0601 | 7.1016 |
| (0.25, 0, 0.25) | 3.5934 | 3.6796 | 3.7365 | 6.2786 | 7.0118 | 7.1381 |
| (0.25, 0, −0.25) | 3.5919 | 3.6756 | 3.7363 | 6.2787 | 7.0117 | 7.1300 |
| (0, 0.25, −0.25) | 3.5932 | 3.6888 | 3.7415 | 6.2789 | 7.0604 | 7.1003 |
| (0.25, 0, 0.5) | 3.5908 | 3.6782 | 3.7364 | 6.2794 | 7.0118 | 7.1332 |
| (0, 0.25, 0.25) | 3.5938 | 3.6898 | 3.7413 | 6.2806 | 7.0600 | 7.1073 |
| (0, 0.25, 0.5) | 3.5953 | 3.6855 | 3.7410 | 6.2811 | 7.0603 | 7.1059 |
| (0.125, 0.25, 0) | 3.5401 | 3.6419 | 3.7544 | 6.2814 | 7.1096 | 7.2278 |
| (0.125, 0.25, −0.25) | 3.5422 | 3.6411 | 3.7504 | 6.2824 | 7.1117 | 7.2278 |
| (0.25, 0.125, 0) | 3.5331 | 3.6357 | 3.7507 | 6.2824 | 7.1306 | 7.1957 |
| (0.25, 0.125, −0.25) | 3.5361 | 3.6349 | 3.7470 | 6.2830 | 7.1314 | 7.1958 |
| (0.125, 0.25, 0.25) | 3.5430 | 3.6418 | 3.7511 | 6.2836 | 7.1134 | 7.2280 |
| (0.25, 0.125, 0.25) | 3.5317 | 3.6360 | 3.7509 | 6.2838 | 7.1349 | 7.1957 |
| (0.25, 0.125, 0.5) | 3.5344 | 3.6352 | 3.7474 | 6.2844 | 7.1359 | 7.1959 |
| (0.125, 0.25, 0.5) | 3.5451 | 3.6408 | 3.7470 | 6.2846 | 7.1157 | 7.2279 |
| (0.25, −0.125, 0) | 3.5510 | 3.6161 | 3.6788 | 6.2957 | 7.1080 | 7.1756 |
| (0.25, −0.125, 0.25) | 3.5512 | 3.6162 | 3.6787 | 6.2960 | 7.1060 | 7.1753 |
| (0.125, −0.25, 0) | 3.5412 | 3.6282 | 3.6839 | 6.2965 | 7.0854 | 7.2084 |
| (0.125, −0.25, 0.25) | 3.5444 | 3.6261 | 3.6824 | 6.2966 | 7.0805 | 7.2083 |
| (0.25, −0.125, −0.25) | 3.5465 | 3.6163 | 3.6793 | 6.2967 | 7.1011 | 7.1756 |
| (0.25, −0.125, 0.5) | 3.5461 | 3.6162 | 3.6790 | 6.2969 | 7.0992 | 7.1752 |
| (0.125, −0.25, −0.25) | 3.5403 | 3.6275 | 3.6832 | 6.2981 | 7.0886 | 7.2084 |
| (0.125, −0.25, 0.5) | 3.5433 | 3.6255 | 3.6817 | 6.2982 | 7.0835 | 7.2084 |
| (0.25, 0.25, 0) | 3.4370 | 3.4640 | 3.7609 | 6.3031 | 7.1116 | 7.2686 |
| (0.25, 0.25, −0.25) | 3.4446 | 3.4691 | 3.7566 | 6.3040 | 7.1148 | 7.2680 |
| (0.25, 0.25, 0.25) | 3.4443 | 3.4709 | 3.7587 | 6.3051 | 7.1140 | 7.2672 |
| (0.25, 0.25, 0.5) | 3.4503 | 3.4772 | 3.7542 | 6.3060 | 7.1174 | 7.2663 |
| (0, 0.375, 0) | 3.4450 | 3.4990 | 3.6341 | 6.3155 | 7.0965 | 7.4092 |
| (0.375, 0, 0) | 3.4519 | 3.4829 | 3.6233 | 6.3161 | 7.1475 | 7.4550 |
| (0.125, 0.375, 0) | 3.4120 | 3.4681 | 3.6875 | 6.3163 | 7.0984 | 7.3729 |
| (0, 0.375, −0.25) | 3.4470 | 3.4994 | 3.6327 | 6.3165 | 7.0987 | 7.4026 |
| (0.375, 0, 0.25) | 3.4527 | 3.4829 | 3.6249 | 6.3166 | 7.1510 | 7.4428 |
| (0.375, 0, −0.25) | 3.4485 | 3.4826 | 3.6239 | 6.3167 | 7.1473 | 7.4514 |
| (0, 0.375, 0.25) | 3.4471 | 3.4987 | 3.6314 | 6.3171 | 7.1008 | 7.3978 |
| (0.375, 0, 0.5) | 3.4491 | 3.4825 | 3.6254 | 6.3171 | 7.1506 | 7.4393 |
| (0.125, 0.375, −0.25) | 3.4190 | 3.4668 | 3.6855 | 6.3176 | 7.1015 | 7.3663 |
| (0.125, 0.375, 0.25) | 3.4181 | 3.4728 | 3.6834 | 6.3178 | 7.1012 | 7.3702 |
| (0, 0.375, 0.5) | 3.4489 | 3.4991 | 3.6299 | 6.3180 | 7.1033 | 7.3910 |
| (0.375, 0.125, 0) | 3.4042 | 3.4578 | 3.6836 | 6.3184 | 7.1379 | 7.3984 |
| (0.375, 0.125, −0.25) | 3.4087 | 3.4609 | 3.6812 | 6.3187 | 7.1397 | 7.4000 |
| (0.125, 0.375, 0.5) | 3.4265 | 3.4717 | 3.6813 | 6.3192 | 7.1043 | 7.3629 |
| (0.375, 0.125, 0.25) | 3.4089 | 3.4571 | 3.6852 | 6.3192 | 7.1405 | 7.3886 |
| (0.375, 0.125, 0.5) | 3.4131 | 3.4599 | 3.6827 | 6.3196 | 7.1424 | 7.3896 |
| (0.25, −0.25, 0) | 3.4243 | 3.4918 | 3.6564 | 6.3229 | 7.0805 | 7.3327 |
| (0.25, −0.25, 0.25) | 3.4241 | 3.4931 | 3.6546 | 6.3230 | 7.0752 | 7.3412 |
| (0.25, −0.25, −0.25) | 3.4241 | 3.4942 | 3.6557 | 6.3241 | 7.0784 | 7.3350 |
| (0.25, −0.25, 0.5) | 3.4237 | 3.4954 | 3.6539 | 6.3242 | 7.0733 | 7.3431 |
| (0.25, 0.375, 0) | 3.3968 | 3.5181 | 3.7322 | 6.3265 | 7.0886 | 7.3034 |
| (0.125, −0.375, 0) | 3.3991 | 3.4739 | 3.6199 | 6.3266 | 7.0839 | 7.4002 |
| (0.375, −0.125, 0) | 3.3843 | 3.4677 | 3.6167 | 6.3268 | 7.1253 | 7.4266 |
| (0.125, −0.375, 0.25) | 3.3972 | 3.4721 | 3.6189 | 6.3271 | 7.0840 | 7.3982 |
| (0.375, −0.125, 0.25) | 3.3847 | 3.4691 | 3.6161 | 6.3271 | 7.1277 | 7.4158 |
| (0.375, −0.125, −0.25) | 3.3848 | 3.4686 | 3.6171 | 6.3276 | 7.1221 | 7.4272 |
| (0.375, −0.125, 0.5) | 3.3851 | 3.4698 | 3.6164 | 6.3279 | 7.1244 | 7.4167 |
| (0.125, −0.375, −0.25) | 3.4002 | 3.4777 | 3.6187 | 6.3283 | 7.0892 | 7.3839 |
| (0.25, 0.375, −0.25) | 3.4127 | 3.5171 | 3.7292 | 6.3283 | 7.0924 | 7.2986 |
| (0.25, 0.375, 0.25) | 3.4188 | 3.5207 | 3.7282 | 6.3285 | 7.0903 | 7.3038 |
| (0.375, 0.25, 0) | 3.3997 | 3.5111 | 3.7321 | 6.3285 | 7.1063 | 7.3093 |
| (0.125, −0.375, 0.5) | 3.3994 | 3.4763 | 3.6179 | 6.3288 | 7.0894 | 7.3821 |
| (0.375, 0.25, −0.25) | 3.4186 | 3.5117 | 3.7279 | 6.3290 | 7.1096 | 7.3105 |
| (0, 0.5, 0) | 3.3473 | 3.3883 | 3.5834 | 6.3302 | 7.0947 | 7.4295 |
| (0.25, 0.375, 0.5) | 3.4329 | 3.5194 | 3.7247 | 6.3302 | 7.0941 | 7.2985 |
| (0.375, 0.25, 0.25) | 3.4107 | 3.5129 | 3.7312 | 6.3302 | 7.1079 | 7.3038 |
| (0.375, 0.25, 0.5) | 3.4276 | 3.5135 | 3.7271 | 6.3308 | 7.1113 | 7.3045 |
| (0.5, 0, 0) | 3.3172 | 3.3673 | 3.5824 | 6.3311 | 7.1525 | 7.4788 |
| (0, 0.5, 0.25) | 3.3540 | 3.3827 | 3.5836 | 6.3312 | 7.0977 | 7.4204 |
| (0.5, 0, 0.25) | 3.3186 | 3.3720 | 3.5824 | 6.3315 | 7.1542 | 7.4713 |
| (0.5, 0, 0.5) | 3.3199 | 3.3765 | 3.5824 | 6.3319 | 7.1559 | 7.4639 |
| (0, 0.5, 0.5) | 3.3650 | 3.3725 | 3.5840 | 6.3323 | 7.1009 | 7.4113 |
| (0.125, 0.5, 0) | 3.3447 | 3.5081 | 3.6049 | 6.3343 | 7.0883 | 7.4159 |
| (0.125, 0.5, 0.25) | 3.3708 | 3.5028 | 3.6040 | 6.3353 | 7.0906 | 7.4109 |
| (0.125, 0.5, −0.25) | 3.3479 | 3.5068 | 3.6059 | 6.3358 | 7.0922 | 7.4042 |
| (0.5, 0.125, 0) | 3.3398 | 3.4800 | 3.6115 | 6.3358 | 7.1353 | 7.4596 |
| (0.5, 0.125, −0.25) | 3.3469 | 3.4823 | 3.6099 | 6.3361 | 7.1379 | 7.4532 |
| (0.5, 0.125, 0.25) | 3.3383 | 3.4830 | 3.6122 | 6.3365 | 7.1358 | 7.4512 |
| (0.125, 0.5, 0.5) | 3.3730 | 3.5014 | 3.6049 | 6.3368 | 7.0947 | 7.3989 |
| (0.5, 0.125, 0.5) | 3.3453 | 3.4852 | 3.6108 | 6.3368 | 7.1384 | 7.4450 |
| (0.375, 0.375, 0) | 3.3851 | 3.5773 | 3.7445 | 6.3373 | 7.0734 | 7.2730 |
| (0.375, 0.375, −0.25) | 3.4080 | 3.5767 | 3.7402 | 6.3390 | 7.0775 | 7.2706 |
| (0.375, 0.375, 0.25) | 3.4083 | 3.5785 | 3.7409 | 6.3394 | 7.0735 | 7.2704 |
| (0.375, 0.375, 0.5) | 3.4278 | 3.5778 | 3.7366 | 6.3411 | 7.0777 | 7.2677 |
| (0.25, −0.375, 0) | 3.3303 | 3.5725 | 3.6336 | 6.3414 | 7.0676 | 7.3635 |
| (0.25, −0.375, 0.25) | 3.3575 | 3.5687 | 3.6326 | 6.3415 | 7.0650 | 7.3679 |
| (0.375, −0.25, 0) | 3.3277 | 3.5597 | 3.6396 | 6.3418 | 7.0871 | 7.3732 |
| (0.25, 0.5, 0) | 3.3660 | 3.5858 | 3.6680 | 6.3419 | 7.0720 | 7.3652 |
| (0.375, −0.25, 0.25) | 3.3448 | 3.5601 | 3.6368 | 6.3420 | 7.0863 | 7.3703 |
| (0.5, 0.5, 0) | 3.3712 | 3.6299 | 3.7391 | 6.3421 | 7.0488 | 7.2711 |
| (0.25, 0.5, 0.25) | 3.3942 | 3.5855 | 3.6633 | 6.3428 | 7.0726 | 7.3655 |
| (0.375, −0.25, −0.25) | 3.3250 | 3.5620 | 3.6391 | 6.3429 | 7.0832 | 7.3773 |
| (0.25, −0.375, −0.25) | 3.3280 | 3.5745 | 3.6326 | 6.3431 | 7.0711 | 7.3517 |
| (0.25, −0.375, 0.5) | 3.3556 | 3.5707 | 3.6314 | 6.3432 | 7.0683 | 7.3561 |
| (0.375, −0.25, 0.5) | 3.3428 | 3.5626 | 3.6363 | 6.3432 | 7.0824 | 7.3742 |
| (0.5, 0.25, 0) | 3.3681 | 3.5703 | 3.6739 | 6.3436 | 7.0973 | 7.3911 |
| (0.375, 0.5, 0) | 3.3712 | 3.6193 | 3.7213 | 6.3439 | 7.0551 | 7.2977 |
| (0.5, 0.5, 0.25) | 3.3978 | 3.6299 | 3.7348 | 6.3439 | 7.0477 | 7.2667 |
| (0.5, 0.25, −0.25) | 3.3868 | 3.5712 | 3.6699 | 6.3440 | 7.1000 | 7.3898 |
| (0.25, 0.5, −0.25) | 3.3737 | 3.5842 | 3.6671 | 6.3442 | 7.0766 | 7.3526 |
| (0.5, 0.375, 0) | 3.3726 | 3.6158 | 3.7224 | 6.3446 | 7.0625 | 7.3045 |
| (0.25, 0.5, 0.5) | 3.4010 | 3.5836 | 3.6624 | 6.3450 | 7.0773 | 7.3522 |
| (0.375, 0.5, 0.25) | 3.4012 | 3.6197 | 3.7163 | 6.3450 | 7.0534 | 7.2989 |
| (0.5, 0.25, 0.25) | 3.3729 | 3.5715 | 3.6742 | 6.3451 | 7.0962 | 7.3816 |
| (0.5, 0.25, 0.5) | 3.3903 | 3.5722 | 3.6701 | 6.3454 | 7.0990 | 7.3798 |
| (0.5, 0.375, −0.25) | 3.3995 | 3.6159 | 3.7176 | 6.3455 | 7.0639 | 7.3054 |
| (0.5, 0.5, 0.5) | 3.4197 | 3.6298 | 3.7303 | 6.3456 | 7.0466 | 7.2623 |
| (0.375, 0.5, −0.25) | 3.3888 | 3.6189 | 3.7183 | 6.3464 | 7.0581 | 7.2873 |
| (0.5, 0.375, 0.25) | 3.3893 | 3.6164 | 3.7202 | 6.3467 | 7.0604 | 7.2968 |
| (0.375, 0.5, 0.5) | 3.4156 | 3.6191 | 3.7130 | 6.3474 | 7.0563 | 7.2882 |
| (0.5, 0.375, 0.5) | 3.4131 | 3.6163 | 3.7151 | 6.3475 | 7.0617 | 7.2967 |
| (0.375, −0.375, 0) | 3.3563 | 3.6296 | 3.6691 | 6.3482 | 7.0594 | 7.3397 |
| (0.375, −0.375, 0.25) | 3.3831 | 3.6304 | 3.6634 | 6.3483 | 7.0568 | 7.3435 |
| (0.375, −0.375, −0.25) | 3.3628 | 3.6300 | 3.6679 | 6.3500 | 7.0587 | 7.3334 |
| (0.375, −0.375, 0.5) | 3.3884 | 3.6307 | 3.6619 | 6.3502 | 7.0561 | 7.3365 |

BoltzTraP2 returned 3.9702 eV for the valence band's top and 6.2165 eV for the conduction band's bottom. Their difference is a gap of 2.246 eV, against 2.245 eV in the run that relaxed the cell, which had rVV10 and other settings. A semilocal gap is too narrow, and a hybrid functional widens it by mixing in exact exchange. In separate runs in our DFT code, the dielectric-dependent hybrid of r²SCAN made this state's gap 1.848 eV wider than r²SCAN did, so for transport the two sides were moved that much further apart. That matters only for carriers that heat excites across it, and leaves the masses as they are.

A series can swing between its points, so 24 further k-points beside the edges were calculated and kept out of the fit:

| k | V1 calculated | V1 fitted | C1 calculated | C1 fitted |
| --- | --- | --- | --- | --- |
| (0.004, −0.009, −0.011) | 3.9696 | 3.9697 | 6.2166 | 6.2167 |
| (−0.02, −0.007, 0.028) | 3.9681 | 3.9682 | 6.2170 | 6.2170 |
| (−0.012, 0.024, −0.071) | 3.9670 | 3.9682 | 6.2176 | 6.2176 |
| (−0.051, 0.044, 0.057) | 3.9507 | 3.9567 | 6.2237 | 6.2238 |
| (0.004, −0.009, 0.239) | 3.9696 | 3.9698 | 6.2171 | 6.2171 |
| (−0.02, −0.007, 0.278) | 3.9681 | 3.9684 | 6.2177 | 6.2177 |
| (−0.012, 0.024, 0.179) | 3.9670 | 3.9683 | 6.2182 | 6.2182 |
| (−0.051, 0.044, 0.307) | 3.9507 | 3.9567 | 6.2247 | 6.2247 |
| (0.004, −0.009, 0.489) | 3.9696 | 3.9698 | 6.2179 | 6.2178 |
| (−0.02, −0.007, −0.472) | 3.9681 | 3.9683 | 6.2183 | 6.2183 |
| (−0.012, 0.024, 0.429) | 3.9669 | 3.9683 | 6.2189 | 6.2189 |
| (−0.051, 0.044, −0.443) | 3.9507 | 3.9567 | 6.2247 | 6.2247 |
| (0.004, 0.116, −0.011) | 3.9148 | 3.9153 | 6.2337 | 6.2337 |
| (−0.02, 0.119, 0.028) | 3.9111 | 3.9134 | 6.2361 | 6.2361 |
| (−0.012, 0.149, −0.071) | 3.8804 | 3.8775 | 6.2441 | 6.2442 |
| (−0.051, 0.169, 0.057) | 3.8448 | 3.8376 | 6.2563 | 6.2563 |
| (0.004, 0.116, 0.239) | 3.9149 | 3.9154 | 6.2355 | 6.2355 |
| (−0.02, 0.119, 0.278) | 3.9112 | 3.9135 | 6.2379 | 6.2379 |
| (−0.012, 0.149, 0.179) | 3.8805 | 3.8776 | 6.2460 | 6.2459 |
| (−0.051, 0.169, 0.307) | 3.8448 | 3.8376 | 6.2581 | 6.2580 |
| (0.129, −0.009, −0.011) | 3.9008 | 3.9010 | 6.2373 | 6.2374 |
| (0.105, −0.007, 0.028) | 3.9231 | 3.9255 | 6.2309 | 6.2309 |
| (0.113, 0.024, −0.071) | 3.9139 | 3.9123 | 6.2320 | 6.2321 |
| (0.074, 0.044, 0.057) | 3.9382 | 3.9356 | 6.2250 | 6.2250 |

Over all the bands, weighted by how near each level is to its edge, the root mean square miss is 3.2 meV. The series doesn't overshoot the calculated edges.

### Valleys and band edges

A valley is a minimum of a band's distance from the gap. Minima with a barrier of under 15 meV between them count as one valley, which is placed at a point of symmetry if it holds one, and its depth is that of its lowest point. These lie within 0.3 eV of their edge. Copies are those that symmetry makes, less any that are joined in that way, and more copies or bands hold more carriers at the same energy.

| Carriers | k | Depth (eV) | Copies | Bands |
| --- | --- | --- | --- | --- |
| holes | (0, 0, 0.5) | 0.000 | 1 | 1 |
| holes | (0, 0, 0.5) | 0.144 | 1 | 1 |
| holes | (0, 0, 0) | 0.187 | 1 | 1 |
| holes | (0, 0, 0) | 0.212 | 1 | 1 |
| electrons | (0, 0, 0) | 0.000 | 1 | 1 |
| electrons | (0, 0, 0) | 0.178 | 1 | 1 |

The highest valence band is 0.39 eV wide among the calculated points, and the lowest conduction band 0.13 eV.

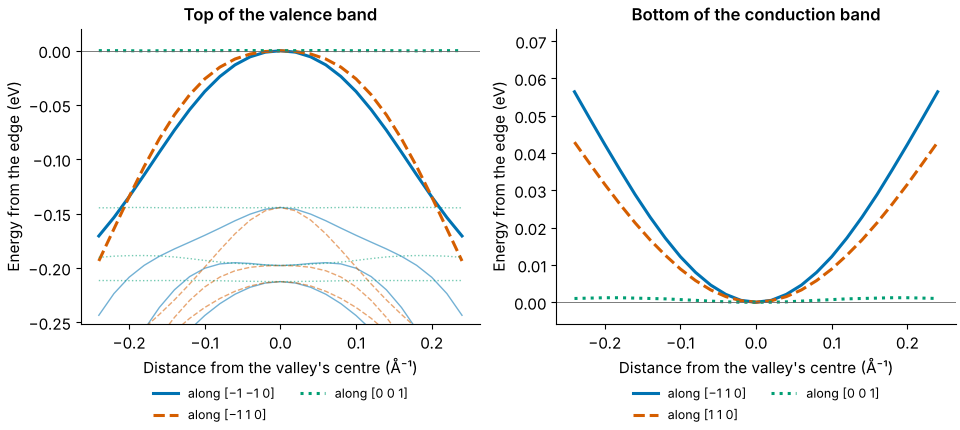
The interpolated bands of K4TaNbVSbO12 (F2) near each edge, in r²SCAN, along the three principal axes of that side's conductivity. Thick lines are the band at the edge, and thin ones any of the next three that come into view. The two panels have their own scales.

The band at the holes' edge, in eV from that edge, through k = (0, 0, 0.5):

| Distance (Å⁻¹) | Along [−1 −1 0] | Along [−1 1 0] | Along [0 0 1] |
| --- | --- | --- | --- |
| −0.24 | −0.1706 | −0.1936 | −0.0001 |
| −0.22 | −0.1536 | −0.1641 | −0.0001 |
| −0.20 | −0.1346 | −0.1346 | −0.0002 |
| −0.18 | −0.1143 | −0.1066 | −0.0003 |
| −0.16 | −0.0935 | −0.0812 | −0.0002 |
| −0.14 | −0.0732 | −0.0591 | −0.0001 |
| −0.12 | −0.0544 | −0.0407 | −0.0001 |
| −0.10 | −0.0377 | −0.0261 | −0.0002 |
| −0.08 | −0.0239 | −0.0153 | −0.0001 |
| −0.06 | −0.0132 | −0.0078 | 0.0000 |
| −0.04 | −0.0058 | −0.0032 | 0.0000 |
| −0.02 | −0.0015 | −0.0009 | −0.0001 |
| 0.00 | −0.0002 | −0.0002 | −0.0002 |
| 0.02 | −0.0015 | −0.0009 | −0.0001 |
| 0.04 | −0.0058 | −0.0032 | 0.0000 |
| 0.06 | −0.0132 | −0.0078 | 0.0000 |
| 0.08 | −0.0239 | −0.0153 | −0.0001 |
| 0.10 | −0.0377 | −0.0261 | −0.0002 |
| 0.12 | −0.0544 | −0.0407 | −0.0001 |
| 0.14 | −0.0732 | −0.0591 | −0.0001 |
| 0.16 | −0.0935 | −0.0812 | −0.0002 |
| 0.18 | −0.1143 | −0.1066 | −0.0003 |
| 0.20 | −0.1346 | −0.1346 | −0.0002 |
| 0.22 | −0.1536 | −0.1641 | −0.0001 |
| 0.24 | −0.1706 | −0.1936 | −0.0001 |

Its rise is its mean move away from the gap at ±0.04 Å⁻¹, and a parabola has m/mₑ = 3.81 eV Å² × k² over that rise. These masses are the fitted series' at this one point, and the next section's average over all the warm carriers. A rise that is smaller than the fit's miss of 3.2 meV gives only a rough one.

| Along | Rise (meV) | Mass (mₑ) |
| --- | --- | --- |
| [−1 −1 0] | 5.60 | 1.1 |
| [−1 1 0] | 3.00 | 2.0 |
| [0 0 1] | −0.20 | flat |

The band at the electrons' edge, in eV from that edge, through k = (0, 0, 0):

| Distance (Å⁻¹) | Along [−1 1 0] | Along [1 1 0] | Along [0 0 1] |
| --- | --- | --- | --- |
| −0.24 | 0.0564 | 0.0429 | 0.0010 |
| −0.22 | 0.0493 | 0.0372 | 0.0011 |
| −0.20 | 0.0423 | 0.0316 | 0.0012 |
| −0.18 | 0.0355 | 0.0263 | 0.0012 |
| −0.16 | 0.0289 | 0.0213 | 0.0011 |
| −0.14 | 0.0228 | 0.0167 | 0.0010 |
| −0.12 | 0.0172 | 0.0126 | 0.0009 |
| −0.10 | 0.0122 | 0.0089 | 0.0007 |
| −0.08 | 0.0080 | 0.0058 | 0.0005 |
| −0.06 | 0.0046 | 0.0033 | 0.0003 |
| −0.04 | 0.0021 | 0.0015 | 0.0001 |
| −0.02 | 0.0005 | 0.0004 | 0.0000 |
| 0.00 | 0.0000 | 0.0000 | 0.0000 |
| 0.02 | 0.0005 | 0.0004 | 0.0000 |
| 0.04 | 0.0021 | 0.0015 | 0.0001 |
| 0.06 | 0.0046 | 0.0033 | 0.0003 |
| 0.08 | 0.0080 | 0.0058 | 0.0005 |
| 0.10 | 0.0122 | 0.0089 | 0.0007 |
| 0.12 | 0.0172 | 0.0126 | 0.0009 |
| 0.14 | 0.0228 | 0.0167 | 0.0010 |
| 0.16 | 0.0289 | 0.0213 | 0.0011 |
| 0.18 | 0.0355 | 0.0263 | 0.0012 |
| 0.20 | 0.0423 | 0.0316 | 0.0012 |
| 0.22 | 0.0493 | 0.0372 | 0.0011 |
| 0.24 | 0.0564 | 0.0429 | 0.0010 |

Its rises and masses are found in the same way. A rise that is smaller than the fit's miss gives only a rough mass.

| Along | Rise (meV) | Mass (mₑ) |
| --- | --- | --- |
| [−1 1 0] | 2.10 | 2.9 |
| [1 1 0] | 1.50 | 4.1 |
| [0 0 1] | 0.10 | flat |

### Effective masses

The mass that counts for conduction averages over every valley and band that the carriers occupy. With one time τ between collisions, σ = ne²τ/m, so the calculated σ/τ and n give the tensor 1/m without any knowledge of τ.

For holes at 300 K, BoltzTraP2 returned these densities and conductivities, with σ/τ in 10¹⁶ S/(m s):

| Fermi level into the band (eV) | Holes per cm³ | xx | xy | xz | yy | yz | zz |
| --- | --- | --- | --- | --- | --- | --- | --- |
| −0.230 | 1.06×10¹⁶ | 0.0272 | 0.0022 | 0.0000 | 0.0266 | 0.0000 | 0.0000 |
| −0.210 | 2.30×10¹⁶ | 0.0588 | 0.0047 | 0.0000 | 0.0577 | 0.0000 | 0.0000 |
| −0.190 | 4.97×10¹⁶ | 0.1275 | 0.0102 | 0.0001 | 0.1250 | −0.0001 | 0.0000 |
| −0.170 | 1.08×10¹⁷ | 0.2764 | 0.0221 | 0.0002 | 0.2709 | −0.0002 | 0.0000 |
| −0.150 | 2.33×10¹⁷ | 0.5985 | 0.0477 | 0.0004 | 0.5867 | −0.0003 | 0.0000 |
| −0.130 | 5.05×10¹⁷ | 1.2951 | 0.1031 | 0.0008 | 1.2694 | −0.0008 | 0.0001 |
| −0.110 | 1.09×10¹⁸ | 2.7964 | 0.2220 | 0.0016 | 2.7410 | −0.0016 | 0.0002 |
| −0.090 | 2.34×10¹⁸ | 6.0116 | 0.4737 | 0.0035 | 5.8926 | −0.0035 | 0.0004 |
| −0.070 | 4.99×10¹⁸ | 12.8033 | 0.9931 | 0.0075 | 12.5506 | −0.0075 | 0.0008 |
| −0.050 | 1.04×10¹⁹ | 26.7561 | 2.0078 | 0.0158 | 26.2312 | −0.0156 | 0.0017 |
| −0.030 | 2.10×10¹⁹ | 53.9298 | 3.7786 | 0.0320 | 52.8845 | −0.0317 | 0.0035 |
| −0.010 | 3.97×10¹⁹ | 102.2190 | 6.2407 | 0.0612 | 100.2810 | −0.0606 | 0.0071 |
| +0.010 | 6.89×10¹⁹ | 177.4160 | 8.2505 | 0.1076 | 174.1620 | −0.1068 | 0.0141 |

Between those rows, the 1.0×10¹⁷ holes per cm³ of a net doping of 10¹⁷ have this σ/τ, in the same unit:

```
    0.2564     0.0205     0.0002
    0.0205     0.2513    -0.0001
    0.0002    -0.0001     0.0000
```

Dividing by ne²/mₑ = 0.2818, also in that unit, gives 1/m in 1/mₑ:

```
    0.910     0.073     0.001
    0.073     0.892    -0.001
    0.001    -0.001     0.000
```

Its principal masses are 1.0 along [1 1 0], 1.2 along [−1 1 0] and over 30 along [0 0 1]. The conductivity mass of grains side by side is their harmonic mean, 1.66 mₑ. The Fermi level lies 0.172 eV from the edge, inside the gap, where one parabolic band of free electrons would hold 3.24×10¹⁶ per cm³. The density-of-states mass is therefore (1.00×10¹⁷/3.24×10¹⁶)^(2/3) = 2.12 mₑ.

With four different tenths of the k-points left out of the fit, though never the two at the edges, the conductivity mass is 1.665, 1.646, 1.645 and 1.660. Its largest change, 0.020 mₑ, is taken as the error from the sampling.

For electrons at 300 K, BoltzTraP2 returned these densities and conductivities, with σ/τ in 10¹⁶ S/(m s):

| Fermi level into the band (eV) | Electrons per cm³ | xx | xy | xz | yy | yz | zz |
| --- | --- | --- | --- | --- | --- | --- | --- |
| −0.260 | 1.30×10¹⁶ | 0.0056 | −0.0009 | 0.0000 | 0.0058 | 0.0000 | 0.0000 |
| −0.240 | 2.81×10¹⁶ | 0.0121 | −0.0020 | 0.0000 | 0.0125 | 0.0000 | 0.0001 |
| −0.220 | 6.09×10¹⁶ | 0.0263 | −0.0044 | 0.0000 | 0.0271 | 0.0000 | 0.0001 |
| −0.200 | 1.32×10¹⁷ | 0.0570 | −0.0095 | 0.0000 | 0.0587 | 0.0000 | 0.0003 |
| −0.180 | 2.86×10¹⁷ | 0.1236 | −0.0205 | 0.0001 | 0.1273 | −0.0001 | 0.0007 |
| −0.160 | 6.20×10¹⁷ | 0.2677 | −0.0444 | 0.0002 | 0.2757 | −0.0001 | 0.0015 |
| −0.140 | 1.34×10¹⁸ | 0.5795 | −0.0961 | 0.0005 | 0.5968 | −0.0003 | 0.0032 |
| −0.120 | 2.90×10¹⁸ | 1.2525 | −0.2077 | 0.0010 | 1.2898 | −0.0006 | 0.0069 |
| −0.100 | 6.27×10¹⁸ | 2.6975 | −0.4475 | 0.0021 | 2.7778 | −0.0012 | 0.0149 |
| −0.080 | 1.35×10¹⁹ | 5.7676 | −0.9570 | 0.0046 | 5.9380 | −0.0027 | 0.0319 |
| −0.060 | 2.86×10¹⁹ | 12.1462 | −2.0164 | 0.0096 | 12.4999 | −0.0059 | 0.0670 |
| −0.040 | 5.95×10¹⁹ | 24.8191 | −4.1241 | 0.0196 | 25.5203 | −0.0131 | 0.1365 |

Between those rows, the 1.0×10¹⁷ electrons per cm³ of a net doping of 10¹⁷ have this σ/τ, in the same unit:

```
    0.043188    -0.007163     0.000034
   -0.007163     0.044480    -0.000019
    0.000034    -0.000019     0.000239
```

Dividing by ne²/mₑ = 0.2818, also in that unit, gives 1/m in 1/mₑ:

```
    0.15326    -0.02542     0.00012
   -0.02542     0.15785    -0.00007
    0.00012    -0.00007     0.00085
```

Its principal masses are 5.5 along [−1 1 0], 7.7 along [1 1 0] and over 30 along [0 0 1]. The conductivity mass of grains side by side is their harmonic mean, 9.62 mₑ. The Fermi level lies 0.207 eV from the edge, inside the gap, where one parabolic band of free electrons would hold 8.30×10¹⁵ per cm³. The density-of-states mass is therefore (1.00×10¹⁷/8.30×10¹⁵)^(2/3) = 5.26 mₑ.

With four different tenths of the k-points left out of the fit, though never the two at the edges, the conductivity mass is 9.618, 9.623, 9.625 and 9.618. Its largest change, 0.0086 mₑ, is taken as the error from the sampling. BoltzTraP2's four fits and sums, for both carriers, took 18 s on 4 CPUs (AMD EPYC).

Hotter carriers reach further from the edge, where a band is no longer a parabola and other valleys begin:

| Carriers | T (K) | Lightest | Middle | Heaviest | Conductivity mass | Density-of-states mass |
| --- | --- | --- | --- | --- | --- | --- |
| holes | 300 | 1.03 | 1.21 | over 30 | 1.66 | 2.12 |
| holes | 600 | 1.29 | 1.40 | over 30 | 2.01 | 1.91 |
| holes | 900 | 1.64 | 2.03 | over 30 | 2.72 | 2.16 |
| electrons | 300 | 5.52 | 7.69 | over 30 | 9.62 | 5.26 |
| electrons | 600 | 10.7 | 14.5 | over 30 | 18.4 | 5.01 |
| electrons | 900 | 14.0 | 17.6 | over 30 | 23.3 | 4.53 |

### The undoped crystal

A band holds carriers as N = 2(m kT/2πħ²)^(3/2) levels at its edge would, with m the density-of-states mass above. Heat then excites nᵢ = √(N_c N_v) exp(−E_g/2kT) of each kind. The gap is 2.246 + 1.848 = 4.094 eV, with the correction from the dielectric-dependent hybrid of r²SCAN, and is kept at its value for atoms at rest. Hybrids differ in how much exact exchange they mix in, and so in the gap. In the calculation of this polymorph's optics, HSE06 widens it by 3.427 − 2.258 = 1.169 eV. That would multiply nᵢ at 300 K by exp((1.848 − 1.169) eV/2kT), which is about 5.1×10⁵, and shows how uncertain nᵢ is.

| T (K) | N_c (per cm³) | N_v (per cm³) | E_g/2kT | nᵢ (per cm³) | Fermi level above the valence top (eV) |
| --- | --- | --- | --- | --- | --- |
| 300 | 3.02×10²⁰ | 7.74×10¹⁹ | 79.19 | 6.22×10⁻¹⁵ | 2.030 |
| 600 | 7.96×10²⁰ | 1.87×10²⁰ | 39.59 | 2460 | 2.010 |
| 900 | 1.26×10²¹ | 4.15×10²⁰ | 26.40 | 2.48×10⁹ | 2.004 |

### The Hall effect

With one kind of carrier alone, a Hall measurement gives n/r in place of the carriers' density n. With one time between collisions, the factor r is 1 for a single parabolic band, and departs from it where bands are warped or where light and heavy carriers conduct together. The sums were taken on a mesh of 99×99×33. For each carrier, S is the sum of v²(−∂f/∂E) along an axis, in 1/mₑ, and A is that of the slopes times the band's curvature in the plane of two axes, in 1/mₑ². For a field along axis 3, r₃ = A₁₂/(S₁S₂), and likewise for the others. None is given where the carriers would have to move along an axis with a mass over 3, since they would hop. A time that changes with energy would raise r. The fit and these sums took 18 s on 16 CPUs (Intel Xeon).

For holes, axes 1, 2 and 3 lie along [−1 −1 0], [−1 1 0] and [0 0 1].

| T (K) | Per cm³ | S₁ | S₂ | S₃ | A₂₃ | A₁₃ | A₁₂ | r₃ |
| --- | --- | --- | --- | --- | --- | --- | --- | --- |
| 300 | 10¹⁷ | 0.9737 | 0.8276 | 5.507×10⁻⁵ | 3.810×10⁻⁵ | 1.112×10⁻⁵ | 0.8105 | 1.01 |
| 300 | 10¹⁹ | 0.9712 | 0.8331 | 5.629×10⁻⁵ | 3.867×10⁻⁵ | 9.812×10⁻⁶ | 0.8140 | 1.01 |
| 300 | 10²⁰ | 0.9318 | 0.8751 | 8.696×10⁻⁵ | 5.612×10⁻⁵ | 5.812×10⁻⁶ | 0.8247 | 1.01 |
| 600 | 10¹⁷ | 0.7178 | 0.7746 | 5.940×10⁻⁴ | 3.272×10⁻⁴ | 8.123×10⁻⁵ | 0.6132 | 1.10 |
| 600 | 10¹⁹ | 0.7121 | 0.7734 | 6.058×10⁻⁴ | 3.336×10⁻⁴ | 8.278×10⁻⁵ | 0.6088 | 1.11 |
| 600 | 10²⁰ | 0.6605 | 0.7588 | 7.182×10⁻⁴ | 3.938×10⁻⁴ | 9.818×10⁻⁵ | 0.5658 | 1.13 |
| 900 | 10¹⁷ | 0.4948 | 0.6069 | 0.001099 | 4.713×10⁻⁴ | 9.071×10⁻⁵ | 0.3889 | 1.30 |
| 900 | 10¹⁹ | 0.4922 | 0.6054 | 0.001105 | 4.735×10⁻⁴ | 9.110×10⁻⁵ | 0.3864 | 1.30 |
| 900 | 10²⁰ | 0.4702 | 0.5912 | 0.001155 | 4.916×10⁻⁴ | 9.430×10⁻⁵ | 0.3650 | 1.31 |

### Limits

A mass's error bar is its largest change when a tenth of the k-points is left out of the fit. That covers the sampling alone, and not the functional or the model. Along [0 0 1] the holes' mass is over 3, so their motion that way would be by hopping, and band transport's values along it aren't to be believed. No Boltzmann mobility is given for holes. It would need the static permittivity and the elastic constants of this cell from DFT. No Boltzmann mobility is given for electrons. The electrons' conductivity mass is over 3 electron masses, so they would go only about an atomic spacing between collisions, and band transport doesn't describe them. Whether the crystal can be doped is a question for its defects.
